# Simulated properties of K5Mn5Se3Br9, polymorph F3

The nominal charges in K5Mn5Se3Br9 are K +1, Mn +2, Se -2 and Br -1. A structure search gave the polymorphs and their orderings their names. “The learned potential” is the interatomic potential of that search. Our DFT code, like VASP, is a plane-wave DFT code. r²SCAN+EpsX is a hybrid whose share of exact exchange is set by the crystal's calculated ε∞. These logs supplement a report on the compound, whose other calculations supply the inputs that aren't derived here.

F3-3, an ordering of polymorph F3, as relaxed in r²SCAN+rVV10 with no U, in fractional coordinates:
P1; a 8.264, b 12.346, c 13.579, α 72.8, β 72.4, γ 80.4
K 0.347 0.017 0.294
K 0.864 0.592 0.450
K 0.794 0.380 0.728
K 0.045 0.969 0.917
K 0.997 0.351 0.323
K 0.855 0.994 0.288
K 0.466 0.772 0.171
K 0.296 0.393 0.709
K 0.547 0.983 0.898
K 0.484 0.370 0.329
Mn 0.654 0.676 0.805
Mn 0.175 0.104 0.594
Mn 0.005 0.825 0.579
Mn 0.177 0.257 0.035
Mn 0.337 0.491 0.068
Mn 0.228 0.673 0.802
Mn 0.673 0.105 0.593
Mn 0.504 0.811 0.578
Mn 0.650 0.257 0.038
Mn 0.843 0.548 0.041
Se 0.343 0.276 0.165
Se 0.697 0.880 0.658
Se 0.647 0.487 0.961
Se 0.516 0.604 0.688
Se 0.199 0.876 0.665
Se 0.145 0.491 0.954
Br 0.998 0.089 0.453
Br 0.204 0.018 0.094
Br 0.860 0.112 0.726
Br 0.222 0.574 0.230
Br 0.994 0.608 0.691
Br 0.748 0.567 0.231
Br 0.111 0.794 0.393
Br 0.988 0.244 0.906
Br 0.139 0.336 0.529
Br 0.498 0.100 0.450
Br 0.686 0.022 0.092
Br 0.351 0.117 0.724
Br 0.819 0.762 0.934
Br 0.839 0.263 0.176
Br 0.349 0.759 0.929
Br 0.592 0.800 0.384
Br 0.486 0.249 0.892
Br 0.658 0.333 0.529
K has 7 or 8 Se/Br at 3.14–3.80 Å; Mn has 4 or 6 Se/Br at 2.49–3.01 Å.
By those neighbours, the K polyhedra share corners, edges and faces with one another and form a three-dimensional network; the Mn polyhedra share corners and edges with one another and form chains. All the bonds between cations and anions together form a three-dimensional network.

F3-1, one ordering of polymorph F3, as relaxed in r²SCAN+rVV10 with no U, in fractional coordinates:
P1; a 8.288, b 12.397, c 13.556, α 72.7, β 72.2, γ 80.3
K 0.344 0.009 0.302
K 0.867 0.595 0.462
K 0.793 0.379 0.722
K 0.048 0.965 0.915
K 0.995 0.355 0.322
K 0.851 0.991 0.294
K 0.465 0.772 0.174
K 0.298 0.391 0.699
K 0.549 0.983 0.898
K 0.489 0.372 0.330
Mn 0.683 0.663 0.793
Mn 0.174 0.100 0.593
Mn 0.005 0.808 0.584
Mn 0.166 0.261 0.029
Mn 0.335 0.549 0.044
Mn 0.192 0.655 0.781
Mn 0.675 0.101 0.592
Mn 0.499 0.806 0.584
Mn 0.667 0.259 0.030
Mn 0.839 0.552 0.043
Se 0.992 0.601 0.693
Se 0.698 0.878 0.656
Se 0.641 0.484 0.971
Se 0.507 0.600 0.693
Se 0.196 0.875 0.665
Se 0.141 0.488 0.964
Br 0.997 0.094 0.449
Br 0.201 0.029 0.094
Br 0.858 0.111 0.727
Br 0.225 0.569 0.234
Br 0.343 0.269 0.173
Br 0.747 0.569 0.234
Br 0.114 0.796 0.389
Br 0.988 0.246 0.900
Br 0.141 0.331 0.526
Br 0.498 0.102 0.447
Br 0.684 0.030 0.093
Br 0.352 0.116 0.724
Br 0.821 0.762 0.938
Br 0.842 0.261 0.175
Br 0.354 0.760 0.938
Br 0.592 0.797 0.388
Br 0.482 0.253 0.897
Br 0.659 0.331 0.528
K has 7 or 8 Se/Br at 3.16–3.90 Å; Mn has 4 to 6 Se/Br at 2.50–3.13 Å (uncounted ones from 3.16).
By those neighbours, the K polyhedra share corners, edges and faces with one another and form a three-dimensional network; the Mn polyhedra share corners and edges with one another and form chains. All the bonds between cations and anions together form a three-dimensional network.

A calculation below may use another cell or other axes, or relax the structure again.

## Magnetism of K5Mn5Se3Br9, polymorph F3

These runs look for the magnetic ground state. They fix a Hubbard U, try several fillings of the open shells, and go on to compare spin orders where there are any to compare.

Starting structure, polymorph F3 (state F3-13), as r²SCAN+rVV10 relaxed it
atoms  volume (Å³ an atom)
44     28.533

Our DFT code, linear response in r²SCAN+U, polymorph F3, in a first state, with U in = Mn 4.0 eV, cell repeated 1×1×1
Crystal: 44 atoms, lattice volume = 1255.470 Å³
Mn (atom 10 and its equivalents): n₀ = 5.1893, χ₀ = -0.0569 eV⁻¹, χ = -0.0495 eV⁻¹, U = 2.627 eV
Mn (atom 11 and its equivalents): n₀ = 5.1917, χ₀ = -0.0517 eV⁻¹, χ = -0.0456 eV⁻¹, U = 2.590 eV
Mn (atom 12 and its equivalents): n₀ = 5.2275, χ₀ = -0.0686 eV⁻¹, χ = -0.0566 eV⁻¹, U = 3.075 eV
Mn (atom 13 and its equivalents): n₀ = 5.1917, χ₀ = -0.0517 eV⁻¹, χ = -0.0456 eV⁻¹, U = 2.591 eV
Mn (atom 14 and its equivalents): n₀ = 5.2274, χ₀ = -0.0686 eV⁻¹, χ = -0.0566 eV⁻¹, U = 3.075 eV
Mn (atom 15 and its equivalents): n₀ = 5.1837, χ₀ = -0.0559 eV⁻¹, χ = -0.0489 eV⁻¹, U = 2.581 eV
Mn (atom 16 and its equivalents): n₀ = 5.1909, χ₀ = -0.0516 eV⁻¹, χ = -0.0455 eV⁻¹, U = 2.585 eV
Mn (atom 17 and its equivalents): n₀ = 5.2102, χ₀ = -0.0623 eV⁻¹, χ = -0.0526 eV⁻¹, U = 2.969 eV
(the other sites' lines are left out, though they count in each element's mean)

Our DFT code, linear response in r²SCAN+U, polymorph F3, in the lowest state of the search below, with U in = Mn 2.77 eV, cell repeated 1×1×1
Crystal: 44 atoms, lattice volume = 1255.470 Å³
Mn (atom 10 and its equivalents): n₀ = 5.2164, χ₀ = -0.0689 eV⁻¹, χ = -0.0577 eV⁻¹, U = 2.795 eV
Mn (atom 11 and its equivalents): n₀ = 5.2176, χ₀ = -0.0619 eV⁻¹, χ = -0.0529 eV⁻¹, U = 2.757 eV
Mn (atom 12 and its equivalents): n₀ = 5.2600, χ₀ = -0.0834 eV⁻¹, χ = -0.0658 eV⁻¹, U = 3.189 eV
Mn (atom 13 and its equivalents): n₀ = 5.2176, χ₀ = -0.0619 eV⁻¹, χ = -0.0529 eV⁻¹, U = 2.758 eV
Mn (atom 14 and its equivalents): n₀ = 5.2598, χ₀ = -0.0834 eV⁻¹, χ = -0.0658 eV⁻¹, U = 3.188 eV
Mn (atom 15 and its equivalents): n₀ = 5.2106, χ₀ = -0.0680 eV⁻¹, χ = -0.0572 eV⁻¹, U = 2.753 eV
Mn (atom 16 and its equivalents): n₀ = 5.2167, χ₀ = -0.0618 eV⁻¹, χ = -0.0528 eV⁻¹, U = 2.752 eV
Mn (atom 17 and its equivalents): n₀ = 5.2401, χ₀ = -0.0756 eV⁻¹, χ = -0.0613 eV⁻¹, U = 3.094 eV
(the other sites' lines are left out, though they count in each element's mean)

U by element, polymorph F3. The U used comes from the state before the last search, as the mean over that element's sites, and the last column is how far it moves when recalculated in that search's lowest state
element  U used (eV)  from             change (eV)
Mn       2.77         linear response  0.14

Occupation-matrix control in r²SCAN+U, polymorph F3, Mn with 5 electrons: 5 of 5 starts converged (the shell has 1 high-spin filling), and the lowest 5 are listed
start                        above lowest (eV an ion)  gap (eV)  moments (μB)
↑ z2 xz yz x2-y2 xy, ↓ none  0.0000                    2.31      Mn |m| 4.43 to 4.61
↑ xz yz x2-y2 xy, ↓ xy       0.0000                    2.31      Mn |m| 4.43 to 4.61
↑ z2 xz yz xy, ↓ xy          0.7733                    1.50      Mn |m| 2.87 to 4.58
↑ xz yz xy, ↓ xz xy          2.4125                    2.43      Mn |m| 0.90 to 0.98
↑ xz yz xy, ↓ yz xy          2.4199                    2.40      Mn |m| 0.91 to 0.98

Our DFT code, U-ramping in r²SCAN+U, polymorph F3 (some columns)
ramp step   1: up U = 0.0000 eV  F+E_penalty+E_count = -137667.77444025 eV  (n_scf = 21, accepted)
ramp step   2: up U = 0.2500 eV  F+E_penalty+E_count = -137667.37991559 eV  (n_scf = 12, accepted)
ramp step   3: up U = 0.5000 eV  F+E_penalty+E_count = -137666.99483581 eV  (n_scf = 11, accepted)
ramp step   4: up U = 1.0000 eV  F+E_penalty+E_count = -137666.25219963 eV  (n_scf = 12, accepted)
ramp step   5: up U = 1.5000 eV  F+E_penalty+E_count = -137665.54494023 eV  (n_scf = 12, accepted)
ramp step   6: up U = 2.2500 eV  F+E_penalty+E_count = -137664.54700162 eV  (n_scf = 12, accepted)
ramp step   7: up U = 2.7700 eV  F+E_penalty+E_count = -137663.89709020 eV  (n_scf = 12, accepted)

The routes to the ground state at that U, polymorph F3. Each is named for its start, which the run is free to leave. The fillings tried have the nominal charge's count of electrons, or one within an electron of it. Where none of them beat the state that the search began with, an element's lowest filling is that state's
route                          E (eV)         gap (eV)  moments (μB)
lowest of all                  -137664.08444  2.818     Mn |m| 4.40 to 4.57
each element's lowest filling  -137663.89708  2.312     Mn |m| 4.43 to 4.61
Our code's search              -137664.08444  2.818     Mn |m| 4.40 to 4.57
U-ramping                      -137663.89709  2.312     Mn |m| 4.43 to 4.61

The state that goes on, after relaxation of the cell and atoms in r²SCAN+U+D4, polymorph F3
state      atoms  volume (Å³ an atom)  space group  E (eV)         gap (eV)  moments (μB)
filling 1  44     29.312               P-1          -137667.71159  2.268     Mn |m| 4.46 to 4.62

The primitive cell to which the supercells and wavevectors below refer, and its spins, polymorph F3
a =   8.2943   0.0002  -0.0012  (Å; length 8.294)
b =   2.0805  12.3253  -0.0060  (Å; length 12.500)
c =   4.1252   3.1872  12.6140  (Å; length 13.649)
element  fractional position   moment (μB)
Mn       0.6706 0.6805 0.8114  +4.60
Mn       0.1714 0.1066 0.5908  +4.60
Mn       0.0063 0.8040 0.5858  +4.46
Mn       0.1697 0.2543 0.0319  +4.60
Mn       0.3349 0.5571 0.0369  +4.46
Mn       0.1708 0.6804 0.8113  +4.62
Mn       0.6767 0.1077 0.5893  +4.60
Mn       0.4999 0.8247 0.5774  +4.47
Mn       0.6643 0.2534 0.0334  +4.60
Mn       0.8414 0.5364 0.0453  +4.47

Collinear spin orders in r²SCAN+U, polymorph F3: the lowest 14 of 37, each against parallel spins in its own supercell (rows of the matrix on the primitive cell)
supercell    spins                 above parallel (meV a primitive cell)  gap (eV)
100/010/001  uddddududu            -148.703                               2.63
100/010/001  uuuudddddu            -143.860                               2.77
100/010/001  uuuuuddddd            -143.657                               2.79
100/010/001  ududuudddd            -141.818                               2.69
100/010/001  uudduuuudd            -139.782                               2.55
100/010/001  uududddudu            -138.692                               2.75
100/010/001  uuuddduddu            -135.722                               2.70
100/010/001  uududuuuuu            -132.667                               2.31
101/011/002  dddduudddduuuudduuuu  -131.204                               2.73
100/010/001  ududududud            -130.096                               2.57
100/010/001  ududdduduu            -130.047                               2.56
100/010/001  uudduuuddd            -127.963                               2.61
110/020/001  duududduddddduduuduu  -127.244                               2.62
101/011/002  dudduudddduuuuddduuu  -125.832                               2.68

The order that is called the lowest from here on, polymorph F3
uddddududu in 100/010/001

Our DFT code, HSE06, polymorph F3, the lowest order, run in supercell 100/010/001
Crystal: 44 atoms, lattice volume = 1289.734 Å³
Magnetization: -10.0000 μB (226.0000 up, 236.0000 down)
Absolute magnetization: 49.2997 μB (∫|ρ↑−ρ↓|, with the PAW one-centre terms)
E sigma→0 (E₀):  -137383.298504 eV

Our DFT code, HSE06, polymorph F3, a rival (uuuudddddu in 100/010/001), run in supercell 100/010/001
Crystal: 44 atoms, lattice volume = 1289.734 Å³
Magnetization: 0.0000 μB (231.0000 up, 231.0000 down)
Absolute magnetization: 48.9827 μB (∫|ρ↑−ρ↓|, with the PAW one-centre terms)
E sigma→0 (E₀):  -137383.307084 eV

The lowest order after its own relaxation in r²SCAN+U+D4, polymorph F3
state         atoms  volume (Å³ an atom)  space group  E (eV)         gap (eV)  moments (μB)
lowest order  44     29.195               P-1          -137667.87946  2.663     Mn |m| 4.42 to 4.59



Our DFT code, the lowest of the runs with spin–orbit coupling, polymorph F3. Fully relativistic potentials give this energy a zero of its own
Magnetization: |M| = 9.9973 μB,  M = (-0.5599, +9.0686, -4.1705) μB
E sigma→0 (E₀):  -137566.546728 eV
--- Hubbard shell moments (per corrected site; Tr N in electrons; μ in μ_B) ---
  shell 0 (Mn): Tr N=5.2208  μ_S=(+0.2659, -4.3060, +1.9806)  μ_L=(-0.0006, -0.0061, +0.0026)  μ=(+0.2653, -4.3121, +1.9832)
  shell 1 (Mn): Tr N=5.2188  μ_S=(-0.2664, +4.3168, -1.9854)  μ_L=(-0.0004, +0.0050, -0.0026)  μ=(-0.2667, +4.3218, -1.9880)
  shell 2 (Mn): Tr N=5.2640  μ_S=(-0.2626, +4.2538, -1.9565)  μ_L=(-0.0006, +0.0076, -0.0030)  μ=(-0.2632, +4.2614, -1.9595)
  shell 3 (Mn): Tr N=5.2188  μ_S=(-0.2664, +4.3168, -1.9854)  μ_L=(-0.0004, +0.0050, -0.0026)  μ=(-0.2667, +4.3218, -1.9880)
  shell 4 (Mn): Tr N=5.2640  μ_S=(-0.2626, +4.2538, -1.9565)  μ_L=(-0.0006, +0.0076, -0.0030)  μ=(-0.2632, +4.2614, -1.9595)
  (the other shells' lines are left out)

Our DFT code, high-frequency dielectric tensor by linear response in HSE06, polymorph F3, and the hybrid's share of exact exchange
  3.625   -0.015   -0.016
 -0.015    3.390   -0.158
 -0.016   -0.158    3.328
3 / trace = 3 / 10.343 = 0.29
Our DFT code warned that the k-mesh looks too coarse for this response.

On the structure relaxed in r2SCAN+EpsX+D4, polymorph F3 (44 atoms, P-1, 28.763 Å³ an atom). The gaps are between the points of a coarse k-mesh, and so are upper limits
method and order                E (eV)         gap (eV)  net moment (μB)  moments (μB)
r2SCAN+EpsX+D4, lowest order    -137648.95939  4.392     -10.0            Mn |m| 4.44 to 4.60
r2SCAN+EpsX+D4, parallel spins  -137648.72353  4.028     50.0             Mn |m| 4.47 to 4.63
HSE06+D4, lowest order          -137392.6025   3.069     -10.0            Mn |m| 4.36 to 4.54

The lowest order's own cell after that relaxation, and its moments over 0.3 μB, polymorph F3
a =   8.2108   0.0036  -0.0004  (Å; length 8.211)
b =   2.0646  12.2948  -0.0072  (Å; length 12.467)
c =   4.0862   3.1794  12.5354  (Å; length 13.562)
element  fractional position   moment (μB)
Mn       0.6706 0.6805 0.8114  +4.58
Mn       0.1716 0.1066 0.5902  -4.59
Mn       0.0052 0.8021 0.5902  -4.44
Mn       0.1696 0.2544 0.0325  -4.59
Mn       0.3360 0.5590 0.0326  -4.44
Mn       0.1707 0.6805 0.8113  +4.60
Mn       0.6773 0.1077 0.5889  -4.59
Mn       0.4995 0.8239 0.5793  +4.45
Mn       0.6639 0.2533 0.0338  -4.59
Mn       0.8417 0.5371 0.0434  +4.45

### Limits

An order is the lowest only among the collinear ones that were tried, and on the one state of the open shells that they started from. Any temperature is for classical spins with fitted couplings. For an open f shell that isn't half filled, those leave out the shell's large anisotropy, and the temperature is no prediction.

## Charges and bonding of K5Mn5Se3Br9 in polymorph F3

Values are for ordering F3-3 (P1) alone. It stands for 87% of this polymorph's weight at 300 K, which includes any orderings that have no DFT of their own.

Bader's analysis divides space at the surfaces across which the electron density has no gradient, so that each nucleus has a basin. The basins were found in the density of all electrons, rebuilt from the projector-augmented waves, with the weights of Yu and Trinkle in critic2. The smooth valence density was then added up in them, since a grid can't resolve the cusps at the nuclei.

The cell has 44 atoms, and these vectors in Å, which fix the axes x, y and z and all fractional coordinates: a₁ = (8.2643, 0.0042, 0.0017); a₂ = (2.0613, 12.1729, 0.0038); a₃ = (4.1036, 3.3666, 12.4986). The density is that of r²SCAN+rVV10 in VASP at 600 eV, on a 2×2×2 mesh of k-points, and is tabulated on a grid of 144×216×240 points. A Hubbard U − J of 1.6 eV on the d shell of Mn is added, as calculated in VASP for this composition, chosen within the range tried to match HSE06's moment, and the structure is kept as it was relaxed, without a U and with the relaxation's own spins. The spins are parallel, as in the relaxation, which need not be the lowest order.

```
       N       E                     dE             d eps       ncg     rms          rms(c)
DAV:   1     0.785191309611E+04    0.78519E+04   -0.17412E+05  9680   0.173E+03
DAV:   2     0.111987984985E+04   -0.67320E+04   -0.64441E+04 15272   0.103E+03
DAV:   3    -0.430268494453E+03   -0.15501E+04   -0.14694E+04 17080   0.643E+02
DAV:   4    -0.701786194721E+03   -0.27152E+03   -0.25723E+03 17152   0.338E+02
DAV:   5    -0.748614437161E+03   -0.46828E+02   -0.43701E+02 17152   0.108E+02
DAV:   6    -0.762325372285E+03   -0.13711E+02   -0.12674E+02 17152   0.422E+01    0.871E+01
DAV:   7    -0.607693977112E+03    0.15463E+03   -0.39846E+02 15464   0.117E+02    0.234E+01
DAV:   8    -0.618515055716E+03   -0.10821E+02   -0.85387E+01 17008   0.422E+01    0.146E+01
DAV:   9    -0.619833573534E+03   -0.13185E+01   -0.23436E+01 16296   0.298E+01    0.697E+00
DAV:  10    -0.620049473856E+03   -0.21590E+00   -0.73688E+00 15624   0.197E+01    0.424E+00
DAV:  11    -0.620211094254E+03   -0.16162E+00   -0.19245E+00 16272   0.983E+00    0.189E+00
DAV:  12    -0.620269427690E+03   -0.58333E-01   -0.39683E-01 16776   0.378E+00    0.107E+00
DAV:  13    -0.620273444564E+03   -0.40169E-02   -0.10452E-01 16536   0.222E+00    0.571E-01
DAV:  14    -0.620276336662E+03   -0.28921E-02   -0.39645E-02 16072   0.151E+00    0.309E-01
DAV:  15    -0.620276801541E+03   -0.46488E-03   -0.97513E-03 16800   0.568E-01    0.175E-01
DAV:  16    -0.620276240545E+03    0.56100E-03   -0.20681E-03 16312   0.463E-01    0.989E-02
DAV:  17    -0.620276006965E+03    0.23358E-03   -0.14161E-03 15624   0.267E-01    0.592E-02
DAV:  18    -0.620275944389E+03    0.62576E-04   -0.46555E-04 14624   0.164E-01    0.422E-02
DAV:  19    -0.620275997440E+03   -0.53051E-04   -0.14882E-04 11928   0.801E-02    0.289E-02
DAV:  20    -0.620276007679E+03   -0.10240E-04   -0.30582E-05  8152   0.521E-02
   1 F= -.62027601E+03 E0= -.62027601E+03  d E =-.609583E-27  mag=    49.9984
```

This is critic2's table, with the atoms in order of atomic number. Volumes are in bohr³, each of 0.14818 Å³. The last column has the valence electrons in each basin, and the columns cp, ncp and mult, which label the sites, aren't used. Nor are Pop and Lap, the sums of the whole density and its Laplacian, which the cusps spoil.

```
* Integrated atomic properties
# Integrable properties 1 to 4
# Id   cp   ncp   Name  Z   mult     Volume            Pop             Lap          electrons
  1    1    1      K    19  --   1.35899466E+02  1.79069299E+01 -9.81808060E-02  8.17956721E+00
  2    2    2      K    19  --   1.57108297E+02  1.80472593E+01 -4.19124176E-01  8.14112717E+00
  3    3    3      K    19  --   1.37255236E+02  1.80970694E+01  1.60782845E-01  8.17479825E+00
  4    4    4      K    19  --   1.45340797E+02  1.79169421E+01  1.07704085E+00  8.15704999E+00
  5    5    5      K    19  --   1.35209242E+02  1.78588841E+01 -4.70178013E-01  8.18216138E+00
  6    6    6      K    19  --   1.44152168E+02  1.83296043E+01 -2.09297135E-01  8.16175943E+00
  7    7    7      K    19  --   1.54183140E+02  1.87341181E+01  3.58176495E+00  8.14166328E+00
  8    8    8      K    19  --   1.46020458E+02  1.80865449E+01  1.08338830E+00  8.16139867E+00
  9    9    9      K    19  --   1.34514890E+02  1.79643705E+01 -1.03061334E+00  8.17401408E+00
  10   10   10     K    19  --   1.44147881E+02  1.87574812E+01  1.98865416E-01  8.16708267E+00
  11   11   11     Mn   25  --   8.90519622E+01  2.43627000E+01 -1.79097969E-01  1.37408929E+01
  12   12   12     Mn   25  --   8.56978475E+01  2.29179563E+01 -1.41400871E-01  1.36659312E+01
  13   13   13     Mn   25  --   9.61215576E+01  2.45486964E+01  1.41416498E-01  1.37742925E+01
  14   14   14     Mn   25  --   8.82154091E+01  2.27895245E+01 -2.59421584E+00  1.36991899E+01
  15   15   15     Mn   25  --   9.65629200E+01  2.34400355E+01  1.53304562E+00  1.38058772E+01
  16   16   16     Mn   25  --   9.48430428E+01  2.30891509E+01  3.08185839E-01  1.37644302E+01
  17   17   17     Mn   25  --   8.59272641E+01  2.35377790E+01 -1.32856653E+00  1.36723889E+01
  18   18   18     Mn   25  --   9.85789125E+01  2.31344152E+01  2.43425987E-01  1.38112857E+01
  19   19   19     Mn   25  --   8.78107213E+01  2.31475629E+01 -2.15297568E-02  1.36992022E+01
  20   20   20     Mn   25  --   9.84889934E+01  2.35078476E+01 -4.41678061E-01  1.37778345E+01
  21   21   21     Se   34  --   2.39735543E+02  3.39335846E+01 -1.21326166E+00  7.24031384E+00
  22   22   22     Se   34  --   2.25507032E+02  3.61883438E+01 -2.77088543E-01  7.18047852E+00
  23   23   23     Se   34  --   2.24648019E+02  3.59108111E+01  4.93370461E-01  7.17964405E+00
  24   24   24     Se   34  --   2.65549976E+02  3.43124969E+01  3.58320810E-01  7.22911766E+00
  25   25   25     Se   34  --   2.27902360E+02  3.42949009E+01 -1.59585423E-01  7.17844464E+00
  26   26   26     Se   34  --   2.26997919E+02  3.84028695E+01 -2.99164547E+00  7.17298950E+00
  27   27   27     Br   35  --   2.35977553E+02  3.52213444E+01 -4.42858104E-01  7.76174367E+00
  28   28   28     Br   35  --   2.80159529E+02  3.46307922E+01 -1.54180176E+00  7.79426777E+00
  29   29   29     Br   35  --   2.27191276E+02  3.67969952E+01  1.35069372E+00  7.73637010E+00
  30   30   30     Br   35  --   2.98495011E+02  4.02146178E+01 -4.81937283E+00  7.77008499E+00
  31   31   31     Br   35  --   2.59304340E+02  3.71576539E+01  1.01197234E+00  7.76611544E+00
  32   32   32     Br   35  --   2.94073098E+02  3.43967282E+01  2.96900109E+00  7.76306492E+00
  33   33   33     Br   35  --   2.94460812E+02  3.46529690E+01  1.33048178E+00  7.76066019E+00
  34   34   34     Br   35  --   2.33770015E+02  3.44251847E+01 -1.66804910E+00  7.74775049E+00
  35   35   35     Br   35  --   2.83658051E+02  3.51928873E+01  2.84977682E+00  7.78401115E+00
  36   36   36     Br   35  --   2.41613786E+02  3.48960722E+01  9.04247357E-01  7.75978606E+00
  37   37   37     Br   35  --   2.77806810E+02  3.58161573E+01  1.32490870E+00  7.79044051E+00
  38   38   38     Br   35  --   2.27031317E+02  3.43806217E+01 -4.10900933E-01  7.73065873E+00
  39   39   39     Br   35  --   2.63628196E+02  3.54754057E+01  7.76636189E-01  7.76831117E+00
  40   40   40     Br   35  --   2.43009337E+02  4.20273453E+01  6.40122712E+00  7.77218976E+00
  41   41   41     Br   35  --   2.58976431E+02  3.68745463E+01 -3.89304607E+00  7.76693671E+00
  42   42   42     Br   35  --   2.91307263E+02  3.57032633E+01 -3.66725538E+00  7.76790603E+00
  43   43   43     Br   35  --   2.26268593E+02  4.22209941E+01  3.22709242E+00  7.74609935E+00
  44   44   44     Br   35  --   2.80985417E+02  3.58846863E+01 -3.30689732E+00  7.78066691E+00
------------------------------------------------------------------------------------------------
  Sum                            8.48318789E+03  1.28518614E+03  2.74287260E-11  4.02000000E+02
```

critic2 took 23.1 s, reading the grids included, with 16 threads (AMD EPYC).

The basins hold 402.000 of the cell's 402 valence electrons, and fill 1257.08 of its 1257.08 Å³. An atom's charge is the valence count that the calculation gives it, less the electrons N in its basin. Its radius is that of a sphere of the basin's volume.

The moments are sums of VASP's spin density in soft-edged spheres round the atoms, as large as can be without overlapping (radii Mn 1.13 Å). They miss the spin between the spheres, so they can lie below VASP's projected moments.

| Site | Atoms | Fractional position | Valence | N | Charge (e) | Volume (Å³) | Radius (Å) | Moment in a sphere (μB) |
| --- | --- | --- | --- | --- | --- | --- | --- | --- |
| K1 | 1 | 0.347 0.017 0.294 | 9 | 8.180 | +0.820 | 20.14 | 1.69 | +0.01 |
| K2 | 1 | 0.864 0.592 0.450 | 9 | 8.141 | +0.859 | 23.28 | 1.77 | 0.00 |
| K3 | 1 | 0.794 0.380 0.728 | 9 | 8.175 | +0.825 | 20.34 | 1.69 | +0.01 |
| K4 | 1 | 0.045 0.969 0.917 | 9 | 8.157 | +0.843 | 21.54 | 1.73 | 0.00 |
| K5 | 1 | 0.997 0.351 0.323 | 9 | 8.182 | +0.818 | 20.04 | 1.68 | 0.00 |
| K6 | 1 | 0.855 0.994 0.288 | 9 | 8.162 | +0.838 | 21.36 | 1.72 | 0.00 |
| K7 | 1 | 0.466 0.772 0.171 | 9 | 8.142 | +0.858 | 22.85 | 1.76 | 0.00 |
| K8 | 1 | 0.296 0.393 0.709 | 9 | 8.161 | +0.839 | 21.64 | 1.73 | +0.01 |
| K9 | 1 | 0.547 0.983 0.898 | 9 | 8.174 | +0.826 | 19.93 | 1.68 | 0.00 |
| K10 | 1 | 0.484 0.370 0.329 | 9 | 8.167 | +0.833 | 21.36 | 1.72 | 0.00 |
| Mn1 | 1 | 0.654 0.676 0.805 | 15 | 13.741 | +1.259 | 13.20 | 1.47 | +4.47 |
| Mn2 | 1 | 0.175 0.104 0.594 | 15 | 13.666 | +1.334 | 12.70 | 1.45 | +4.48 |
| Mn3 | 1 | 0.005 0.825 0.579 | 15 | 13.774 | +1.226 | 14.24 | 1.50 | +4.43 |
| Mn4 | 1 | 0.177 0.257 0.035 | 15 | 13.699 | +1.301 | 13.07 | 1.46 | +4.48 |
| Mn5 | 1 | 0.337 0.491 0.068 | 15 | 13.806 | +1.194 | 14.31 | 1.51 | +4.41 |
| Mn6 | 1 | 0.228 0.673 0.802 | 15 | 13.764 | +1.236 | 14.05 | 1.50 | +4.46 |
| Mn7 | 1 | 0.673 0.105 0.593 | 15 | 13.672 | +1.328 | 12.73 | 1.45 | +4.48 |
| Mn8 | 1 | 0.504 0.811 0.578 | 15 | 13.811 | +1.189 | 14.61 | 1.52 | +4.41 |
| Mn9 | 1 | 0.650 0.257 0.038 | 15 | 13.699 | +1.301 | 13.01 | 1.46 | +4.47 |
| Mn10 | 1 | 0.843 0.548 0.041 | 15 | 13.778 | +1.222 | 14.59 | 1.52 | +4.42 |
| Se1 | 1 | 0.343 0.276 0.165 | 6 | 7.240 | -1.240 | 35.53 | 2.04 | +0.05 |
| Se2 | 1 | 0.697 0.880 0.658 | 6 | 7.181 | -1.181 | 33.42 | 2.00 | +0.04 |
| Se3 | 1 | 0.647 0.487 0.961 | 6 | 7.180 | -1.180 | 33.29 | 2.00 | +0.04 |
| Se4 | 1 | 0.516 0.604 0.688 | 6 | 7.229 | -1.229 | 39.35 | 2.11 | +0.07 |
| Se5 | 1 | 0.199 0.876 0.665 | 6 | 7.178 | -1.178 | 33.77 | 2.01 | +0.04 |
| Se6 | 1 | 0.145 0.491 0.954 | 6 | 7.173 | -1.173 | 33.64 | 2.00 | +0.04 |
| Br1 | 1 | 0.998 0.089 0.453 | 7 | 7.762 | -0.762 | 34.97 | 2.03 | +0.05 |
| Br2 | 1 | 0.204 0.018 0.094 | 7 | 7.794 | -0.794 | 41.52 | 2.15 | +0.02 |
| Br3 | 1 | 0.860 0.112 0.726 | 7 | 7.736 | -0.736 | 33.67 | 2.00 | +0.05 |
| Br4 | 1 | 0.222 0.574 0.230 | 7 | 7.770 | -0.770 | 44.23 | 2.19 | +0.02 |
| Br5 | 1 | 0.994 0.608 0.691 | 7 | 7.766 | -0.766 | 38.42 | 2.09 | +0.06 |
| Br6 | 1 | 0.748 0.567 0.231 | 7 | 7.763 | -0.763 | 43.58 | 2.18 | +0.02 |
| Br7 | 1 | 0.111 0.794 0.393 | 7 | 7.761 | -0.761 | 43.63 | 2.18 | +0.02 |
| Br8 | 1 | 0.988 0.244 0.906 | 7 | 7.748 | -0.748 | 34.64 | 2.02 | +0.03 |
| Br9 | 1 | 0.139 0.336 0.529 | 7 | 7.784 | -0.784 | 42.03 | 2.16 | +0.02 |
| Br10 | 1 | 0.498 0.100 0.450 | 7 | 7.760 | -0.760 | 35.80 | 2.04 | +0.05 |
| Br11 | 1 | 0.686 0.022 0.092 | 7 | 7.790 | -0.790 | 41.17 | 2.14 | +0.02 |
| Br12 | 1 | 0.351 0.117 0.724 | 7 | 7.731 | -0.731 | 33.64 | 2.00 | +0.05 |
| Br13 | 1 | 0.819 0.762 0.934 | 7 | 7.768 | -0.768 | 39.07 | 2.10 | +0.05 |
| Br14 | 1 | 0.839 0.263 0.176 | 7 | 7.772 | -0.772 | 36.01 | 2.05 | +0.05 |
| Br15 | 1 | 0.349 0.759 0.929 | 7 | 7.767 | -0.767 | 38.38 | 2.09 | +0.06 |
| Br16 | 1 | 0.592 0.800 0.384 | 7 | 7.768 | -0.768 | 43.17 | 2.18 | +0.02 |
| Br17 | 1 | 0.486 0.249 0.891 | 7 | 7.746 | -0.746 | 33.53 | 2.00 | +0.05 |
| Br18 | 1 | 0.658 0.333 0.529 | 7 | 7.781 | -0.781 | 41.64 | 2.15 | +0.02 |

For an error bar the charges were found again in r²SCAN+U with lighter settings: 500 eV, a 2×1×1 mesh, a grid of 120×180×192 points and no rVV10.

```
* Integrated atomic properties
# Integrable properties 1 to 4
# Id   cp   ncp   Name  Z   mult     Volume            Pop             Lap          electrons
  1    1    1      K    19  --   1.35875615E+02  1.77107141E+01 -1.02827083E+00  8.17675334E+00
  2    2    2      K    19  --   1.57239033E+02  1.75285165E+01  3.91387399E-01  8.13845614E+00
  3    3    3      K    19  --   1.37255976E+02  1.76723228E+01  3.14011776E-02  8.17226047E+00
  4    4    4      K    19  --   1.45451805E+02  1.76426942E+01  1.78682154E-01  8.15451680E+00
  5    5    5      K    19  --   1.35187602E+02  1.86553925E+01 -1.49269817E+00  8.17941258E+00
  6    6    6      K    19  --   1.44209357E+02  1.80020873E+01 -2.57923857E-01  8.15907364E+00
  7    7    7      K    19  --   1.54303800E+02  2.04526368E+01  7.97700167E-01  8.13879659E+00
  8    8    8      K    19  --   1.46169623E+02  1.77725087E+01  2.08149791E-01  8.15885532E+00
  9    9    9      K    19  --   1.34490856E+02  1.78499223E+01  6.14453072E-01  8.17153192E+00
  10   10   10     K    19  --   1.44178676E+02  1.81631264E+01  5.88914749E-01  8.16417310E+00
  11   11   11     Mn   25  --   8.88538612E+01  2.25598209E+01 -3.96561403E-01  1.37340832E+01
  12   12   12     Mn   25  --   8.56346150E+01  2.51941571E+01  1.95984343E+00  1.36590820E+01
  13   13   13     Mn   25  --   9.58557943E+01  2.27739569E+01  5.54567357E-01  1.37687374E+01
  14   14   14     Mn   25  --   8.81758432E+01  2.47026634E+01 -1.24370201E+00  1.36926116E+01
  15   15   15     Mn   25  --   9.62665495E+01  2.28933645E+01  3.53299513E-02  1.37993897E+01
  16   16   16     Mn   25  --   9.46562499E+01  2.32491973E+01  7.54818406E-02  1.37580915E+01
  17   17   17     Mn   25  --   8.58427975E+01  2.34374832E+01  4.81691606E-01  1.36648879E+01
  18   18   18     Mn   25  --   9.81634995E+01  2.35335388E+01 -2.59198456E+00  1.38044387E+01
  19   19   19     Mn   25  --   8.77836691E+01  2.40805571E+01 -2.93495523E-01  1.36924972E+01
  20   20   20     Mn   25  --   9.81531107E+01  2.32233418E+01 -9.15952774E-01  1.37718405E+01
  21   21   21     Se   34  --   2.39706009E+02  3.42677677E+01  1.07743866E+00  7.24637634E+00
  22   22   22     Se   34  --   2.25936020E+02  3.37382654E+01  4.93591032E-01  7.18887784E+00
  23   23   23     Se   34  --   2.25012706E+02  3.36726398E+01  5.45895557E-01  7.18733528E+00
  24   24   24     Se   34  --   2.65816259E+02  3.92356084E+01  7.11060555E-02  7.23749989E+00
  25   25   25     Se   34  --   2.28316769E+02  3.39081517E+01 -7.37774692E-02  7.18649324E+00
  26   26   26     Se   34  --   2.27327433E+02  3.37155867E+01 -4.33258120E-01  7.18018132E+00
  27   27   27     Br   35  --   2.35862516E+02  4.01388860E+01 -2.83698984E+00  7.76327604E+00
  28   28   28     Br   35  --   2.80042565E+02  3.47248800E+01  1.73883949E-01  7.79647884E+00
  29   29   29     Br   35  --   2.27148396E+02  3.44599716E+01 -2.95292800E-01  7.73867706E+00
  30   30   30     Br   35  --   2.98500881E+02  3.44054647E+01  9.62179666E-01  7.77306974E+00
  31   31   31     Br   35  --   2.59422726E+02  3.44735099E+01 -6.77000663E-01  7.76937928E+00
  32   32   32     Br   35  --   2.94036752E+02  3.50135981E+01 -3.46831360E-01  7.76581064E+00
  33   33   33     Br   35  --   2.94458658E+02  3.43468863E+01 -5.37358269E+00  7.76383353E+00
  34   34   34     Br   35  --   2.33736015E+02  3.50191667E+01 -8.72886723E-02  7.74986504E+00
  35   35   35     Br   35  --   2.83551731E+02  3.42270453E+01  1.00871282E+00  7.78684651E+00
  36   36   36     Br   35  --   2.41535820E+02  3.57230883E+01  4.38092636E+00  7.76180157E+00
  37   37   37     Br   35  --   2.77757561E+02  3.47577239E+01  9.09331810E-01  7.79287876E+00
  38   38   38     Br   35  --   2.26995140E+02  4.27840158E+01  1.62418397E+00  7.73300910E+00
  39   39   39     Br   35  --   2.63877130E+02  3.44736858E+01  5.23818406E-01  7.77195193E+00
  40   40   40     Br   35  --   2.42931910E+02  3.43606929E+01 -2.32204775E-01  7.77370376E+00
  41   41   41     Br   35  --   2.59077175E+02  3.52877728E+01 -2.23626286E+00  7.77054895E+00
  42   42   42     Br   35  --   2.91246120E+02  4.17495460E+01  3.73870243E+00  7.77093984E+00
  43   43   43     Br   35  --   2.26192276E+02  3.52834293E+01 -1.68478808E-01  7.74794132E+00
  44   44   44     Br   35  --   2.80950985E+02  3.46676748E+01 -4.45816220E-01  7.78373309E+00
------------------------------------------------------------------------------------------------
  Sum                            8.48318789E+03  1.27153306E+03  6.54587495E-13  4.01999998E+02
```

critic2 took 23.5 s, reading the grids included, with 16 threads (AMD EPYC).

Then they were found with those settings in the hybrid HSE06, with no U.

```
       N       E                     dE             d eps       ncg     rms          rms(c)
DAV:   1    -0.305644321331E+03   -0.30564E+03   -0.46125E+00  3256   0.139E+01    0.221E+00
DAV:   2    -0.305699773510E+03   -0.55452E-01   -0.44770E-01  3816   0.413E+00    0.222E+00
DAV:   3    -0.305696189564E+03    0.35839E-02   -0.30387E-02  3336   0.131E+00    0.170E+00
DAV:   4    -0.305691628033E+03    0.45615E-02   -0.44851E-03  1928   0.503E-01    0.129E+00
DAV:   5    -0.305689995183E+03    0.16328E-02   -0.85298E-03  2280   0.457E-01    0.972E-01
DAV:   6    -0.305689712358E+03    0.28282E-03   -0.32602E-03  1712   0.410E-01    0.737E-01
DAV:   7    -0.305689657675E+03    0.54683E-04   -0.17022E-03  1616   0.392E-01    0.559E-01
DAV:   8    -0.305689700860E+03   -0.43185E-04   -0.13216E-03  1568   0.403E-01    0.424E-01
DAV:   9    -0.305689804373E+03   -0.10351E-03   -0.12982E-03  1496   0.393E-01    0.322E-01
DAV:  10    -0.305689926382E+03   -0.12201E-03   -0.11875E-03  1400   0.393E-01    0.245E-01
DAV:  11    -0.305690043294E+03   -0.11691E-03   -0.10593E-03  1376   0.367E-01    0.185E-01
DAV:  12    -0.305690147556E+03   -0.10426E-03   -0.90435E-04  1304   0.345E-01    0.142E-01
DAV:  13    -0.305690231911E+03   -0.84355E-04   -0.76004E-04  1256   0.324E-01    0.107E-01
DAV:  14    -0.305690301840E+03   -0.69928E-04   -0.62779E-04  1232   0.286E-01
   1 F= -.30569030E+03 E0= -.30569030E+03  d E =-.291565E-17  mag=    50.0000
```

```
* Integrated atomic properties
# Integrable properties 1 to 4
# Id   cp   ncp   Name  Z   mult     Volume            Pop             Lap          electrons
  1    1    1      K    19  --   1.36008953E+02  1.77118269E+01 -1.03212193E+00  8.17872943E+00
  2    2    2      K    19  --   1.57457775E+02  1.75292616E+01  3.91023888E-01  8.13947102E+00
  3    3    3      K    19  --   1.37336938E+02  1.76735971E+01 -1.14219002E-01  8.17370455E+00
  4    4    4      K    19  --   1.45624237E+02  1.76438650E+01  1.44023997E-01  8.15618438E+00
  5    5    5      K    19  --   1.35296618E+02  1.86565487E+01 -1.42052745E+00  8.18138031E+00
  6    6    6      K    19  --   1.44411598E+02  1.80032073E+01 -2.09804649E-01  8.16126687E+00
  7    7    7      K    19  --   1.54525199E+02  2.04535978E+01  1.36021490E+00  8.14031884E+00
  8    8    8      K    19  --   1.46328016E+02  1.77740145E+01  2.65887067E-01  8.16046514E+00
  9    9    9      K    19  --   1.34567546E+02  1.78509239E+01  5.47033857E-01  8.17291905E+00
  10   10   10     K    19  --   1.44362741E+02  1.81644311E+01  4.97387175E-01  8.16641446E+00
  11   11   11     Mn   25  --   8.93802227E+01  2.25694791E+01 -4.05937915E-01  1.37438230E+01
  12   12   12     Mn   25  --   8.61782394E+01  2.52027425E+01  1.60597570E+00  1.36678440E+01
  13   13   13     Mn   25  --   9.63322505E+01  2.27823980E+01  5.44913134E-01  1.37772683E+01
  14   14   14     Mn   25  --   8.87507273E+01  2.47118095E+01 -1.06269647E+00  1.37022075E+01
  15   15   15     Mn   25  --   9.67535756E+01  2.29026602E+01  3.56283731E-02  1.38091912E+01
  16   16   16     Mn   25  --   9.50355605E+01  2.32564734E+01  9.03893666E-02  1.37654998E+01
  17   17   17     Mn   25  --   8.63762171E+01  2.34459481E+01  4.74451910E-01  1.36735681E+01
  18   18   18     Mn   25  --   9.86358878E+01  2.35430420E+01 -2.26322696E+00  1.38141479E+01
  19   19   19     Mn   25  --   8.83530386E+01  2.40897340E+01 -3.92277790E-01  1.37020947E+01
  20   20   20     Mn   25  --   9.86014492E+01  2.32312513E+01 -8.83164584E-01  1.37800870E+01
  21   21   21     Se   34  --   2.39317991E+02  3.42585179E+01  1.11775515E+00  7.23698630E+00
  22   22   22     Se   34  --   2.25425991E+02  3.37281428E+01  4.10598774E-01  7.17742821E+00
  23   23   23     Se   34  --   2.24504066E+02  3.36623574E+01  5.84496826E-01  7.17655121E+00
  24   24   24     Se   34  --   2.65218580E+02  3.92262521E+01  9.09127551E-02  7.22582937E+00
  25   25   25     Se   34  --   2.27801514E+02  3.38981602E+01 -1.51624396E-01  7.17519707E+00
  26   26   26     Se   34  --   2.26788203E+02  3.37055607E+01 -5.21830165E-01  7.16959657E+00
  27   27   27     Br   35  --   2.35653270E+02  4.01367834E+01 -2.69764389E+00  7.76123289E+00
  28   28   28     Br   35  --   2.79931668E+02  3.47226116E+01  1.67754374E-01  7.79562175E+00
  29   29   29     Br   35  --   2.26934101E+02  3.44572081E+01 -3.05516554E-01  7.73561845E+00
  30   30   30     Br   35  --   2.98379554E+02  3.44032226E+01  9.56847050E-01  7.77065344E+00
  31   31   31     Br   35  --   2.59102920E+02  3.44721365E+01 -6.11842593E-01  7.76619133E+00
  32   32   32     Br   35  --   2.93811953E+02  3.50108080E+01 -3.85426854E-01  7.76288423E+00
  33   33   33     Br   35  --   2.94258990E+02  3.43443536E+01 -5.35823405E+00  7.76030958E+00
  34   34   34     Br   35  --   2.33573203E+02  3.50173052E+01 -2.31781469E-01  7.74831289E+00
  35   35   35     Br   35  --   2.83400956E+02  3.42246755E+01  1.02956242E+00  7.78456768E+00
  36   36   36     Br   35  --   2.41343935E+02  3.57210521E+01  4.24548516E+00  7.75993415E+00
  37   37   37     Br   35  --   2.77624334E+02  3.47553148E+01  9.15688423E-01  7.79187436E+00
  38   38   38     Br   35  --   2.26766813E+02  4.27811049E+01  1.63774087E+00  7.72985702E+00
  39   39   39     Br   35  --   2.63637816E+02  3.44727804E+01  4.76118321E-01  7.76960411E+00
  40   40   40     Br   35  --   2.42795481E+02  3.43589134E+01 -1.26158492E-01  7.77304513E+00
  41   41   41     Br   35  --   2.58781157E+02  3.52860397E+01 -2.62590201E+00  7.76746886E+00
  42   42   42     Br   35  --   2.91013415E+02  4.17468814E+01  3.61975056E+00  7.76746777E+00
  43   43   43     Br   35  --   2.26006099E+02  3.52807951E+01 -9.45541982E-02  7.74566744E+00
  44   44   44     Br   35  --   2.80799086E+02  3.46653312E+01 -3.15148626E-01  7.78151316E+00
------------------------------------------------------------------------------------------------
  Sum                            8.48318789E+03  1.27153312E+03 -1.68526304E-11  4.01999998E+02
```

The error bar is the root of the sum of the squares of the two changes in each element's mean. It covers the settings and the choice between these two functionals, and not the choice of how to divide space.

| Element | First run (e) | Lighter settings (e) | HSE06 (e) | ± |
| --- | --- | --- | --- | --- |
| K | +0.836 | +0.839 | +0.837 | 0.003 |
| Mn | +1.259 | +1.265 | +1.256 | 0.011 |
| Se | -1.197 | -1.204 | -1.194 | 0.013 |
| Br | -0.765 | -0.767 | -0.765 | 0.003 |

Hirshfeld's rule divides space otherwise. It shares the density at each point among the atoms in proportion to their free, neutral densities, and usually gives smaller charges. Here it was applied to the smooth valence density of the first run.

```
* Integrated atomic properties
# Integrable properties 1 to 4
# Id   cp   ncp   Name  Z   mult     Volume            Pop             Lap          electrons
  1    1    1      K    19  --   2.11896691E+02  1.85602790E+01  1.38455729E+00  8.81421453E+00
  2    2    2      K    19  --   2.68067612E+02  1.86631116E+01  1.34974603E+00  8.74268160E+00
  3    3    3      K    19  --   2.11438338E+02  1.87573104E+01  1.42983823E+00  8.81585168E+00
  4    4    4      K    19  --   2.42060382E+02  1.85792568E+01  1.47608783E+00  8.80163815E+00
  5    5    5      K    19  --   2.11381318E+02  1.85118601E+01  1.39292561E+00  8.81660553E+00
  6    6    6      K    19  --   2.40140058E+02  1.89818375E+01  1.43202330E+00  8.79702339E+00
  7    7    7      K    19  --   2.64871557E+02  1.93591328E+01  1.39723592E+00  8.75206533E+00
  8    8    8      K    19  --   2.40861675E+02  1.87427199E+01  1.42995070E+00  8.79951405E+00
  9    9    9      K    19  --   2.07962424E+02  1.86299908E+01  1.47525707E+00  8.82046757E+00
  10   10   10     K    19  --   2.39810278E+02  1.94066552E+01  1.39129168E+00  8.79901716E+00
  11   11   11     Mn   25  --   1.53509986E+02  2.54001414E+01  1.31139086E+00  1.47442091E+01
  12   12   12     Mn   25  --   1.56417110E+02  2.39979713E+01  1.57618543E+00  1.47139695E+01
  13   13   13     Mn   25  --   1.69369073E+02  2.55738805E+01  1.22056620E+00  1.47602921E+01
  14   14   14     Mn   25  --   1.56646956E+02  2.38430190E+01  1.46090605E+00  1.47202737E+01
  15   15   15     Mn   25  --   1.64045096E+02  2.44493246E+01  1.11527540E+00  1.47742630E+01
  16   16   16     Mn   25  --   1.62325597E+02  2.40901404E+01  1.21992207E+00  1.47304831E+01
  17   17   17     Mn   25  --   1.56295615E+02  2.46162526E+01  1.57351905E+00  1.47187091E+01
  18   18   18     Mn   25  --   1.69352903E+02  2.41394162E+01  1.07393591E+00  1.47753863E+01
  19   19   19     Mn   25  --   1.56294343E+02  2.42046341E+01  1.45648044E+00  1.47235298E+01
  20   20   20     Mn   25  --   1.73976621E+02  2.45239147E+01  1.21351080E+00  1.47543507E+01
  21   21   21     Se   34  --   1.73295732E+02  3.29877967E+01 -1.03598313E+00  6.33226842E+00
  22   22   22     Se   34  --   1.63457851E+02  3.52237744E+01 -1.00941064E+00  6.25672197E+00
  23   23   23     Se   34  --   1.62410448E+02  3.49415379E+01 -1.01705951E+00  6.25197492E+00
  24   24   24     Se   34  --   1.85959097E+02  3.33608914E+01 -1.03776574E+00  6.31458680E+00
  25   25   25     Se   34  --   1.65292199E+02  3.33288843E+01 -9.84152326E-01  6.25338064E+00
  26   26   26     Se   34  --   1.64362440E+02  3.74368798E+01 -1.03053296E+00  6.24874427E+00
  27   27   27     Br   35  --   1.79567201E+02  3.45682272E+01 -1.24979109E+00  7.12565708E+00
  28   28   28     Br   35  --   2.03811726E+02  3.40339197E+01 -1.18991028E+00  7.21240484E+00
  29   29   29     Br   35  --   1.79496762E+02  3.61859367E+01 -1.14434750E+00  7.14295393E+00
  30   30   30     Br   35  --   2.14594965E+02  3.96218989E+01 -1.13723177E+00  7.19367997E+00
  31   31   31     Br   35  --   1.90135918E+02  3.64917596E+01 -1.27396928E+00  7.11643616E+00
  32   32   32     Br   35  --   2.11494476E+02  3.37999334E+01 -1.10569937E+00  7.18328337E+00
  33   33   33     Br   35  --   2.12741600E+02  3.40598711E+01 -1.09754561E+00  7.18420888E+00
  34   34   34     Br   35  --   1.83517106E+02  3.38250684E+01 -1.13342898E+00  7.16345446E+00
  35   35   35     Br   35  --   2.05639057E+02  3.45952674E+01 -1.18228730E+00  7.20132995E+00
  36   36   36     Br   35  --   1.83911521E+02  3.42551506E+01 -1.22518040E+00  7.13525466E+00
  37   37   37     Br   35  --   2.02808448E+02  3.52179237E+01 -1.19075595E+00  7.20746514E+00
  38   38   38     Br   35  --   1.79358065E+02  3.37662900E+01 -1.12691446E+00  7.13441956E+00
  39   39   39     Br   35  --   1.94932198E+02  3.48418583E+01 -1.20322404E+00  7.15027274E+00
  40   40   40     Br   35  --   1.84151803E+02  4.13895559E+01 -1.27174353E+00  7.15018531E+00
  41   41   41     Br   35  --   1.92795741E+02  3.62275481E+01 -1.23774252E+00  7.13568150E+00
  42   42   42     Br   35  --   2.10076463E+02  3.51063000E+01 -1.11522906E+00  7.18796359E+00
  43   43   43     Br   35  --   1.78131270E+02  4.16053826E+01 -1.19585094E+00  7.14824811E+00
  44   44   44     Br   35  --   2.04522170E+02  3.52836389E+01 -1.18484949E+00  7.19487787E+00
------------------------------------------------------------------------------------------------
  Sum                            8.48318789E+03  1.28518614E+03 -2.49135845E-09  4.02000000E+02
```

critic2 took 43.2 s, reading the grids included, with 16 threads (AMD EPYC).

| Element | Valence | Mean N | Hirshfeld charge (e) | Bader charge (e) |
| --- | --- | --- | --- | --- |
| K | 9 | 8.796 | +0.204 | +0.836 |
| Mn | 15 | 14.742 | +0.258 | +1.259 |
| Se | 6 | 6.276 | -0.276 | -1.197 |
| Br | 7 | 7.165 | -0.165 | -0.765 |

The nominal charges are oxidation states that were assumed with the composition, and not calculated, so they need not be this structure's. Against them the mean Bader charges are K +0.84 for +1 (84%), Mn +1.26 for +2 (63%), Se -1.20 for -2 (60%) and Br -0.76 for -1 (76%).

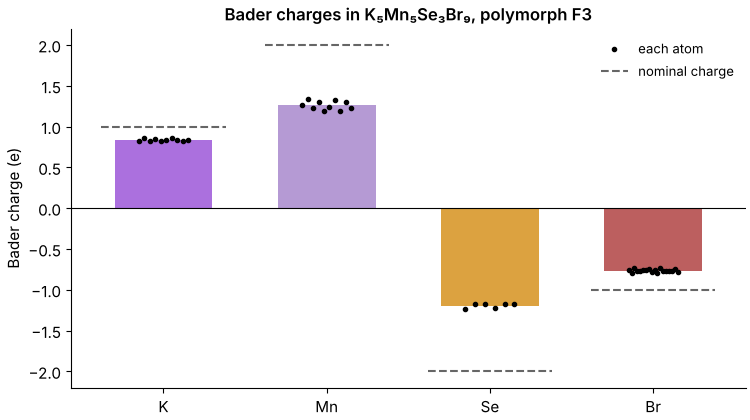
The Bader charge of each atom (dots) and each element's mean (bars), with the assumed nominal charges (dashed).

Neighbours are pairs with no third atom in the sphere that they span, and within 1.2 times either atom's nearest distance, with each distance scaled by the two covalent radii. A contact with under a fifth of the density of the densest one between the same elements is left out, as is one whose line dips twice. Along each pair's straight line the density of all electrons was interpolated, and its least value found. That lies close to the bond critical point of an unbent bond. It is low where closed shells touch, and higher where electrons are shared. Its place divides the distance into two radii.

| Pair | Distance (Å) | In the cell | Least density (e/Å³) | First radius (Å) | Second radius (Å) |
| --- | --- | --- | --- | --- | --- |
| Mn10–Se6 | 2.495 | 1 | 0.407 | 1.10 | 1.40 |
| Mn3–Se5 | 2.502 | 1 | 0.403 | 1.10 | 1.40 |
| Mn10–Se3 | 2.503 | 1 | 0.401 | 1.10 | 1.40 |
| Mn3–Se2 | 2.510 | 1 | 0.397 | 1.10 | 1.41 |
| Mn5–Se3 | 2.532 | 1 | 0.376 | 1.11 | 1.42 |
| Mn5–Se6 | 2.532 | 1 | 0.377 | 1.11 | 1.42 |
| Mn8–Se5 | 2.541 | 1 | 0.370 | 1.12 | 1.42 |
| Mn8–Se2 | 2.544 | 1 | 0.368 | 1.12 | 1.42 |
| Mn8–Se4 | 2.554 | 1 | 0.364 | 1.12 | 1.43 |
| Mn6–Se4 | 2.580 | 1 | 0.347 | 1.14 | 1.44 |
| Mn6–Se6 | 2.587 | 1 | 0.337 | 1.14 | 1.45 |
| Mn5–Se1 | 2.588 | 1 | 0.341 | 1.14 | 1.45 |
| Mn4–Se1 | 2.622 | 1 | 0.325 | 1.15 | 1.47 |
| Mn1–Se4 | 2.624 | 1 | 0.324 | 1.15 | 1.47 |
| Mn9–Se1 | 2.626 | 1 | 0.322 | 1.16 | 1.47 |
| Mn1–Se3 | 2.639 | 1 | 0.306 | 1.16 | 1.48 |
| Mn7–Se2 | 2.647 | 1 | 0.303 | 1.16 | 1.48 |
| Mn6–Se5 | 2.662 | 1 | 0.289 | 1.17 | 1.49 |
| Mn2–Se5 | 2.688 | 1 | 0.277 | 1.18 | 1.51 |
| Mn1–Se2 | 2.717 | 1 | 0.262 | 1.20 | 1.52 |
| Mn9–Se3 | 2.725 | 1 | 0.258 | 1.20 | 1.53 |
| Mn4–Se6 | 2.780 | 1 | 0.230 | 1.22 | 1.56 |
| Mn3–Br7 | 2.529 | 1 | 0.354 | 1.11 | 1.42 |
| Mn10–Br6 | 2.536 | 1 | 0.348 | 1.12 | 1.42 |
| Mn8–Br16 | 2.546 | 1 | 0.340 | 1.12 | 1.43 |
| Mn5–Br4 | 2.562 | 1 | 0.330 | 1.13 | 1.43 |
| Mn10–Br13 | 2.624 | 1 | 0.291 | 1.15 | 1.47 |
| Mn2–Br12 | 2.655 | 1 | 0.279 | 1.17 | 1.49 |
| Mn3–Br5 | 2.666 | 1 | 0.268 | 1.17 | 1.49 |
| Mn2–Br3 | 2.687 | 1 | 0.262 | 1.18 | 1.50 |
| Mn7–Br18 | 2.687 | 1 | 0.263 | 1.18 | 1.50 |
| Mn4–Br17 | 2.712 | 1 | 0.247 | 1.19 | 1.52 |
| Mn7–Br12 | 2.720 | 1 | 0.246 | 1.20 | 1.52 |
| Mn4–Br8 | 2.725 | 1 | 0.243 | 1.20 | 1.53 |
| Mn2–Br9 | 2.728 | 1 | 0.243 | 1.20 | 1.53 |
| Mn7–Br3 | 2.738 | 1 | 0.238 | 1.20 | 1.53 |
| Mn6–Br15 | 2.745 | 1 | 0.231 | 1.21 | 1.54 |
| Mn9–Br17 | 2.751 | 1 | 0.230 | 1.21 | 1.54 |
| Mn9–Br11 | 2.760 | 1 | 0.227 | 1.21 | 1.55 |
| Mn7–Br10 | 2.764 | 1 | 0.224 | 1.22 | 1.55 |
| Mn1–Br15 | 2.790 | 1 | 0.212 | 1.23 | 1.56 |
| Mn2–Br1 | 2.795 | 1 | 0.210 | 1.23 | 1.57 |
| Mn2–Br10 | 2.795 | 1 | 0.212 | 1.23 | 1.57 |
| Mn7–Br1 | 2.795 | 1 | 0.209 | 1.23 | 1.57 |
| Mn9–Br14 | 2.802 | 1 | 0.206 | 1.23 | 1.57 |
| Mn4–Br2 | 2.807 | 1 | 0.207 | 1.24 | 1.57 |
| Mn9–Br8 | 2.829 | 1 | 0.200 | 1.24 | 1.58 |
| Mn4–Br14 | 2.868 | 1 | 0.183 | 1.26 | 1.61 |
| Mn1–Br5 | 2.894 | 1 | 0.173 | 1.27 | 1.62 |
| Mn1–Br13 | 3.010 | 1 | 0.141 | 1.32 | 1.69 |
| Mn6–Br5 | 3.114 | 1 | 0.115 | 1.37 | 1.74 |
| K3–Br17 | 3.143 | 1 | 0.095 | 1.45 | 1.70 |
| K9–Br12 | 3.180 | 1 | 0.088 | 1.46 | 1.72 |
| K5–Br14 | 3.191 | 1 | 0.086 | 1.47 | 1.72 |
| K5–Br1 | 3.192 | 1 | 0.087 | 1.47 | 1.72 |
| K9–Br3 | 3.192 | 1 | 0.086 | 1.47 | 1.72 |
| K7–Br4 | 3.195 | 1 | 0.088 | 1.47 | 1.73 |
| K1–Br1 | 3.206 | 1 | 0.083 | 1.47 | 1.73 |
| K3–Br8 | 3.209 | 1 | 0.084 | 1.48 | 1.73 |
| K6–Br16 | 3.213 | 1 | 0.087 | 1.48 | 1.74 |
| K2–Br16 | 3.223 | 1 | 0.083 | 1.48 | 1.74 |
| K9–Br17 | 3.223 | 1 | 0.084 | 1.48 | 1.74 |
| K6–Br14 | 3.226 | 1 | 0.083 | 1.48 | 1.74 |
| K1–Br10 | 3.227 | 1 | 0.080 | 1.48 | 1.74 |
| K7–Br6 | 3.227 | 1 | 0.083 | 1.48 | 1.74 |
| K1–Br16 | 3.244 | 1 | 0.081 | 1.49 | 1.75 |
| K9–Br13 | 3.245 | 1 | 0.079 | 1.49 | 1.75 |
| K10–Br6 | 3.247 | 1 | 0.081 | 1.49 | 1.75 |
| K2–Br7 | 3.251 | 1 | 0.079 | 1.46 | 1.79 |
| K6–Br2 | 3.251 | 1 | 0.079 | 1.50 | 1.76 |
| K10–Br10 | 3.251 | 1 | 0.078 | 1.50 | 1.76 |
| K8–Br17 | 3.256 | 1 | 0.076 | 1.50 | 1.76 |
| K6–Br7 | 3.261 | 1 | 0.079 | 1.47 | 1.79 |
| K1–Br2 | 3.267 | 1 | 0.078 | 1.47 | 1.80 |
| K6–Br11 | 3.268 | 1 | 0.077 | 1.47 | 1.80 |
| K5–Br6 | 3.272 | 1 | 0.076 | 1.51 | 1.77 |
| K1–Br11 | 3.275 | 1 | 0.077 | 1.47 | 1.80 |
| K3–Br3 | 3.276 | 1 | 0.074 | 1.51 | 1.77 |
| K10–Br9 | 3.279 | 1 | 0.075 | 1.48 | 1.80 |
| K10–Br4 | 3.288 | 1 | 0.075 | 1.48 | 1.81 |
| K5–Br18 | 3.295 | 1 | 0.074 | 1.48 | 1.81 |
| K4–Br15 | 3.298 | 1 | 0.070 | 1.52 | 1.78 |
| K4–Br11 | 3.299 | 1 | 0.072 | 1.48 | 1.81 |
| K5–Br9 | 3.299 | 1 | 0.073 | 1.48 | 1.81 |
| K5–Br4 | 3.301 | 1 | 0.073 | 1.49 | 1.82 |
| K9–Br15 | 3.302 | 1 | 0.071 | 1.52 | 1.78 |
| K4–Br3 | 3.308 | 1 | 0.068 | 1.52 | 1.79 |
| K4–Br2 | 3.310 | 1 | 0.070 | 1.49 | 1.82 |
| K8–Br12 | 3.310 | 1 | 0.069 | 1.49 | 1.82 |
| K10–Br18 | 3.316 | 1 | 0.070 | 1.49 | 1.82 |
| K4–Br8 | 3.317 | 1 | 0.069 | 1.49 | 1.82 |
| K9–Br2 | 3.318 | 1 | 0.070 | 1.49 | 1.82 |
| K4–Br13 | 3.324 | 1 | 0.066 | 1.53 | 1.79 |
| K8–Br5 | 3.326 | 1 | 0.065 | 1.53 | 1.80 |
| K3–Br5 | 3.328 | 1 | 0.066 | 1.53 | 1.80 |
| K1–Br7 | 3.346 | 1 | 0.066 | 1.51 | 1.84 |
| K9–Br11 | 3.347 | 1 | 0.066 | 1.51 | 1.84 |
| K10–Br14 | 3.365 | 1 | 0.061 | 1.55 | 1.82 |
| K4–Br12 | 3.369 | 1 | 0.060 | 1.55 | 1.82 |
| K8–Br9 | 3.370 | 1 | 0.062 | 1.52 | 1.85 |
| K8–Br18 | 3.373 | 1 | 0.061 | 1.52 | 1.86 |
| K3–Br9 | 3.374 | 1 | 0.063 | 1.52 | 1.86 |
| K6–Br1 | 3.390 | 1 | 0.057 | 1.56 | 1.83 |
| K8–Br8 | 3.399 | 1 | 0.058 | 1.53 | 1.87 |
| K6–Br10 | 3.426 | 1 | 0.053 | 1.58 | 1.85 |
| K3–Br18 | 3.456 | 1 | 0.052 | 1.56 | 1.90 |
| K7–Br16 | 3.479 | 1 | 0.048 | 1.57 | 1.91 |
| K2–Br6 | 3.504 | 1 | 0.045 | 1.58 | 1.93 |
| K7–Br2 | 3.504 | 1 | 0.049 | 1.58 | 1.93 |
| K2–Br4 | 3.542 | 1 | 0.043 | 1.59 | 1.95 |
| K7–Br7 | 3.556 | 1 | 0.040 | 1.60 | 1.96 |
| K7–Br11 | 3.564 | 1 | 0.044 | 1.60 | 1.96 |
| K2–Br18 | 3.606 | 1 | 0.039 | 1.62 | 1.98 |
| K7–Br13 | 3.651 | 1 | 0.037 | 1.64 | 2.01 |
| K2–Br9 | 3.656 | 1 | 0.036 | 1.65 | 2.01 |
| K7–Br15 | 3.754 | 1 | 0.028 | 1.69 | 2.06 |
| K2–Br5 | 3.797 | 1 | 0.027 | 1.71 | 2.09 |
| K1–Se1 | 3.163 | 1 | 0.100 | 1.45 | 1.71 |
| K5–Se1 | 3.188 | 1 | 0.096 | 1.47 | 1.72 |
| K3–Se4 | 3.315 | 1 | 0.076 | 1.49 | 1.82 |
| K8–Se4 | 3.323 | 1 | 0.075 | 1.50 | 1.83 |
| K10–Se1 | 3.351 | 1 | 0.071 | 1.51 | 1.84 |
| K3–Se3 | 3.586 | 1 | 0.044 | 1.61 | 1.97 |
| K2–Se4 | 3.639 | 1 | 0.042 | 1.60 | 2.04 |
| K9–Se2 | 3.645 | 1 | 0.040 | 1.64 | 2.00 |
| K8–Se6 | 3.669 | 1 | 0.038 | 1.65 | 2.02 |
| K4–Se5 | 3.713 | 1 | 0.035 | 1.67 | 2.04 |
| K9–Mn7 | 3.843 | 1 | 0.031 | 1.77 | 2.08 |
| K5–Mn5 | 3.881 | 1 | 0.036 | 1.75 | 2.13 |
| K10–Mn5 | 3.897 | 1 | 0.032 | 1.75 | 2.14 |
| K3–Mn9 | 3.899 | 1 | 0.031 | 1.75 | 2.14 |
| K8–Mn6 | 3.928 | 1 | 0.030 | 1.77 | 2.16 |
| K3–Mn1 | 3.982 | 1 | 0.030 | 1.75 | 2.23 |
| K2–Mn8 | 4.017 | 1 | 0.029 | 1.77 | 2.25 |
| K4–Mn2 | 4.074 | 1 | 0.026 | 1.79 | 2.28 |
| K8–Mn4 | 4.119 | 1 | 0.026 | 1.81 | 2.31 |
| K1–K7 | 3.727 | 1 | 0.014 | 1.86 | 1.86 |
| K2–K5 | 3.729 | 1 | 0.014 | 1.86 | 1.86 |
| K7–K9 | 3.786 | 1 | 0.013 | 1.89 | 1.89 |
| K2–K3 | 3.841 | 1 | 0.012 | 1.92 | 1.92 |
| K3–K8 | 4.097 | 1 | 0.012 | 2.05 | 2.05 |
| K10–K5 | 4.101 | 1 | 0.015 | 2.05 | 2.05 |
| K4–K9 | 4.113 | 1 | 0.013 | 2.06 | 2.06 |
| K1–K6 | 4.136 | 1 | 0.014 | 2.07 | 2.07 |
| K1–K6 | 4.153 | 1 | 0.014 | 2.08 | 2.08 |
| K4–K9 | 4.167 | 1 | 0.014 | 2.08 | 2.08 |
| K10–K5 | 4.182 | 1 | 0.014 | 2.09 | 2.09 |
| K3–K8 | 4.183 | 1 | 0.015 | 2.09 | 2.09 |

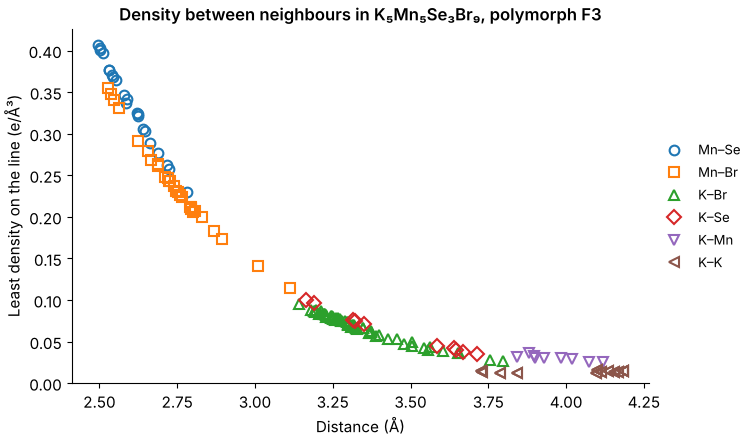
The least electron density on the straight line between each pair of neighbours, against their distance.

This is the density in e/Å³ along the densest contact of each pair of elements, against the share of the way from the first atom to the second.

| Share | Mn–Se, 2.49 Å | Mn–Br, 2.53 Å | K–Br, 3.14 Å | K–Se, 3.16 Å | K–Mn, 3.88 Å | K–K, 4.10 Å |
| --- | --- | --- | --- | --- | --- | --- |
| 0.15 | 16.2 | 15.8 | 4.08 | 4.06 | 3.02 | 2.68 |
| 0.20 | 7.61 | 7.27 | 2.54 | 2.5 | 1.33 | 1.07 |
| 0.25 | 3.12 | 2.94 | 1.27 | 1.24 | 0.497 | 0.37 |
| 0.30 | 1.32 | 1.23 | 0.575 | 0.556 | 0.18 | 0.125 |
| 0.35 | 0.663 | 0.595 | 0.259 | 0.251 | 0.0733 | 0.0472 |
| 0.40 | 0.446 | 0.389 | 0.132 | 0.132 | 0.0416 | 0.0237 |
| 0.45 | 0.407 | 0.356 | 0.0958 | 0.0997 | 0.0362 | 0.017 |
| 0.50 | 0.449 | 0.407 | 0.109 | 0.114 | 0.0406 | 0.0155 |
| 0.55 | 0.543 | 0.519 | 0.163 | 0.165 | 0.0507 | 0.0168 |
| 0.60 | 0.691 | 0.703 | 0.267 | 0.257 | 0.0661 | 0.0234 |
| 0.65 | 0.904 | 0.968 | 0.448 | 0.407 | 0.0934 | 0.047 |
| 0.70 | 1.24 | 1.34 | 0.745 | 0.645 | 0.153 | 0.125 |
| 0.75 | 2.08 | 2.06 | 1.2 | 1.02 | 0.335 | 0.371 |
| 0.80 | 5.64 | 4.86 | 2.1 | 1.96 | 1.06 | 1.07 |
| 0.85 | 22.4 | 19.9 | 6.86 | 7.27 | 4.2 | 2.69 |

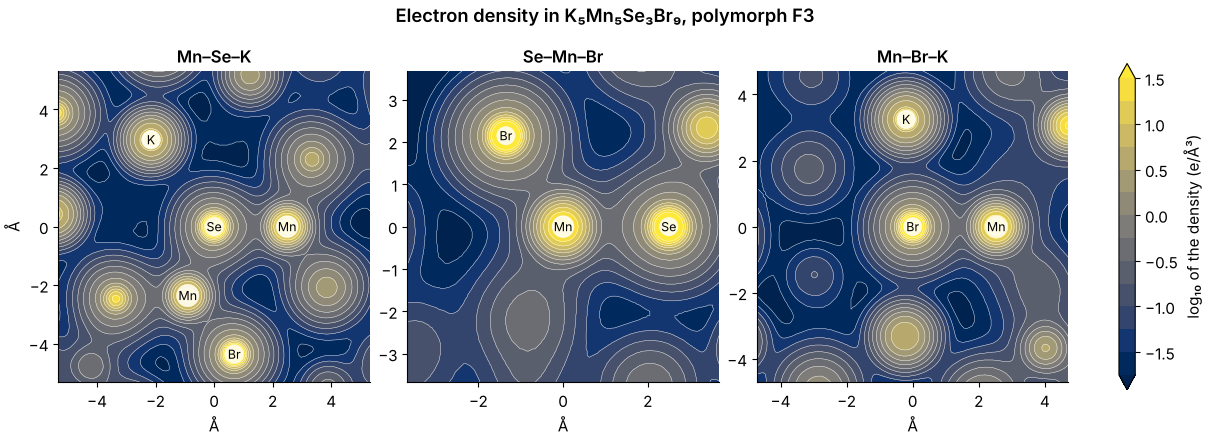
The density of all electrons in planes through Mn–Se–K, Se–Mn–Br and Mn–Br–K, with contours a quarter of a decade apart. Atoms within 0.35 Å of a plane are labelled.

The electron localisation function, ELF, is near 1 where electrons pair, 0.5 in a uniform gas, and near 0 between closed shells. It was found from the smooth valence orbitals, as the mean of the two spins', on a grid of 50×80×84 points, so it is only qualitative near a nucleus, and means nothing inside the cores. These are its values along the same lines.

| Share | Mn–Se | Mn–Br | K–Br | K–Se | K–Mn | K–K |
| --- | --- | --- | --- | --- | --- | --- |
| 0.25 | 0.58 | 0.57 | 0.86 | 0.85 | 0.75 | 0.71 |
| 0.30 | 0.32 | 0.31 | 0.75 | 0.73 | 0.38 | 0.32 |
| 0.35 | 0.15 | 0.14 | 0.40 | 0.36 | 0.06 | 0.04 |
| 0.40 | 0.17 | 0.13 | 0.08 | 0.08 | 0.02 | 0.01 |
| 0.45 | 0.38 | 0.29 | 0.04 | 0.05 | 0.02 | 0.01 |
| 0.50 | 0.62 | 0.54 | 0.11 | 0.16 | 0.05 | 0.01 |
| 0.55 | 0.78 | 0.73 | 0.46 | 0.53 | 0.08 | 0.01 |
| 0.60 | 0.86 | 0.83 | 0.74 | 0.78 | 0.10 | 0.01 |
| 0.65 | 0.88 | 0.86 | 0.84 | 0.85 | 0.09 | 0.05 |
| 0.70 | 0.87 | 0.86 | 0.87 | 0.88 | 0.10 | 0.33 |
| 0.75 | 0.83 | 0.83 | 0.88 | 0.88 | 0.13 | 0.71 |

| Pair | Mean ELF where the density is least |
| --- | --- |
| Mn–Se | 0.31 |
| Mn–Br | 0.23 |
| K–Br | 0.03 |
| K–Se | 0.03 |
| K–Mn | 0.02 |
| K–K | 0.01 |

Its maxima above 0.6 that lie over 0.45 Å from every nucleus mark bonding pairs, lone pairs, or the closed outer shell of an anion or a cation. One this close to a heavy atom can lie inside its core. In a void with almost no density the function is unreliable. Those over 0.5 Å beyond the nearest atom's covalent radius aren't listed. This is the highest beside each site.

| Nearest site | ELF | Fractional position | Distance (Å) | Next nearest | Its distance (Å) |
| --- | --- | --- | --- | --- | --- |
| Br12 | 0.91 | 0.340 0.188 0.726 | 0.87 | K8 | 2.45 |
| Br3 | 0.91 | 0.840 0.175 0.738 | 0.83 | K3 | 2.47 |
| Br8 | 0.90 | 0.000 0.175 0.905 | 0.85 | K4 | 2.47 |
| Br17 | 0.90 | 0.500 0.188 0.881 | 0.80 | K9 | 2.44 |
| Se1 | 0.90 | 0.320 0.250 0.238 | 0.92 | K1 | 2.74 |
| Br15 | 0.90 | 0.340 0.712 0.988 | 0.83 | Mn5 | 2.63 |
| Br10 | 0.90 | 0.500 0.162 0.405 | 0.83 | K10 | 2.46 |
| Se4 | 0.90 | 0.520 0.538 0.679 | 0.86 | K8 | 2.65 |
| Br7 | 0.90 | 0.180 0.738 0.393 | 0.82 | Mn3 | 2.92 |
| Br4 | 0.90 | 0.160 0.638 0.214 | 0.87 | Mn5 | 2.98 |
| Se6 | 0.90 | 0.160 0.425 0.940 | 0.87 | Mn4 | 2.11 |
| Br6 | 0.90 | 0.780 0.625 0.238 | 0.84 | Mn10 | 2.98 |
| Br18 | 0.90 | 0.560 0.362 0.524 | 0.84 | K8 | 2.86 |
| Br16 | 0.90 | 0.540 0.750 0.381 | 0.83 | Mn8 | 2.91 |
| Br9 | 0.89 | 0.240 0.362 0.500 | 0.88 | K10 | 2.56 |
| Br1 | 0.89 | 0.000 0.150 0.405 | 0.84 | K5 | 2.40 |
| Br11 | 0.89 | 0.780 0.000 0.107 | 0.85 | K6 | 2.68 |
| Br2 | 0.89 | 0.120 0.000 0.083 | 0.83 | K4 | 2.66 |
| Br13 | 0.89 | 0.900 0.800 0.917 | 0.82 | K4 | 2.57 |
| Br14 | 0.89 | 0.840 0.200 0.214 | 0.80 | K6 | 2.44 |
| Se3 | 0.89 | 0.680 0.425 0.940 | 0.87 | Mn9 | 2.11 |
| Se5 | 0.89 | 0.180 0.938 0.690 | 0.90 | Mn2 | 2.09 |
| Br5 | 0.89 | 0.000 0.562 0.655 | 0.83 | K3 | 2.81 |
| Se2 | 0.89 | 0.680 0.950 0.667 | 0.89 | Mn7 | 1.88 |
| K6 | 0.88 | 0.880 0.950 0.262 | 0.70 | Br2 | 3.00 |
| K7 | 0.88 | 0.460 0.725 0.214 | 0.69 | Br6 | 2.83 |
| K2 | 0.88 | 0.880 0.638 0.405 | 0.70 | Br16 | 2.87 |
| K10 | 0.88 | 0.460 0.412 0.357 | 0.70 | Br9 | 3.03 |
| K5 | 0.88 | 0.020 0.388 0.274 | 0.68 | Br4 | 2.89 |
| K1 | 0.88 | 0.420 0.038 0.286 | 0.66 | Br10 | 2.84 |
| K4 | 0.88 | 0.040 0.925 0.964 | 0.71 | Br15 | 3.01 |
| K3 | 0.88 | 0.760 0.412 0.762 | 0.66 | Se3 | 2.95 |
| K8 | 0.88 | 0.300 0.438 0.667 | 0.66 | Br5 | 3.01 |
| K9 | 0.88 | 0.600 0.962 0.857 | 0.68 | Br3 | 2.87 |
| Mn9 | 0.72 | 0.700 0.250 0.012 | 0.46 | Br8 | 2.38 |
| Mn7 | 0.72 | 0.700 0.100 0.619 | 0.46 | Br3 | 2.29 |
| Mn1 | 0.72 | 0.600 0.688 0.821 | 0.45 | Br15 | 2.35 |
| Mn3 | 0.72 | 0.000 0.862 0.560 | 0.46 | Se2 | 2.46 |
| Mn2 | 0.72 | 0.140 0.112 0.571 | 0.46 | Br1 | 2.36 |
| Mn8 | 0.72 | 0.500 0.850 0.560 | 0.47 | Se5 | 2.49 |
| Mn6 | 0.72 | 0.220 0.662 0.774 | 0.47 | Se4 | 2.46 |
| Mn10 | 0.72 | 0.860 0.512 0.060 | 0.46 | Se6 | 2.37 |
| Mn5 | 0.72 | 0.280 0.488 0.083 | 0.46 | Se6 | 2.34 |
| Mn4 | 0.72 | 0.200 0.262 0.060 | 0.45 | Se1 | 2.17 |

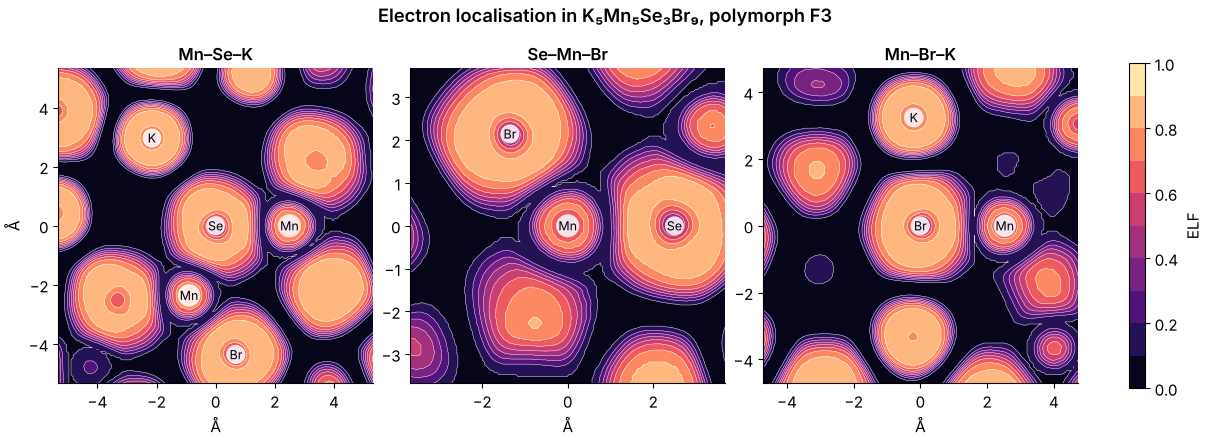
The electron localisation function of the valence electrons in planes through Mn–Se–K, Se–Mn–Br and Mn–Br–K. Atoms within 0.35 Å of a plane are labelled, and values inside their cores mean nothing. Any specks or ragged edges where the density is low are numerical noise.

VASP averages an electron's electrostatic energy in the smooth density over a small sphere round each nucleus. Between atoms of one element, a lower energy tends to bind the core electrons more tightly. It isn't a core level, which also feels exchange and correlation, and the true shape of the atom's own shells inside its sphere. So calculated core levels can split by more or less. These are VASP's values in eV, with the atoms in order of atomic number.

```
 average (electrostatic) potential at core
       1 -83.8742       2 -84.4905       3 -83.8440       4 -83.8794       5 -83.8548
       6 -83.9046       7 -84.4267       8 -83.8192       9 -83.9038      10 -83.7961
      11 -96.8429      12 -97.2112      13 -96.7959      14 -96.8552      15 -96.4652
      16 -96.9387      17 -97.1867      18 -96.5299      19 -96.8213      20 -96.7192
      21 -58.7271      22 -59.1572      23 -59.0420      24 -58.8236      25 -59.2166
      26 -59.0927      27 -68.2375      28 -67.5930      29 -67.9335      30 -67.7190
      31 -68.1365      32 -67.8880      33 -67.8735      34 -67.6507      35 -67.7206
      36 -68.1078      37 -67.5845      38 -67.9807      39 -67.9699      40 -67.8945
      41 -67.9787      42 -67.8454      43 -67.7429      44 -67.7211
```

| Site | Energy at the core (eV) | Below the element's mean (eV) | Madelung potential of the Bader charges (V) | Of the nominal charges (V) |
| --- | --- | --- | --- | --- |
| K1 | -83.874 | -0.11 | -6.15 | -7.76 |
| K2 | -84.490 | +0.51 | -6.18 | -7.71 |
| K3 | -83.844 | -0.14 | -6.82 | -9.22 |
| K4 | -83.879 | -0.10 | -6.99 | -8.68 |
| K5 | -83.855 | -0.12 | -5.98 | -7.58 |
| K6 | -83.905 | -0.07 | -6.23 | -7.43 |
| K7 | -84.427 | +0.45 | -6.31 | -7.52 |
| K8 | -83.819 | -0.16 | -7.07 | -9.38 |
| K9 | -83.904 | -0.08 | -6.65 | -8.45 |
| K10 | -83.796 | -0.18 | -6.20 | -7.74 |
| Mn1 | -96.843 | +0.01 | -10.51 | -16.42 |
| Mn2 | -97.211 | +0.37 | -11.05 | -16.12 |
| Mn3 | -96.796 | -0.04 | -10.16 | -15.97 |
| Mn4 | -96.855 | +0.02 | -11.34 | -17.12 |
| Mn5 | -96.465 | -0.37 | -10.27 | -16.87 |
| Mn6 | -96.939 | +0.10 | -10.40 | -16.51 |
| Mn7 | -97.187 | +0.35 | -11.03 | -16.14 |
| Mn8 | -96.530 | -0.31 | -10.03 | -16.50 |
| Mn9 | -96.821 | -0.02 | -11.36 | -17.19 |
| Mn10 | -96.719 | -0.12 | -10.46 | -16.40 |
| Se1 | -58.727 | -0.28 | +11.10 | +17.39 |
| Se2 | -59.157 | +0.15 | +11.33 | +19.07 |
| Se3 | -59.042 | +0.03 | +11.00 | +18.49 |
| Se4 | -58.824 | -0.19 | +10.74 | +16.95 |
| Se5 | -59.217 | +0.21 | +11.24 | +19.04 |
| Se6 | -59.093 | +0.08 | +10.87 | +18.44 |
| Br1 | -68.237 | +0.37 | +7.34 | +10.18 |
| Br2 | -67.593 | -0.27 | +6.01 | +7.59 |
| Br3 | -67.933 | +0.07 | +6.05 | +8.26 |
| Br4 | -67.719 | -0.15 | +6.18 | +8.33 |
| Br5 | -68.136 | +0.27 | +6.81 | +9.33 |
| Br6 | -67.888 | +0.02 | +6.38 | +8.74 |
| Br7 | -67.874 | +0.01 | +6.34 | +8.72 |
| Br8 | -67.651 | -0.21 | +5.55 | +7.50 |
| Br9 | -67.721 | -0.14 | +6.20 | +7.79 |
| Br10 | -68.108 | +0.24 | +7.10 | +9.81 |
| Br11 | -67.585 | -0.28 | +5.97 | +7.59 |
| Br12 | -67.981 | +0.12 | +6.04 | +8.29 |
| Br13 | -67.970 | +0.10 | +6.59 | +9.31 |
| Br14 | -67.894 | +0.03 | +6.84 | +9.33 |
| Br15 | -67.979 | +0.11 | +6.71 | +9.44 |
| Br16 | -67.845 | -0.02 | +6.39 | +8.63 |
| Br17 | -67.743 | -0.12 | +5.83 | +7.66 |
| Br18 | -67.721 | -0.14 | +6.10 | +7.65 |

The Madelung potentials are Ewald sums over point charges at the other nuclei. A higher one binds electrons more tightly, but it leaves out the atom's own charge and the shapes of its neighbours, so it need not follow small shifts. Their energy, E = ½ Σ qV, is -4.04 eV per atom with the Bader charges and -8.92 with the nominal ones.

## Thermal expansion and heat capacity of polymorph F3

The phonons here are calculated in the learned interatomic potential that was used for the structure search.

A harmonic crystal doesn't expand. A real one does because its frequencies change with strain, so that straining it can lower the phonons' free energy at the cost of some elastic energy. Two routes are taken. The first expands to first order about the static structure, which gives every direction. The second finds the least of the free energy over several volumes, which also gives the bulk modulus against temperature, but it keeps the static shape of the cell at each volume. Neither includes the change of frequency that the phonons' own amplitudes bring.

Polymorph F3 is an ensemble of orderings. The values are for ordering F3-3 (P1, 44 atoms) and ordering F3-1 (P1, 44 atoms), which stand for 87% and 12% of its weight at 300 K, each for itself and for any uncalculated orderings that are assigned to it. Its values are their averages with those weights, scaled to add up to one, at every temperature, and a spread is their weighted standard deviation. Each is a periodic ordering, so disorder within a crystal isn't included.

### Ordering F3-3

The ordering (P1, 44 atoms) was taken from DFT and relaxed again in the learned potential, since phonons need a structure at rest in the forces that are used. Its volume went from 28.570 to 28.560 Å³ per atom, a change of 0.0%, and the furthest that an atom moved within the cell was 0.052 Å. The conventional cell is then a = 8.232, b = 12.348 and c = 13.606 Å, with α = 73.0°, β = 72.5° and γ = 80.5°.

The force constants come from moving each of the 44 atoms of the primitive cell by ±0.02 Å along three axes, in a supercell of 1408 atoms whose shortest repeat is 36.7 Å. On a mesh of 10×6×6 wave vectors, which avoids Γ, the frequencies reach 7.57 THz and average 3.40 THz. The lowest is 0.15 THz, so none is imaginary.

The mesh's modes are spread as follows, per atom of the crystal. Each mode is divided among the elements by their shares of its kinetic energy.

| Frequency (THz) | All | K | Mn | Se | Br |
| --- | --- | --- | --- | --- | --- |
| 0.00 to 0.25 | 0.0010 | 0.0001 | 0.0002 | 0.0002 | 0.0005 |
| 0.25 to 0.50 | 0.0057 | 0.0007 | 0.0011 | 0.0010 | 0.0029 |
| 0.50 to 0.76 | 0.0207 | 0.0024 | 0.0039 | 0.0037 | 0.0106 |
| 0.76 to 1.01 | 0.0513 | 0.0065 | 0.0095 | 0.0080 | 0.0273 |
| 1.01 to 1.26 | 0.0840 | 0.0116 | 0.0155 | 0.0114 | 0.0454 |
| 1.26 to 1.51 | 0.1242 | 0.0196 | 0.0235 | 0.0152 | 0.0660 |
| 1.51 to 1.77 | 0.1744 | 0.0350 | 0.0288 | 0.0206 | 0.0900 |
| 1.77 to 2.02 | 0.1982 | 0.0379 | 0.0293 | 0.0201 | 0.1110 |
| 2.02 to 2.27 | 0.2208 | 0.0353 | 0.0331 | 0.0212 | 0.1312 |
| 2.27 to 2.52 | 0.2129 | 0.0294 | 0.0308 | 0.0208 | 0.1318 |
| 2.52 to 2.78 | 0.1737 | 0.0262 | 0.0263 | 0.0169 | 0.1044 |
| 2.78 to 3.03 | 0.1473 | 0.0302 | 0.0271 | 0.0136 | 0.0765 |
| 3.03 to 3.28 | 0.1556 | 0.0474 | 0.0253 | 0.0119 | 0.0709 |
| 3.28 to 3.53 | 0.1446 | 0.0617 | 0.0170 | 0.0085 | 0.0574 |
| 3.53 to 3.79 | 0.1614 | 0.0747 | 0.0200 | 0.0099 | 0.0568 |
| 3.79 to 4.04 | 0.1361 | 0.0585 | 0.0214 | 0.0090 | 0.0472 |
| 4.04 to 4.29 | 0.1740 | 0.0821 | 0.0237 | 0.0150 | 0.0532 |
| 4.29 to 4.54 | 0.1494 | 0.0570 | 0.0258 | 0.0187 | 0.0477 |
| 4.54 to 4.80 | 0.1126 | 0.0356 | 0.0281 | 0.0173 | 0.0316 |
| 4.80 to 5.05 | 0.0893 | 0.0149 | 0.0325 | 0.0165 | 0.0253 |
| 5.05 to 5.30 | 0.0563 | 0.0045 | 0.0267 | 0.0143 | 0.0108 |
| 5.30 to 5.55 | 0.0737 | 0.0038 | 0.0354 | 0.0249 | 0.0096 |
| 5.55 to 5.80 | 0.0487 | 0.0023 | 0.0239 | 0.0183 | 0.0042 |
| 5.80 to 6.06 | 0.0340 | 0.0018 | 0.0163 | 0.0138 | 0.0021 |
| 6.06 to 6.31 | 0.0265 | 0.0007 | 0.0150 | 0.0097 | 0.0011 |
| 6.31 to 6.56 | 0.0191 | 0.0003 | 0.0114 | 0.0064 | 0.0009 |
| 6.56 to 6.81 | 0.0447 | 0.0003 | 0.0294 | 0.0131 | 0.0019 |
| 6.81 to 7.07 | 0.0665 | 0.0005 | 0.0435 | 0.0182 | 0.0044 |
| 7.07 to 7.32 | 0.0367 | 0.0003 | 0.0225 | 0.0119 | 0.0021 |
| 7.32 to 7.57 | 0.0566 | 0.0004 | 0.0350 | 0.0191 | 0.0021 |

#### Heat capacity and entropy

With x = hν/kT, a mode adds k·x²eˣ/(eˣ − 1)² to the heat capacity, k[x/(eˣ − 1) − ln(1 − e⁻ˣ)] to the entropy, and hν/2 + kT ln(1 − e⁻ˣ) to the free energy. These are averaged over the mesh, and given per atom. The mean square frequency is 14.24 THz², which corresponds to a Debye temperature of (h/k)·√(5⟨ν²⟩/3) = 234 K.

| T (K) | Free energy (meV) | Energy (meV) | Entropy (k) | Cv (k) | Cv (J/(g K)) |
| --- | --- | --- | --- | --- | --- |
| 0 | 21.12 | 21.12 | 0.0000 | 0.0000 | 0.0000 |
| 30 | 20.86 | 21.76 | 0.3459 | 0.7490 | 0.0961 |
| 40 | 20.45 | 22.57 | 0.6155 | 1.1362 | 0.1457 |
| 50 | 19.80 | 23.70 | 0.9057 | 1.4666 | 0.1881 |
| 75 | 17.07 | 27.54 | 1.6198 | 2.0412 | 0.2618 |
| 100 | 12.88 | 32.32 | 2.2561 | 2.3677 | 0.3037 |
| 125 | 7.41 | 37.64 | 2.8068 | 2.5596 | 0.3283 |
| 150 | 0.83 | 43.29 | 3.2848 | 2.6785 | 0.3435 |
| 200 | −15.09 | 55.15 | 4.0757 | 2.8094 | 0.3603 |
| 250 | −34.06 | 67.41 | 4.7103 | 2.8749 | 0.3687 |
| 300 | −55.53 | 79.89 | 5.2381 | 2.9119 | 0.3735 |
| 350 | −79.09 | 92.48 | 5.6888 | 2.9347 | 0.3764 |
| 400 | −104.47 | 105.16 | 6.0817 | 2.9497 | 0.3783 |
| 450 | −131.44 | 117.90 | 6.4297 | 2.9601 | 0.3796 |
| 500 | −159.82 | 130.67 | 6.7420 | 2.9676 | 0.3806 |
| 600 | −220.33 | 156.29 | 7.2840 | 2.9774 | 0.3819 |
| 700 | −285.13 | 181.97 | 7.7435 | 2.9834 | 0.3826 |
| 800 | −353.61 | 207.70 | 8.1421 | 2.9872 | 0.3831 |
| 900 | −425.32 | 233.45 | 8.4941 | 2.9899 | 0.3835 |
| 1000 | −499.90 | 259.23 | 8.8093 | 2.9918 | 0.3837 |

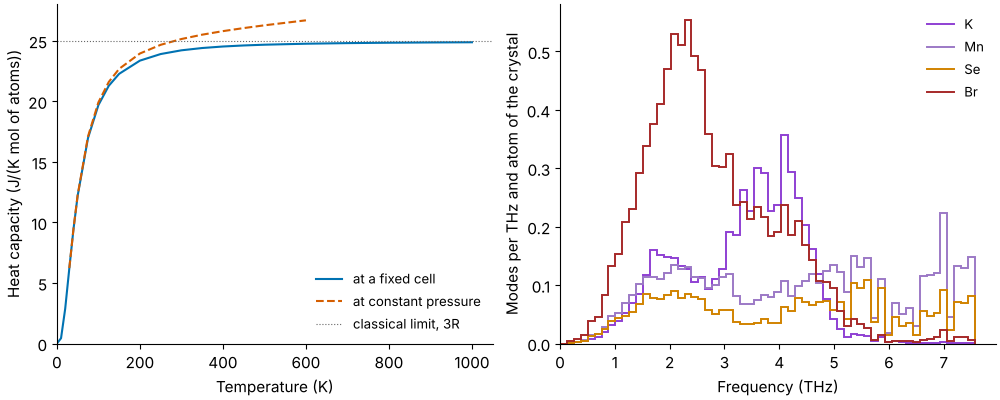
The lattice's heat capacity in ordering F3-3 (left), and the density of the phonons from which it comes, divided among the elements by their shares of each mode's kinetic energy (right). The curve at constant pressure ends before the strain from warming passes 1.7% in the mean or 3% in one direction.

#### Stiffness

The cell was strained by ±0.6% in each of the six Voigt directions, with shears as engineering strains, and its atoms were relaxed each time. x, y and z are the Cartesian axes in which the conventional cell's unit vectors are a = (1.000, 0.000, 0.000), b = (0.166, 0.986, 0.000), c = (0.300, 0.247, 0.921). Stresses are in GPa, and positive in tension.

| Strain | xx | yy | zz | yz | xz | xy | Energy (meV/atom) | Largest shift (Å) |
| --- | --- | --- | --- | --- | --- | --- | --- | --- |
| +xx | 0.251 | 0.093 | 0.096 | −0.012 | 0.003 | −0.001 | 0.138 | 0.019 |
| −xx | −0.262 | −0.096 | −0.099 | 0.012 | −0.003 | 0.000 | 0.142 | 0.017 |
| +yy | 0.091 | 0.233 | 0.092 | 0.008 | −0.002 | 0.000 | 0.129 | 0.025 |
| −yy | −0.098 | −0.247 | −0.096 | −0.007 | 0.002 | 0.000 | 0.131 | 0.023 |
| +zz | 0.094 | 0.092 | 0.210 | −0.026 | 0.000 | 0.000 | 0.116 | 0.016 |
| −zz | −0.100 | −0.096 | −0.217 | 0.025 | 0.000 | 0.000 | 0.118 | 0.015 |
| +yz | −0.012 | 0.006 | −0.026 | 0.065 | −0.003 | 0.001 | 0.038 | 0.013 |
| −yz | 0.011 | −0.008 | 0.024 | −0.066 | 0.003 | −0.001 | 0.038 | 0.012 |
| +xz | 0.002 | −0.002 | −0.002 | −0.003 | 0.080 | −0.005 | 0.042 | 0.010 |
| −xz | −0.004 | 0.001 | −0.001 | 0.002 | −0.080 | 0.005 | 0.043 | 0.010 |
| +xy | −0.001 | −0.001 | −0.001 | 0.001 | −0.005 | 0.076 | 0.041 | 0.016 |
| −xy | 0.000 | −0.001 | −0.001 | −0.001 | 0.005 | −0.076 | 0.041 | 0.016 |

Each column of the stiffness is the difference between two such stresses over 0.012. So C₁₁ = (0.251 − (−0.262))/0.012 = 42.7 GPa. Making the matrix symmetric and giving it the relaxed structure's symmetry changes no entry by more than 0.1 GPa.

| C (GPa) | xx | yy | zz | yz | xz | xy |
| --- | --- | --- | --- | --- | --- | --- |
| xx | 42.7 | 15.7 | 16.2 | −2.0 | 0.5 | −0.1 |
| yy | 15.7 | 40.0 | 15.7 | 1.2 | −0.3 | 0.0 |
| zz | 16.2 | 15.7 | 35.5 | −4.2 | −0.1 | 0.0 |
| yz | −2.0 | 1.2 | −4.2 | 10.9 | −0.5 | 0.1 |
| xz | 0.5 | −0.3 | −0.1 | −0.5 | 13.3 | −0.9 |
| xy | −0.1 | 0.0 | 0.0 | 0.1 | −0.9 | 12.7 |

Its least eigenvalue is 9.5 GPa, so it resists every strain. Its inverse is the compliance S, and one over the sum of S's upper left nine entries is the static bulk modulus under even pressure, 23.3 GPa.

#### Grüneisen parameters

The force constants were calculated again in each of the twelve strained cells. A mode with eigenvector e and angular frequency ω then has γᵢ = −⟨e|∂D/∂εᵢ|e⟩/(2ω²) = −∂ln ω/∂εᵢ, where D is the dynamical matrix, and its volume parameter is the mean of γ along x, y and z. The optical modes at Γ are these. Modes within 0.005 THz share their mean. No separate long-range electric term is added to the phonons, so the splitting of longitudinal from transverse optical modes is missing at Γ and rough near it.

| Mode | THz | Mostly | γ xx | γ yy | γ zz | γ volume |
| --- | --- | --- | --- | --- | --- | --- |
| 4 | 0.99 | Br 60% | 3.53 | 1.19 | 3.29 | 2.67 |
| 5 | 1.06 | Br 51% | 1.76 | 3.51 | 2.96 | 2.74 |
| 6 | 1.14 | Br 57% | 2.01 | 0.07 | 2.77 | 1.61 |
| 7 | 1.15 | Br 65% | 0.75 | 2.37 | 2.44 | 1.85 |
| 8 | 1.19 | Br 54% | 2.72 | 1.43 | 1.83 | 1.99 |
| 9 | 1.26 | Br 59% | 3.71 | 1.37 | 0.47 | 1.85 |
| 10 | 1.41 | Br 53% | 2.51 | 1.05 | 1.76 | 1.77 |
| 11 | 1.45 | Br 49% | 1.87 | 1.15 | 1.39 | 1.47 |
| 12 | 1.48 | Br 62% | 0.91 | 0.40 | 1.85 | 1.05 |
| 13 | 1.49 | Br 44% | 1.39 | 0.91 | 0.81 | 1.04 |
| 14 | 1.54 | Br 43% | 1.42 | 1.24 | 1.11 | 1.26 |
| 15 | 1.56 | Br 61% | 1.84 | 1.77 | 1.72 | 1.78 |
| 16 | 1.60 | Br 46% | 1.96 | 1.19 | 1.48 | 1.54 |
| 17 | 1.61 | Br 41% | 1.38 | 0.69 | 0.63 | 0.90 |
| 18 | 1.66 | Br 48% | 2.73 | 0.91 | 0.54 | 1.39 |
| 19 | 1.69 | Br 52% | 1.38 | 1.34 | 3.03 | 1.92 |
| 20 | 1.72 | Br 49% | 1.79 | 0.82 | 2.92 | 1.84 |
| 21 | 1.76 | Br 52% | 1.71 | 1.47 | 0.80 | 1.33 |
| 22 | 1.78 | Br 39% | 1.95 | 1.77 | 3.30 | 2.34 |
| 23 | 1.84 | Br 49% | 1.96 | 1.54 | 1.45 | 1.65 |
| 24 | 1.87 | Br 55% | 3.93 | 1.16 | 1.74 | 2.27 |
| 25 | 1.92 | K 48% | 1.91 | 1.04 | 4.07 | 2.34 |
| 26 | 1.95 | Br 66% | 1.34 | 1.16 | 1.37 | 1.29 |
| 27 | 1.99 | Br 66% | 1.66 | 0.97 | 1.15 | 1.26 |
| 28 | 2.01 | Br 51% | 0.90 | 0.89 | 1.48 | 1.09 |
| 29 | 2.02 | Br 75% | 1.51 | 0.94 | 2.48 | 1.65 |
| 30 | 2.05 | Br 54% | 0.84 | 0.95 | 0.91 | 0.90 |
| 31 | 2.07 | Br 54% | 0.60 | 1.01 | 1.09 | 0.90 |
| 32 | 2.08 | Br 55% | 1.85 | 1.06 | 1.41 | 1.44 |
| 33 | 2.12 | Br 66% | 1.35 | 1.91 | 1.75 | 1.67 |
| 34 | 2.14 | Br 64% | 1.63 | 1.04 | 1.59 | 1.42 |
| 35 | 2.17 | Br 60% | 1.04 | 1.12 | 1.46 | 1.21 |
| 36 | 2.19 | Br 57% | 0.74 | 0.67 | 0.79 | 0.73 |
| 37 | 2.21 | Br 59% | 2.31 | 1.03 | 1.68 | 1.67 |
| 38 | 2.23 | Br 65% | 1.26 | 0.95 | 1.40 | 1.20 |
| 39 | 2.25 | Br 65% | 1.32 | 1.32 | 1.57 | 1.40 |
| 40 | 2.28 | Br 62% | 2.32 | 1.59 | 1.55 | 1.82 |
| 41 | 2.28 | Br 57% | 1.42 | 1.61 | 1.19 | 1.41 |
| 42 | 2.29 | Br 59% | 1.74 | 1.27 | 1.26 | 1.42 |
| 43 | 2.33 | Br 69% | 1.64 | 1.31 | 1.22 | 1.39 |
| 44 | 2.37 | Br 69% | 1.22 | 1.04 | 1.27 | 1.18 |
| 45 | 2.39 | Br 61% | 1.31 | 0.53 | 1.39 | 1.08 |
| 46 | 2.41 | Br 64% | 0.99 | 2.07 | 1.13 | 1.40 |
| 47 | 2.43 | Br 59% | 0.94 | 0.80 | 1.55 | 1.10 |
| 48 | 2.47 | Br 62% | 1.24 | 1.52 | 1.04 | 1.26 |
| 49 | 2.49 | Br 57% | 1.12 | 1.55 | 1.08 | 1.25 |
| 50 | 2.54 | Br 53% | 1.12 | 1.30 | 0.93 | 1.11 |
| 51 | 2.55 | Br 59% | 1.18 | 1.01 | 1.46 | 1.22 |
| 52 | 2.60 | Br 64% | 1.21 | 0.96 | 1.09 | 1.08 |
| 53 | 2.61 | Br 57% | 1.19 | 0.96 | 0.99 | 1.05 |
| 54 | 2.67 | Br 61% | 0.80 | 1.19 | 1.21 | 1.07 |
| 55 | 2.72 | Br 57% | 0.76 | 1.29 | 0.76 | 0.94 |
| 56 | 2.74 | Br 59% | 1.65 | 1.16 | 1.35 | 1.39 |
| 57 | 2.80 | Br 65% | 1.52 | 0.72 | 1.20 | 1.15 |
| 58 | 2.84 | Br 45% | 1.15 | 0.97 | 1.46 | 1.19 |
| 59 | 2.86 | Br 54% | 2.01 | 1.12 | 1.94 | 1.69 |
| 60 | 2.93 | K 43% | 2.33 | 0.98 | 2.06 | 1.79 |
| 61 | 2.96 | Br 54% | 0.96 | 1.68 | 1.31 | 1.32 |
| 62 | 2.97 | Br 46% | 1.40 | 1.36 | 1.22 | 1.33 |
| 63 | 3.02 | Br 35% | 0.83 | 0.76 | 1.18 | 0.92 |
| 64 | 3.03 | Br 53% | 0.54 | 1.54 | 1.12 | 1.07 |
| 65 | 3.08 | K 44% | 1.69 | 1.70 | 1.96 | 1.78 |
| 66 | 3.09 | Br 47% | 1.83 | 1.39 | 1.70 | 1.64 |
| 67 | 3.14 | Br 49% | 1.48 | 1.50 | 1.46 | 1.48 |
| 68 | 3.19 | K 51% | 2.39 | 1.64 | 2.38 | 2.14 |
| 69 | 3.22 | Br 43% | 1.42 | 1.58 | 1.65 | 1.55 |
| 70 | 3.25 | Br 50% | 1.80 | 1.85 | 1.33 | 1.66 |
| 71 | 3.29 | K 51% | 2.11 | 1.87 | 2.05 | 2.01 |
| 72 | 3.36 | K 51% | 1.71 | 2.36 | 1.83 | 1.96 |
| 73 | 3.38 | Br 47% | 1.43 | 1.53 | 1.49 | 1.48 |
| 74 | 3.43 | Br 46% | 1.67 | 1.63 | 1.74 | 1.68 |
| 75 | 3.46 | Br 49% | 2.07 | 1.17 | 2.01 | 1.75 |
| 76 | 3.50 | K 54% | 2.50 | 1.55 | 2.47 | 2.17 |
| 77 | 3.55 | Br 40% | 2.04 | 2.09 | 1.57 | 1.90 |
| 78 | 3.56 | Br 51% | 2.07 | 1.93 | 1.56 | 1.86 |
| 79 | 3.60 | K 45% | 1.41 | 3.23 | 1.05 | 1.90 |
| 80 | 3.66 | K 56% | 2.43 | 2.49 | 1.71 | 2.21 |
| 81 | 3.69 | K 55% | 1.97 | 1.41 | 2.39 | 1.92 |
| 82 | 3.70 | K 59% | 2.05 | 2.74 | 1.47 | 2.08 |
| 83 | 3.76 | K 48% | 1.78 | 2.39 | 1.14 | 1.77 |
| 84 | 3.78 | K 44% | 1.82 | 2.37 | 1.44 | 1.88 |
| 85 | 3.79 | Br 40% | 1.14 | 2.03 | 1.55 | 1.58 |
| 86 | 3.81 | K 42% | 1.55 | 1.82 | 1.66 | 1.67 |
| 87 | 3.91 | Br 44% | 1.71 | 2.00 | 1.22 | 1.64 |
| 88 | 3.98 | Br 44% | 2.10 | 1.25 | 1.68 | 1.68 |
| 89 | 4.02 | Br 42% | 2.49 | 1.44 | 2.01 | 1.98 |
| 90 | 4.06 | Br 48% | 0.92 | 1.93 | 1.03 | 1.30 |
| 91 | 4.07 | K 41% | 1.69 | 2.01 | 1.50 | 1.73 |
| 92 | 4.12 | K 54% | 1.73 | 1.60 | 1.77 | 1.70 |
| 93 | 4.14 | Br 36% | 1.42 | 1.30 | 1.64 | 1.46 |
| 94 | 4.17 | K 54% | 1.28 | 1.91 | 1.59 | 1.59 |
| 95 | 4.21 | K 38% | 1.63 | 1.91 | 1.55 | 1.70 |
| 96 | 4.22 | K 42% | 1.55 | 1.59 | 1.70 | 1.61 |
| 97 | 4.28 | K 60% | 1.88 | 1.49 | 1.62 | 1.66 |
| 98 | 4.35 | K 57% | 1.68 | 1.45 | 1.72 | 1.62 |
| 99 | 4.38 | Br 37% | 1.54 | 1.12 | 1.41 | 1.36 |
| 100 | 4.42 | Br 38% | 1.34 | 1.36 | 1.57 | 1.42 |
| 101 | 4.44 | K 50% | 1.57 | 1.24 | 1.94 | 1.58 |
| 102 | 4.45 | K 43% | 1.57 | 1.16 | 1.59 | 1.44 |
| 103 | 4.54 | K 60% | 1.70 | 1.24 | 1.79 | 1.58 |
| 104 | 4.58 | K 34% | 0.88 | 1.59 | 1.36 | 1.28 |
| 105 | 4.61 | K 40% | 1.35 | 1.16 | 1.58 | 1.37 |
| 106 | 4.69 | K 34% | 1.10 | 1.18 | 1.27 | 1.18 |
| 107 | 4.78 | Mn 30% | 0.97 | 1.09 | 1.24 | 1.10 |
| 108 | 4.84 | Mn 32% | 0.93 | 1.53 | 1.08 | 1.18 |
| 109 | 4.90 | Mn 52% | 1.36 | 0.79 | 0.72 | 0.96 |
| 110 | 5.02 | Mn 29% | 0.99 | 1.15 | 1.03 | 1.06 |
| 111 | 5.06 | Mn 39% | 0.98 | 1.08 | 0.87 | 0.98 |
| 112 | 5.09 | Mn 41% | 0.38 | 1.06 | 0.92 | 0.79 |
| 113 | 5.13 | Mn 42% | 1.05 | 0.53 | 0.81 | 0.80 |
| 114 | 5.14 | Mn 45% | 0.80 | 0.64 | 0.84 | 0.76 |
| 115 | 5.36 | Mn 62% | 2.00 | 0.47 | 1.00 | 1.16 |
| 116 | 5.40 | Se 51% | 0.29 | 1.61 | 0.60 | 0.83 |
| 117 | 5.54 | Mn 59% | 1.23 | 0.55 | 0.86 | 0.88 |
| 118 | 5.58 | Mn 45% | 0.56 | 1.62 | 1.38 | 1.18 |
| 119 | 5.65 | Mn 55% | 0.98 | 0.61 | 0.74 | 0.78 |
| 120 | 5.73 | Mn 48% | 0.83 | 0.47 | 0.58 | 0.62 |
| 121 | 5.87 | Se 46% | −0.23 | 1.98 | 0.54 | 0.76 |
| 122 | 6.16 | Mn 59% | 0.22 | 1.32 | 1.24 | 0.93 |
| 123 | 6.45 | Mn 63% | 0.97 | 0.30 | 0.35 | 0.54 |
| 124 | 6.62 | Mn 62% | 0.52 | 0.66 | 0.57 | 0.58 |
| 125 | 6.81 | Mn 70% | 0.80 | 0.49 | 0.69 | 0.66 |
| 126 | 6.83 | Mn 64% | 0.54 | 0.48 | 0.54 | 0.52 |
| 127 | 6.96 | Mn 61% | 1.23 | 0.56 | 0.39 | 0.73 |
| 128 | 7.03 | Mn 60% | 1.13 | 0.82 | 0.84 | 0.93 |
| 129 | 7.20 | Mn 61% | 0.63 | 0.64 | 0.49 | 0.58 |
| 130 | 7.22 | Mn 63% | 0.88 | 0.54 | 0.53 | 0.65 |
| 131 | 7.34 | Mn 66% | 1.27 | 0.60 | 0.60 | 0.83 |
| 132 | 7.40 | Mn 68% | 1.33 | 0.75 | 0.55 | 0.88 |

Over the whole mesh, with the branches numbered by frequency at each wave vector:

| Branch | Range (THz) | Mean γ | Its standard deviation | Heat capacity at 300 K (k) | Mostly |
| --- | --- | --- | --- | --- | --- |
| 1 | 0.15 to 0.90 | 1.80 | 0.57 | 0.999 | Br 54% |
| 2 | 0.17 to 0.98 | 1.83 | 0.64 | 0.999 | Br 51% |
| 3 | 0.29 to 1.04 | 2.26 | 0.56 | 0.998 | Br 52% |
| 4 | 0.77 to 1.11 | 2.21 | 0.54 | 0.998 | Br 52% |
| 5 | 0.90 to 1.19 | 2.01 | 0.56 | 0.997 | Br 53% |
| 6 | 1.05 to 1.25 | 1.96 | 0.65 | 0.997 | Br 54% |
| 7 | 1.10 to 1.31 | 1.91 | 0.49 | 0.997 | Br 56% |
| 8 | 1.17 to 1.35 | 1.77 | 0.47 | 0.997 | Br 54% |
| 9 | 1.26 to 1.38 | 1.61 | 0.29 | 0.996 | Br 52% |
| 10 | 1.29 to 1.43 | 1.60 | 0.29 | 0.996 | Br 53% |
| 11 | 1.39 to 1.48 | 1.56 | 0.29 | 0.996 | Br 54% |
| 12 | 1.43 to 1.51 | 1.52 | 0.26 | 0.995 | Br 52% |
| 13 | 1.48 to 1.54 | 1.47 | 0.26 | 0.995 | Br 53% |
| 14 | 1.52 to 1.59 | 1.49 | 0.23 | 0.995 | Br 52% |
| 15 | 1.56 to 1.62 | 1.47 | 0.27 | 0.995 | Br 51% |
| 16 | 1.57 to 1.65 | 1.51 | 0.28 | 0.994 | Br 52% |
| 17 | 1.61 to 1.68 | 1.61 | 0.28 | 0.994 | Br 51% |
| 18 | 1.65 to 1.71 | 1.65 | 0.30 | 0.994 | Br 52% |
| 19 | 1.67 to 1.75 | 1.57 | 0.26 | 0.994 | Br 51% |
| 20 | 1.71 to 1.80 | 1.58 | 0.26 | 0.994 | Br 52% |
| 21 | 1.73 to 1.83 | 1.56 | 0.26 | 0.993 | Br 53% |
| 22 | 1.76 to 1.85 | 1.57 | 0.22 | 0.993 | Br 53% |
| 23 | 1.80 to 1.87 | 1.52 | 0.22 | 0.993 | Br 55% |
| 24 | 1.82 to 1.91 | 1.56 | 0.22 | 0.993 | Br 56% |
| 25 | 1.86 to 1.93 | 1.55 | 0.24 | 0.992 | Br 56% |
| 26 | 1.89 to 1.96 | 1.46 | 0.17 | 0.992 | Br 57% |
| 27 | 1.93 to 1.99 | 1.41 | 0.18 | 0.992 | Br 58% |
| 28 | 1.95 to 2.01 | 1.38 | 0.19 | 0.992 | Br 58% |
| 29 | 1.98 to 2.04 | 1.31 | 0.17 | 0.991 | Br 57% |
| 30 | 2.00 to 2.07 | 1.33 | 0.20 | 0.991 | Br 57% |
| 31 | 2.03 to 2.09 | 1.29 | 0.18 | 0.991 | Br 58% |
| 32 | 2.05 to 2.12 | 1.32 | 0.17 | 0.991 | Br 59% |
| 33 | 2.07 to 2.14 | 1.36 | 0.18 | 0.991 | Br 60% |
| 34 | 2.10 to 2.16 | 1.40 | 0.20 | 0.990 | Br 60% |
| 35 | 2.12 to 2.19 | 1.37 | 0.19 | 0.990 | Br 59% |
| 36 | 2.15 to 2.23 | 1.40 | 0.20 | 0.990 | Br 59% |
| 37 | 2.16 to 2.26 | 1.34 | 0.17 | 0.990 | Br 60% |
| 38 | 2.19 to 2.28 | 1.32 | 0.15 | 0.989 | Br 61% |
| 39 | 2.22 to 2.30 | 1.35 | 0.16 | 0.989 | Br 61% |
| 40 | 2.25 to 2.33 | 1.31 | 0.16 | 0.989 | Br 60% |
| 41 | 2.27 to 2.37 | 1.29 | 0.16 | 0.989 | Br 62% |
| 42 | 2.29 to 2.39 | 1.29 | 0.16 | 0.988 | Br 61% |
| 43 | 2.30 to 2.42 | 1.25 | 0.18 | 0.988 | Br 61% |
| 44 | 2.34 to 2.46 | 1.29 | 0.14 | 0.988 | Br 62% |
| 45 | 2.35 to 2.48 | 1.31 | 0.15 | 0.988 | Br 63% |
| 46 | 2.38 to 2.51 | 1.29 | 0.14 | 0.987 | Br 62% |
| 47 | 2.41 to 2.56 | 1.27 | 0.14 | 0.987 | Br 63% |
| 48 | 2.44 to 2.58 | 1.20 | 0.14 | 0.987 | Br 61% |
| 49 | 2.47 to 2.62 | 1.22 | 0.13 | 0.986 | Br 61% |
| 50 | 2.50 to 2.64 | 1.17 | 0.14 | 0.986 | Br 61% |
| 51 | 2.53 to 2.67 | 1.13 | 0.14 | 0.986 | Br 60% |
| 52 | 2.56 to 2.70 | 1.15 | 0.14 | 0.985 | Br 60% |
| 53 | 2.60 to 2.74 | 1.18 | 0.12 | 0.985 | Br 60% |
| 54 | 2.62 to 2.76 | 1.18 | 0.12 | 0.985 | Br 60% |
| 55 | 2.66 to 2.79 | 1.24 | 0.13 | 0.984 | Br 60% |
| 56 | 2.70 to 2.82 | 1.22 | 0.15 | 0.984 | Br 59% |
| 57 | 2.76 to 2.85 | 1.21 | 0.11 | 0.983 | Br 56% |
| 58 | 2.81 to 2.88 | 1.27 | 0.17 | 0.983 | Br 51% |
| 59 | 2.86 to 2.93 | 1.29 | 0.15 | 0.982 | Br 51% |
| 60 | 2.88 to 2.96 | 1.30 | 0.19 | 0.982 | Br 52% |
| 61 | 2.93 to 3.01 | 1.22 | 0.18 | 0.981 | Br 51% |
| 62 | 2.96 to 3.03 | 1.23 | 0.17 | 0.981 | Br 50% |
| 63 | 3.01 to 3.07 | 1.30 | 0.21 | 0.981 | Br 48% |
| 64 | 3.03 to 3.12 | 1.42 | 0.17 | 0.980 | Br 46% |
| 65 | 3.05 to 3.16 | 1.45 | 0.16 | 0.980 | Br 45% |
| 66 | 3.08 to 3.18 | 1.49 | 0.16 | 0.979 | Br 47% |
| 67 | 3.11 to 3.22 | 1.52 | 0.15 | 0.979 | Br 47% |
| 68 | 3.16 to 3.27 | 1.64 | 0.16 | 0.978 | Br 44% |
| 69 | 3.19 to 3.31 | 1.63 | 0.17 | 0.978 | Br 42% |
| 70 | 3.23 to 3.35 | 1.78 | 0.12 | 0.977 | K 42% |
| 71 | 3.29 to 3.37 | 1.79 | 0.13 | 0.977 | K 44% |
| 72 | 3.33 to 3.40 | 1.79 | 0.13 | 0.976 | K 44% |
| 73 | 3.36 to 3.45 | 1.69 | 0.15 | 0.976 | Br 42% |
| 74 | 3.42 to 3.51 | 1.71 | 0.14 | 0.975 | K 40% |
| 75 | 3.45 to 3.55 | 1.74 | 0.10 | 0.974 | K 44% |
| 76 | 3.49 to 3.58 | 1.83 | 0.14 | 0.974 | K 46% |
| 77 | 3.52 to 3.61 | 1.86 | 0.14 | 0.973 | K 45% |
| 78 | 3.56 to 3.65 | 1.91 | 0.15 | 0.973 | K 46% |
| 79 | 3.60 to 3.70 | 1.96 | 0.14 | 0.972 | K 48% |
| 80 | 3.63 to 3.73 | 2.03 | 0.18 | 0.972 | K 48% |
| 81 | 3.66 to 3.78 | 1.86 | 0.15 | 0.971 | K 47% |
| 82 | 3.69 to 3.82 | 1.87 | 0.14 | 0.970 | K 46% |
| 83 | 3.72 to 3.84 | 1.84 | 0.12 | 0.970 | K 46% |
| 84 | 3.76 to 3.90 | 1.79 | 0.12 | 0.969 | K 41% |
| 85 | 3.80 to 3.94 | 1.73 | 0.15 | 0.969 | K 42% |
| 86 | 3.82 to 3.98 | 1.73 | 0.11 | 0.968 | K 44% |
| 87 | 3.91 to 4.00 | 1.66 | 0.10 | 0.967 | K 43% |
| 88 | 3.94 to 4.04 | 1.65 | 0.13 | 0.967 | K 42% |
| 89 | 4.00 to 4.08 | 1.71 | 0.14 | 0.966 | K 43% |
| 90 | 4.04 to 4.11 | 1.70 | 0.12 | 0.965 | K 48% |
| 91 | 4.06 to 4.13 | 1.68 | 0.09 | 0.965 | K 50% |
| 92 | 4.10 to 4.16 | 1.57 | 0.12 | 0.964 | K 45% |
| 93 | 4.13 to 4.19 | 1.58 | 0.11 | 0.964 | K 45% |
| 94 | 4.14 to 4.23 | 1.61 | 0.09 | 0.963 | K 46% |
| 95 | 4.20 to 4.26 | 1.61 | 0.06 | 0.963 | K 49% |
| 96 | 4.22 to 4.30 | 1.60 | 0.08 | 0.962 | K 49% |
| 97 | 4.27 to 4.34 | 1.53 | 0.09 | 0.961 | K 44% |
| 98 | 4.30 to 4.38 | 1.50 | 0.10 | 0.961 | K 39% |
| 99 | 4.34 to 4.41 | 1.47 | 0.09 | 0.960 | K 38% |
| 100 | 4.37 to 4.44 | 1.47 | 0.10 | 0.960 | K 38% |
| 101 | 4.42 to 4.48 | 1.46 | 0.11 | 0.959 | K 39% |
| 102 | 4.46 to 4.52 | 1.39 | 0.09 | 0.958 | K 37% |
| 103 | 4.49 to 4.59 | 1.31 | 0.12 | 0.957 | K 34% |
| 104 | 4.52 to 4.64 | 1.31 | 0.08 | 0.956 | K 33% |
| 105 | 4.56 to 4.70 | 1.29 | 0.08 | 0.956 | K 33% |
| 106 | 4.61 to 4.75 | 1.25 | 0.10 | 0.955 | K 35% |
| 107 | 4.65 to 4.81 | 1.16 | 0.08 | 0.954 | K 29% |
| 108 | 4.70 to 4.86 | 1.13 | 0.08 | 0.952 | Mn 28% |
| 109 | 4.74 to 4.95 | 1.06 | 0.10 | 0.951 | Mn 32% |
| 110 | 4.78 to 5.02 | 1.05 | 0.12 | 0.950 | Mn 35% |
| 111 | 4.83 to 5.08 | 0.98 | 0.18 | 0.949 | Mn 39% |
| 112 | 4.92 to 5.12 | 0.93 | 0.14 | 0.948 | Mn 43% |
| 113 | 5.00 to 5.16 | 0.87 | 0.11 | 0.947 | Mn 46% |
| 114 | 5.14 to 5.27 | 0.95 | 0.11 | 0.944 | Mn 52% |
| 115 | 5.28 to 5.38 | 1.11 | 0.06 | 0.942 | Mn 53% |
| 116 | 5.36 to 5.46 | 0.80 | 0.07 | 0.940 | Mn 42% |
| 117 | 5.41 to 5.56 | 0.93 | 0.07 | 0.938 | Mn 49% |
| 118 | 5.48 to 5.60 | 0.94 | 0.12 | 0.937 | Mn 48% |
| 119 | 5.56 to 5.65 | 0.85 | 0.10 | 0.936 | Mn 49% |
| 120 | 5.72 to 5.87 | 0.73 | 0.07 | 0.931 | Mn 49% |
| 121 | 5.85 to 6.07 | 0.78 | 0.06 | 0.929 | Mn 47% |
| 122 | 6.06 to 6.34 | 0.91 | 0.05 | 0.923 | Mn 57% |
| 123 | 6.29 to 6.51 | 0.49 | 0.05 | 0.918 | Mn 59% |
| 124 | 6.62 to 6.68 | 0.64 | 0.04 | 0.911 | Mn 65% |
| 125 | 6.74 to 6.82 | 0.70 | 0.04 | 0.908 | Mn 67% |
| 126 | 6.81 to 6.88 | 0.70 | 0.13 | 0.906 | Mn 64% |
| 127 | 6.95 to 7.02 | 0.76 | 0.03 | 0.902 | Mn 68% |
| 128 | 7.00 to 7.08 | 0.78 | 0.06 | 0.901 | Mn 63% |
| 129 | 7.18 to 7.22 | 0.76 | 0.05 | 0.896 | Mn 61% |
| 130 | 7.22 to 7.36 | 0.72 | 0.09 | 0.893 | Mn 59% |
| 131 | 7.33 to 7.53 | 0.63 | 0.11 | 0.890 | Mn 63% |
| 132 | 7.40 to 7.57 | 0.63 | 0.17 | 0.888 | Mn 64% |

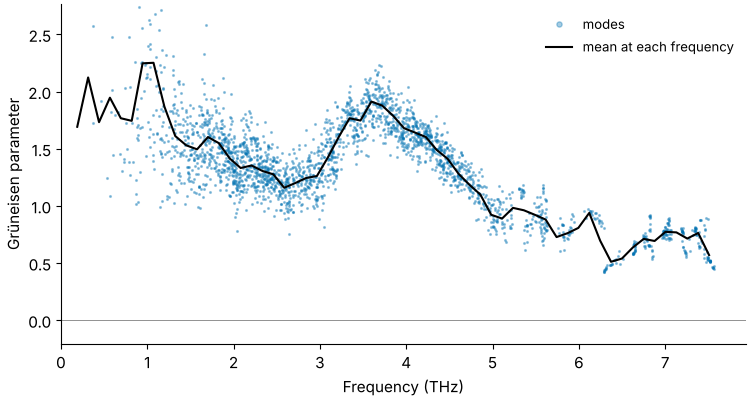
The volume Grüneisen parameters of 2,500 modes of ordering F3-3 picked at random from the mesh, of which 18 lie outside the plot. A positive one softens as the crystal swells. Modes with a negative one hold 0.0% of the heat capacity at 300 K.

#### Expansion to first order

Warming at a fixed cell builds up a thermal pressure, positive in compression, whose slope with temperature is Σ c·γᵢ/V over the modes, where c is a mode's heat capacity. Letting the cell yield turns that into α = S·Σ c·γ/V. At 300 K, Cv = 2.9119 k per atom and V = 28.560 Å³ per atom, so Cv/V = 1.4077 MPa/K.

| Direction | γ, weighted by heat capacity | Thermal pressure's slope (MPa/K) | α (10⁻⁶/K) |
| --- | --- | --- | --- |
| xx | 1.517 | 2.135 | 31.29 |
| yy | 1.297 | 1.825 | 17.61 |
| zz | 1.374 | 1.935 | 37.04 |
| yz | 0.166 | 0.233 | 39.11 |
| xz | −0.034 | −0.048 | −2.16 |
| xy | 0.078 | 0.109 | 8.24 |

The first three add up to a volume coefficient of 85.9×10⁻⁶/K, and the shears are engineering strains. The tensor's principal values are 4.9, 31.8, 49.3×10⁻⁶/K. Zero-point motion alone swells the static cell by 0.65% in volume. The heat capacity at constant pressure adds T·V·α·C·α, which is 0.1122 k per atom at 300 K.

| T (K) | γ = αBV/Cv | α along a (10⁻⁶/K) | along b | along c | α volume | Volume over the static one (%) | Cp (J/(K mol of atoms)) |
| --- | --- | --- | --- | --- | --- | --- | --- |
| 30 | 1.623 | 11.15 | 3.39 | 16.50 | 25.26 | 0.678 | 6.238 |
| 40 | 1.576 | 15.42 | 5.83 | 22.97 | 37.21 | 0.710 | 9.473 |
| 50 | 1.546 | 18.76 | 8.21 | 27.85 | 47.11 | 0.752 | 12.245 |
| 75 | 1.497 | 24.08 | 12.63 | 35.20 | 63.48 | 0.892 | 17.104 |
| 100 | 1.468 | 26.88 | 15.18 | 38.85 | 72.24 | 1.063 | 19.911 |
| 125 | 1.451 | 28.47 | 16.66 | 40.84 | 77.19 | 1.250 | 21.599 |
| 150 | 1.441 | 29.43 | 17.57 | 42.02 | 80.20 | 1.447 | 22.680 |
| 200 | 1.429 | 30.48 | 18.56 | 43.29 | 83.45 | 1.858 | 23.947 |
| 250 | 1.424 | 31.00 | 19.05 | 43.90 | 85.05 | 2.279 | 24.665 |
| 300 | 1.421 | 31.29 | 19.33 | 44.25 | 85.95 | 2.707 | 25.143 |
| 350 | 1.419 | 31.47 | 19.50 | 44.46 | 86.50 | 3.138 | 25.502 |
| 400 | 1.417 | 31.59 | 19.61 | 44.60 | 86.86 | 3.572 | 25.794 |
| 450 | 1.416 | 31.67 | 19.69 | 44.69 | 87.11 | 4.007 | 26.047 |
| 500 | 1.416 | 31.73 | 19.74 | 44.76 | 87.29 | 4.443 | 26.275 |
| 600 | 1.415 | 31.81 | 19.82 | 44.85 | 87.53 | 5.317 | 26.686 |

Under 30 K the mesh is too coarse for the few modes that count. By 700 K the strain from warming has passed 1.7% in the mean or 3% in one direction, and a theory of first order gives no value.

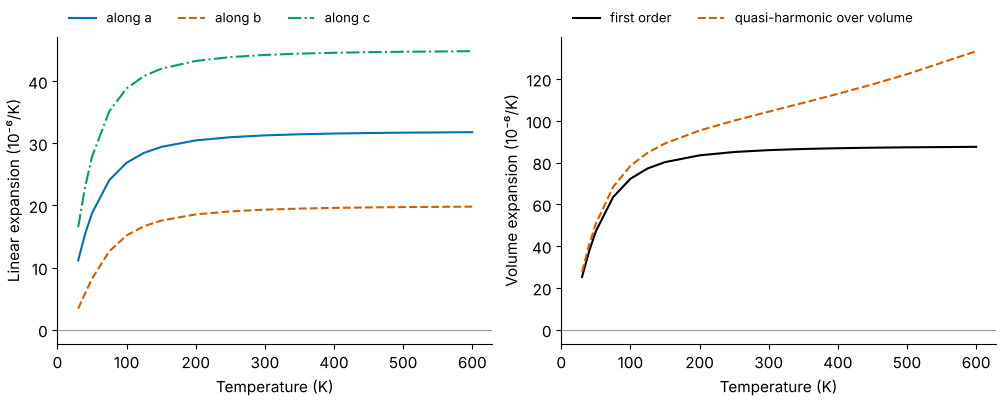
The coefficients of thermal expansion of ordering F3-3, along the conventional cell's axes to first order (left) and of its volume (right). The first-order curves end before the strain from warming passes 1.7% in the mean or 3% in one direction. The quasi-harmonic curve ends where its least free energy leaves the volumes in the fit, or at 1,000 K.

#### The quasi-harmonic approximation over volume

At each of these volumes the cell's shape and the atoms were relaxed in the static potential, and the phonons were calculated again. Energies are in meV per atom, the static one being measured from the static minimum.

| Change (%) | Volume (Å³/atom) | Static energy | Static pressure (GPa) | Lowest mode (THz) | Mean (THz) | Phonons' free energy at 0 K | 300 K | 600 K | 900 K | In the fit |
| --- | --- | --- | --- | --- | --- | --- | --- | --- | --- | --- |
| −3.5 | 27.560 | 2.75 | 0.918 | 0.16 | 3.566 | 22.12 | −51.50 | −212.42 | −413.51 | yes |
| −2.0 | 27.989 | 0.87 | 0.498 | 0.16 | 3.495 | 21.68 | −53.26 | −215.86 | −418.65 | yes |
| −1.0 | 28.274 | 0.21 | 0.240 | 0.15 | 3.449 | 21.40 | −54.40 | −218.11 | −422.01 | yes |
| 0.0 | 28.560 | 0.00 | 0.000 | 0.15 | 3.405 | 21.12 | −55.53 | −220.33 | −425.32 | yes |
| 1.0 | 28.846 | 0.20 | −0.225 | 0.14 | 3.362 | 20.85 | −56.64 | −222.51 | −428.59 | yes |
| 2.0 | 29.131 | 0.79 | −0.435 | 0.14 | 3.319 | 20.59 | −57.79 | −224.78 | −431.97 | yes |
| 3.5 | 29.560 | 2.35 | −0.724 | 0.13 | 3.258 | 20.21 | −59.49 | −228.13 | −436.99 | yes |
| 5.0 | 29.988 | 4.64 | −0.984 | 0.13 | 3.200 | 19.85 | −61.15 | −231.39 | −441.86 | yes |
| 7.0 | 30.559 | 8.70 | −1.283 | 0.12 | 3.128 | 19.40 | −63.48 | −235.99 | −448.74 | yes |
| 9.5 | 31.273 | 14.72 | −1.443 | 0.12 | 3.100 | 19.23 | −64.46 | −237.93 | −451.65 | no |

Modes that are imaginary or under 0.1 THz are left out of the sums, and take their entropy with them. So the fit uses the longest run of volumes round the static one in which a real lowest mode keeps a third of its frequency, the share that is left out changes by under 0.05%, the cell relaxed, and the results lie on smooth curves.

The static energy is fitted by a third-order Birch–Murnaghan curve, which gives the calculated pressures within 0.01 GPa, and the phonons' free energy by a parabola, which misses it at 300 K by at most 0.044 meV per atom. Their sum F is least at the equilibrium volume. There B = V·∂²F/∂V², α = (∂s/∂V)/B with s the entropy, and Cp = Cv + T·V·B·α².

| T (K) | Volume (Å³/atom) | B (GPa) | α volume (10⁻⁶/K) | The same to first order | Cp (J/(K mol of atoms)) |
| --- | --- | --- | --- | --- | --- |
| 0 | 28.7480 | 22.8 | 0.0 | 0.0 | 0.000 |
| 50 | 28.7794 | 22.5 | 50.7 | 47.1 | 12.382 |
| 75 | 28.8229 | 22.3 | 68.3 | 63.5 | 17.237 |
| 100 | 28.8761 | 22.0 | 78.4 | 72.2 | 20.034 |
| 125 | 28.9354 | 21.7 | 84.7 | 77.2 | 21.718 |
| 150 | 28.9984 | 21.4 | 89.1 | 80.2 | 22.801 |
| 200 | 29.1325 | 20.8 | 95.3 | 83.4 | 24.088 |
| 250 | 29.2750 | 20.1 | 100.1 | 85.0 | 24.847 |
| 300 | 29.4249 | 19.5 | 104.4 | 85.9 | 25.386 |
| 350 | 29.5824 | 18.8 | 108.6 | 86.5 | 25.826 |
| 400 | 29.7466 | 18.2 | 112.9 | 86.9 | 26.223 |
| 450 | 29.9182 | 17.5 | 117.4 | 87.1 | 26.605 |
| 500 | 30.0982 | 16.9 | 122.3 | 87.3 | 26.990 |
| 600 | 30.4843 | 15.5 | 133.3 | 87.5 | 27.816 |

By 700 K the least free energy has left the volumes in the fit, and no value is given.

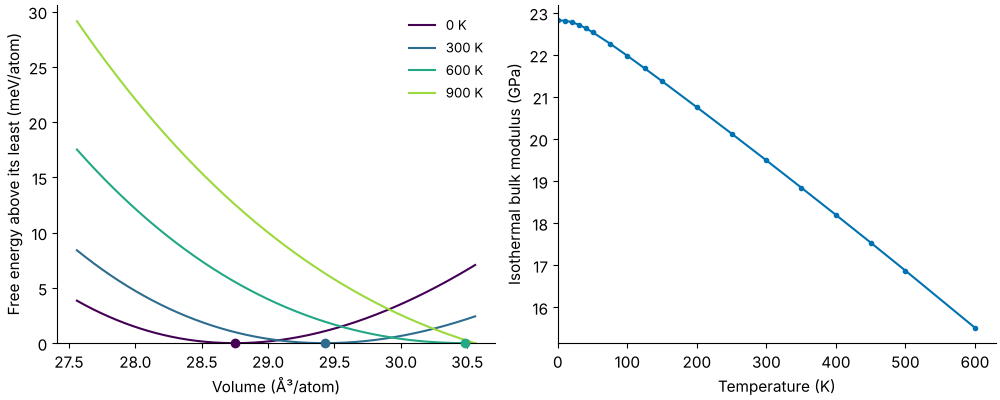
The fitted quasi-harmonic free energy of ordering F3-3 against volume, each curve measured from its own lowest value, with a dot on each minimum that lies inside the range (left). The bulk modulus is the curvature at the minimum (right).

#### Error bars

The first-order calculation was repeated with a supercell of 616 atoms, a mesh of 8×4×4 and strains of ±1.0%. Its lowest mode is 0.19 THz. At 300 K the two runs give the following.

| Run | α along a (10⁻⁶/K) | along b | along c | α volume | γ = αBV/Cv | Static B (GPa) | Cp (J/(K mol of atoms)) | Entropy (J/(K mol of atoms)) |
| --- | --- | --- | --- | --- | --- | --- | --- | --- |
| Main | 31.29 | 19.33 | 44.25 | 85.95 | 1.42 | 23.27 | 25.14 | 43.55 |
| Repeated | 31.76 | 22.14 | 40.96 | 86.88 | 1.44 | 23.29 | 25.14 | 43.55 |

The fit over volume was repeated without an outer volume.

| Fit | B (GPa) | α volume (10⁻⁶/K) |
| --- | --- | --- |
| All volumes | 19.49 | 104.36 |
| Without the smallest | 19.32 | 105.27 |
| Without the largest | 19.85 | 101.26 |

| Value | Source | Arithmetic | Change |
| --- | --- | --- | --- |
| Volume expansion, first order (10⁻⁶/K) | supercell, mesh and strain | 86.88 − 85.95 | 0.93 |
| Volume expansion, first order (10⁻⁶/K) | the two theories | 104.36 − 85.95 | 18.41 |
| Volume expansion, quasi-harmonic over volume (10⁻⁶/K) | the two theories | 85.95 − 104.36 | −18.41 |
| Volume expansion, quasi-harmonic over volume (10⁻⁶/K) | the fit's range | 101.26 − 104.36 | −3.10 |
| Grüneisen parameter, αBV/Cv | supercell, mesh and strain | 1.44 − 1.42 | 0.02 |
| Grüneisen parameter, αBV/Cv | the two theories | 18.41 × 0.0165, which is BV/Cv in 10⁶ K | 0.30 |
| Cp (J/(K mol of atoms)) | supercell, mesh and strain | 25.14 − 25.14 | 0.00 |
| Cp (J/(K mol of atoms)) | the expansion's bar | 2 × 18.43/85.95 × 0.93, which is Cp − Cv | 0.40 |
| Vibrational entropy (J/(K mol of atoms)) | supercell, mesh and strain | 43.55 − 43.55 | 0.00 |
| Static bulk modulus (GPa) | supercell, mesh and strain | 23.29 − 23.27 | 0.02 |
| Bulk modulus, quasi-harmonic over volume (GPa) | the fit's range | 19.85 − 19.49 | 0.36 |

A value's bar is the root of the sum of the squares of its changes, and at least one in the last place that is printed.

### Ordering F3-1

The ordering (P1, 44 atoms) was taken from DFT and relaxed again in the learned potential, since phonons need a structure at rest in the forces that are used. Its volume went from 28.680 to 28.647 Å³ per atom, a change of −0.1%, and the furthest that an atom moved within the cell was 0.112 Å. The conventional cell is then a = 8.259, b = 12.417 and c = 13.574 Å, with α = 72.5°, β = 72.3° and γ = 80.4°.

The force constants come from moving each of the 44 atoms of the primitive cell by ±0.02 Å along three axes, in a supercell of 1408 atoms whose shortest repeat is 36.9 Å. On a mesh of 10×6×6 wave vectors, which avoids Γ, the frequencies reach 7.49 THz and average 3.43 THz. The lowest is 0.14 THz, so none is imaginary.

The mesh's modes are spread as follows, per atom of the crystal. Each mode is divided among the elements by their shares of its kinetic energy.

| Frequency (THz) | All | K | Mn | Se | Br |
| --- | --- | --- | --- | --- | --- |
| 0.00 to 0.25 | 0.0010 | 0.0001 | 0.0002 | 0.0002 | 0.0005 |
| 0.25 to 0.50 | 0.0078 | 0.0010 | 0.0014 | 0.0013 | 0.0041 |
| 0.50 to 0.75 | 0.0342 | 0.0033 | 0.0052 | 0.0053 | 0.0205 |
| 0.75 to 1.00 | 0.0583 | 0.0054 | 0.0085 | 0.0089 | 0.0356 |
| 1.00 to 1.25 | 0.0737 | 0.0103 | 0.0120 | 0.0115 | 0.0400 |
| 1.25 to 1.50 | 0.1125 | 0.0169 | 0.0203 | 0.0181 | 0.0572 |
| 1.50 to 1.75 | 0.1668 | 0.0276 | 0.0295 | 0.0227 | 0.0870 |
| 1.75 to 2.00 | 0.1855 | 0.0372 | 0.0288 | 0.0188 | 0.1007 |
| 2.00 to 2.25 | 0.2149 | 0.0433 | 0.0328 | 0.0216 | 0.1172 |
| 2.25 to 2.50 | 0.2005 | 0.0317 | 0.0277 | 0.0203 | 0.1207 |
| 2.50 to 2.75 | 0.1747 | 0.0289 | 0.0232 | 0.0176 | 0.1051 |
| 2.75 to 3.00 | 0.1553 | 0.0261 | 0.0245 | 0.0182 | 0.0865 |
| 3.00 to 3.25 | 0.1424 | 0.0388 | 0.0208 | 0.0123 | 0.0705 |
| 3.25 to 3.50 | 0.1427 | 0.0602 | 0.0152 | 0.0058 | 0.0615 |
| 3.50 to 3.75 | 0.1394 | 0.0615 | 0.0141 | 0.0084 | 0.0554 |
| 3.75 to 4.00 | 0.1346 | 0.0576 | 0.0178 | 0.0114 | 0.0478 |
| 4.00 to 4.25 | 0.1350 | 0.0625 | 0.0197 | 0.0071 | 0.0457 |
| 4.25 to 4.50 | 0.1429 | 0.0649 | 0.0217 | 0.0121 | 0.0442 |
| 4.50 to 4.74 | 0.1634 | 0.0681 | 0.0285 | 0.0192 | 0.0476 |
| 4.74 to 4.99 | 0.0949 | 0.0200 | 0.0333 | 0.0183 | 0.0234 |
| 4.99 to 5.24 | 0.0889 | 0.0050 | 0.0497 | 0.0201 | 0.0141 |
| 5.24 to 5.49 | 0.0551 | 0.0042 | 0.0308 | 0.0109 | 0.0092 |
| 5.49 to 5.74 | 0.0720 | 0.0030 | 0.0380 | 0.0181 | 0.0129 |
| 5.74 to 5.99 | 0.0527 | 0.0020 | 0.0246 | 0.0189 | 0.0071 |
| 5.99 to 6.24 | 0.0235 | 0.0007 | 0.0114 | 0.0092 | 0.0022 |
| 6.24 to 6.49 | 0.0049 | 0.0000 | 0.0031 | 0.0013 | 0.0004 |
| 6.49 to 6.74 | 0.0753 | 0.0006 | 0.0465 | 0.0240 | 0.0042 |
| 6.74 to 6.99 | 0.0529 | 0.0004 | 0.0343 | 0.0156 | 0.0026 |
| 6.99 to 7.24 | 0.0533 | 0.0004 | 0.0333 | 0.0173 | 0.0023 |
| 7.24 to 7.49 | 0.0409 | 0.0003 | 0.0249 | 0.0146 | 0.0012 |

#### Heat capacity and entropy

With x = hν/kT, a mode adds k·x²eˣ/(eˣ − 1)² to the heat capacity, k[x/(eˣ − 1) − ln(1 − e⁻ˣ)] to the entropy, and hν/2 + kT ln(1 − e⁻ˣ) to the free energy. These are averaged over the mesh, and given per atom. The mean square frequency is 14.48 THz², which corresponds to a Debye temperature of (h/k)·√(5⟨ν²⟩/3) = 236 K.

| T (K) | Free energy (meV) | Energy (meV) | Entropy (k) | Cv (k) | Cv (J/(g K)) |
| --- | --- | --- | --- | --- | --- |
| 0 | 21.29 | 21.29 | 0.0000 | 0.0000 | 0.0000 |
| 30 | 21.02 | 21.95 | 0.3592 | 0.7458 | 0.0957 |
| 40 | 20.59 | 22.75 | 0.6266 | 1.1247 | 0.1442 |
| 50 | 19.93 | 23.87 | 0.9137 | 1.4513 | 0.1861 |
| 75 | 17.19 | 27.67 | 1.6216 | 2.0268 | 0.2599 |
| 100 | 13.00 | 32.43 | 2.2543 | 2.3573 | 0.3023 |
| 125 | 7.54 | 37.73 | 2.8030 | 2.5521 | 0.3273 |
| 150 | 0.98 | 43.37 | 3.2798 | 2.6730 | 0.3428 |
| 200 | −14.93 | 55.21 | 4.0694 | 2.8061 | 0.3599 |
| 250 | −33.87 | 67.46 | 4.7035 | 2.8727 | 0.3684 |
| 300 | −55.30 | 79.92 | 5.2309 | 2.9104 | 0.3733 |
| 350 | −78.84 | 92.52 | 5.6814 | 2.9336 | 0.3762 |
| 400 | −104.18 | 105.19 | 6.0742 | 2.9489 | 0.3782 |
| 450 | −131.12 | 117.92 | 6.4222 | 2.9594 | 0.3796 |
| 500 | −159.47 | 130.69 | 6.7344 | 2.9670 | 0.3805 |
| 600 | −219.91 | 156.31 | 7.2763 | 2.9770 | 0.3818 |
| 700 | −284.64 | 181.99 | 7.7357 | 2.9831 | 0.3826 |
| 800 | −353.06 | 207.71 | 8.1343 | 2.9870 | 0.3831 |
| 900 | −424.70 | 233.47 | 8.4863 | 2.9897 | 0.3834 |
| 1000 | −499.21 | 259.24 | 8.8014 | 2.9917 | 0.3837 |

#### Stiffness

The cell was strained by ±0.6% in each of the six Voigt directions, with shears as engineering strains, and its atoms were relaxed each time. x, y and z are the Cartesian axes in which the conventional cell's unit vectors are a = (1.000, 0.000, 0.000), b = (0.166, 0.986, −0.015), c = (0.304, 0.268, 0.914). Stresses are in GPa, and positive in tension.

| Strain | xx | yy | zz | yz | xz | xy | Energy (meV/atom) | Largest shift (Å) |
| --- | --- | --- | --- | --- | --- | --- | --- | --- |
| +xx | 0.259 | 0.072 | 0.094 | −0.019 | 0.000 | −0.001 | 0.140 | 0.026 |
| −xx | −0.268 | −0.078 | −0.098 | 0.019 | 0.000 | 0.000 | 0.146 | 0.025 |
| +yy | 0.055 | 0.156 | 0.082 | −0.044 | 0.000 | 0.001 | 0.093 | 0.100 |
| −yy | −0.081 | −0.217 | −0.099 | 0.018 | 0.001 | −0.001 | 0.117 | 0.042 |
| +zz | 0.094 | 0.095 | 0.206 | −0.029 | 0.000 | 0.000 | 0.114 | 0.014 |
| −zz | −0.099 | −0.098 | −0.212 | 0.029 | 0.000 | 0.000 | 0.116 | 0.013 |
| +yz | −0.019 | −0.025 | −0.031 | 0.035 | 0.001 | 0.001 | 0.019 | 0.035 |
| −yz | 0.018 | 0.017 | 0.029 | −0.039 | 0.000 | −0.001 | 0.023 | 0.030 |
| +xz | −0.001 | 0.000 | −0.001 | 0.000 | 0.082 | −0.005 | 0.047 | 0.009 |
| −xz | −0.001 | 0.000 | −0.001 | 0.000 | −0.082 | 0.005 | 0.047 | 0.009 |
| +xy | 0.000 | 0.000 | −0.001 | 0.001 | −0.005 | 0.072 | 0.042 | 0.019 |
| −xy | 0.000 | −0.001 | −0.001 | 0.000 | 0.005 | −0.073 | 0.042 | 0.018 |

Each column of the stiffness is the difference between two such stresses over 0.012. So C₁₁ = (0.259 − (−0.268))/0.012 = 43.9 GPa. Making the matrix symmetric and giving it the relaxed structure's symmetry changes no entry by more than 0.9 GPa.

| C (GPa) | xx | yy | zz | yz | xz | xy |
| --- | --- | --- | --- | --- | --- | --- |
| xx | 43.9 | 11.9 | 16.1 | −3.1 | 0.0 | 0.0 |
| yy | 11.9 | 31.1 | 15.6 | −4.3 | −0.1 | 0.1 |
| zz | 16.1 | 15.6 | 34.8 | −4.9 | 0.0 | 0.0 |
| yz | −3.1 | −4.3 | −4.9 | 6.1 | 0.0 | 0.1 |
| xz | 0.0 | −0.1 | 0.0 | 0.0 | 13.7 | −0.8 |
| xy | 0.0 | 0.1 | 0.0 | 0.1 | −0.8 | 12.1 |

Its least eigenvalue is 5.2 GPa, so it resists every strain. Its inverse is the compliance S, and one over the sum of S's upper left nine entries is the static bulk modulus under even pressure, 18.6 GPa.

#### Grüneisen parameters

The force constants were calculated again in each of the twelve strained cells. A mode with eigenvector e and angular frequency ω then has γᵢ = −⟨e|∂D/∂εᵢ|e⟩/(2ω²) = −∂ln ω/∂εᵢ, where D is the dynamical matrix, and its volume parameter is the mean of γ along x, y and z. The optical modes at Γ are these. Modes within 0.005 THz share their mean. No separate long-range electric term is added to the phonons, so the splitting of longitudinal from transverse optical modes is missing at Γ and rough near it.

| Mode | THz | Mostly | γ xx | γ yy | γ zz | γ volume |
| --- | --- | --- | --- | --- | --- | --- |
| 4 | 0.57 | Br 57% | 6.12 | 17.26 | 7.22 | 10.20 |
| 5 | 0.81 | Br 82% | −2.55 | −13.61 | 7.75 | −2.80 |
| 6 | 1.01 | Br 51% | −0.11 | 0.18 | 0.54 | 0.20 |
| 7 | 1.15 | Br 42% | 0.73 | 1.33 | 1.24 | 1.10 |
| 8 | 1.15 | Br 63% | −1.45 | −6.07 | 2.63 | −1.63 |
| 9 | 1.19 | Br 66% | −0.21 | −3.32 | 2.32 | −0.40 |
| 10 | 1.26 | Br 51% | 0.90 | 1.23 | 1.82 | 1.31 |
| 11 | 1.45 | Br 50% | 1.55 | 0.76 | 0.57 | 0.96 |
| 12 | 1.49 | Br 49% | 0.69 | 0.50 | 0.73 | 0.64 |
| 13 | 1.52 | Br 49% | 1.33 | 0.48 | 0.80 | 0.87 |
| 14 | 1.54 | Br 52% | 1.23 | 0.83 | 1.31 | 1.12 |
| 15 | 1.54 | Br 49% | 1.23 | 0.83 | 1.31 | 1.12 |
| 16 | 1.55 | Br 47% | 1.13 | 0.46 | 0.99 | 0.86 |
| 17 | 1.58 | Br 45% | 0.85 | −1.85 | 0.28 | −0.24 |
| 18 | 1.64 | Br 59% | 0.91 | 0.41 | 1.24 | 0.85 |
| 19 | 1.67 | Br 48% | 1.38 | 0.33 | 0.43 | 0.71 |
| 20 | 1.72 | Br 59% | 0.84 | 0.28 | 1.54 | 0.89 |
| 21 | 1.73 | Br 61% | 0.50 | −0.16 | 1.19 | 0.51 |
| 22 | 1.78 | Br 47% | 0.80 | −0.53 | 1.31 | 0.53 |
| 23 | 1.87 | Br 68% | 1.45 | 0.84 | 1.19 | 1.16 |
| 24 | 1.91 | Br 61% | 1.25 | 1.00 | 1.14 | 1.13 |
| 25 | 1.95 | K 41% | 1.20 | −0.47 | 3.06 | 1.26 |
| 26 | 1.96 | Br 38% | 0.54 | −0.25 | 1.55 | 0.61 |
| 27 | 1.99 | Br 50% | 1.29 | 0.14 | 1.31 | 0.91 |
| 28 | 2.03 | K 48% | 1.21 | −1.19 | 3.35 | 1.12 |
| 29 | 2.04 | Br 50% | 0.89 | 1.04 | 1.30 | 1.08 |
| 30 | 2.10 | Br 70% | 1.29 | −0.17 | 1.57 | 0.90 |
| 31 | 2.10 | Br 66% | 1.09 | 0.18 | 1.49 | 0.92 |
| 32 | 2.11 | Br 67% | 2.42 | 0.60 | 1.67 | 1.56 |
| 33 | 2.15 | Br 52% | 0.77 | 0.22 | 1.03 | 0.68 |
| 34 | 2.16 | Br 56% | 0.86 | 0.00 | 0.90 | 0.59 |
| 35 | 2.18 | Br 71% | 0.72 | −0.55 | 2.07 | 0.75 |
| 36 | 2.20 | Br 54% | 0.73 | 0.18 | 1.23 | 0.71 |
| 37 | 2.20 | Br 39% | 0.73 | 0.18 | 1.23 | 0.71 |
| 38 | 2.23 | Br 71% | 0.97 | 0.07 | 1.89 | 0.98 |
| 39 | 2.25 | Br 46% | 0.85 | 0.70 | 1.12 | 0.89 |
| 40 | 2.28 | Br 56% | 1.76 | 0.83 | 1.63 | 1.41 |
| 41 | 2.32 | Br 58% | 1.77 | 1.12 | 1.17 | 1.35 |
| 42 | 2.34 | Br 61% | 1.91 | 1.05 | 1.63 | 1.53 |
| 43 | 2.34 | Br 69% | 1.91 | 1.05 | 1.63 | 1.53 |
| 44 | 2.37 | Br 58% | 1.01 | 0.04 | 1.15 | 0.73 |
| 45 | 2.41 | Br 65% | 0.76 | 0.11 | 1.18 | 0.69 |
| 46 | 2.42 | Br 60% | 0.75 | 0.08 | 0.78 | 0.53 |
| 47 | 2.45 | Br 61% | 0.99 | −0.01 | 1.68 | 0.89 |
| 48 | 2.50 | Br 60% | 0.78 | 0.18 | 1.37 | 0.78 |
| 49 | 2.51 | Br 59% | 0.82 | 1.03 | 1.02 | 0.96 |
| 50 | 2.60 | Br 49% | 0.87 | 0.26 | 1.06 | 0.73 |
| 51 | 2.60 | Br 48% | 0.87 | 0.26 | 1.06 | 0.73 |
| 52 | 2.65 | Br 68% | 1.33 | 0.29 | 1.23 | 0.95 |
| 53 | 2.67 | Br 64% | 0.83 | 0.45 | 0.70 | 0.66 |
| 54 | 2.72 | Br 57% | 0.79 | 0.01 | 0.72 | 0.51 |
| 55 | 2.76 | Br 45% | 1.51 | 0.64 | 1.18 | 1.11 |
| 56 | 2.77 | Br 52% | 0.68 | 0.04 | 1.11 | 0.61 |
| 57 | 2.83 | Br 54% | 2.00 | 0.62 | 2.21 | 1.61 |
| 58 | 2.85 | Br 54% | 1.35 | −0.12 | 1.81 | 1.01 |
| 59 | 2.88 | Mn 38% | 1.00 | 0.05 | 0.91 | 0.65 |
| 60 | 2.90 | Br 63% | 0.95 | 0.62 | 0.85 | 0.81 |
| 61 | 2.94 | Br 74% | 1.07 | 0.43 | 1.05 | 0.85 |
| 62 | 3.01 | Br 46% | 1.45 | 0.20 | 1.73 | 1.13 |
| 63 | 3.05 | Br 49% | 0.76 | 0.63 | 1.28 | 0.89 |
| 64 | 3.07 | K 45% | 1.19 | 0.46 | 1.88 | 1.18 |
| 65 | 3.12 | Br 45% | 0.99 | −0.02 | 2.02 | 1.00 |
| 66 | 3.14 | Br 46% | 0.94 | 1.19 | 1.25 | 1.13 |
| 67 | 3.15 | Br 52% | 1.74 | 0.91 | 1.53 | 1.39 |
| 68 | 3.18 | K 42% | 0.84 | 0.20 | 1.84 | 0.96 |
| 69 | 3.29 | K 52% | 1.99 | 0.56 | 2.13 | 1.56 |
| 70 | 3.32 | Br 56% | 1.55 | 1.10 | 1.52 | 1.39 |
| 71 | 3.34 | Br 54% | 1.73 | 2.05 | 1.69 | 1.82 |
| 72 | 3.37 | K 50% | 2.02 | −0.47 | 1.94 | 1.16 |
| 73 | 3.38 | Br 45% | 1.45 | 0.06 | 1.51 | 1.01 |
| 74 | 3.45 | Br 55% | 1.50 | 0.06 | 1.37 | 0.98 |
| 75 | 3.50 | Br 52% | 1.67 | 0.56 | 1.64 | 1.29 |
| 76 | 3.53 | Br 51% | 1.83 | 0.92 | 1.07 | 1.27 |
| 77 | 3.58 | Br 45% | 1.83 | 0.83 | 1.36 | 1.34 |
| 78 | 3.62 | Br 46% | 1.68 | 0.58 | 1.62 | 1.29 |
| 79 | 3.67 | K 52% | 1.42 | 1.54 | 1.21 | 1.39 |
| 80 | 3.73 | K 44% | 1.53 | 1.26 | 1.65 | 1.48 |
| 81 | 3.77 | K 53% | 2.22 | 0.46 | 2.15 | 1.61 |
| 82 | 3.79 | Br 45% | 1.67 | 0.50 | 1.53 | 1.23 |
| 83 | 3.79 | K 54% | 2.31 | 0.60 | 2.35 | 1.75 |
| 84 | 3.82 | Br 34% | 1.20 | 1.01 | 1.23 | 1.15 |
| 85 | 3.89 | K 46% | 2.32 | 0.72 | 1.81 | 1.62 |
| 86 | 3.92 | K 52% | 2.01 | 1.22 | 1.68 | 1.64 |
| 87 | 3.97 | Br 47% | 0.89 | 1.37 | 1.15 | 1.14 |
| 88 | 4.01 | Br 51% | 2.01 | 0.37 | 1.85 | 1.41 |
| 89 | 4.05 | Br 39% | 2.48 | 0.85 | 1.83 | 1.72 |
| 90 | 4.06 | K 47% | 1.71 | 2.62 | 0.91 | 1.75 |
| 91 | 4.14 | Br 37% | 1.12 | 0.76 | 1.51 | 1.13 |
| 92 | 4.24 | K 65% | 1.76 | 1.72 | 1.96 | 1.81 |
| 93 | 4.27 | K 62% | 1.71 | 1.90 | 1.90 | 1.84 |
| 94 | 4.29 | Br 36% | 0.82 | 0.71 | 1.15 | 0.89 |
| 95 | 4.33 | K 60% | 1.63 | 0.44 | 1.87 | 1.31 |
| 96 | 4.40 | K 40% | 1.25 | 0.79 | 1.50 | 1.18 |
| 97 | 4.44 | K 47% | 1.51 | 0.70 | 1.75 | 1.32 |
| 98 | 4.48 | K 58% | 1.32 | 0.29 | 1.75 | 1.12 |
| 99 | 4.53 | K 57% | 1.48 | 1.77 | 2.00 | 1.75 |
| 100 | 4.60 | K 66% | 1.67 | 0.85 | 2.23 | 1.59 |
| 101 | 4.60 | K 66% | 1.66 | 0.66 | 2.19 | 1.50 |
| 102 | 4.66 | K 65% | 1.89 | 2.04 | 2.01 | 1.98 |
| 103 | 4.68 | Mn 31% | 0.90 | −0.07 | 1.19 | 0.68 |
| 104 | 4.74 | Se 34% | 0.61 | 0.76 | 1.25 | 0.87 |
| 105 | 4.83 | Mn 37% | 0.11 | 0.41 | 1.30 | 0.61 |
| 106 | 4.87 | K 38% | 0.74 | 0.74 | 1.44 | 0.98 |
| 107 | 4.90 | Mn 68% | 2.07 | 0.06 | 0.65 | 0.92 |
| 108 | 4.93 | Br 43% | 0.58 | 1.01 | 1.13 | 0.91 |
| 109 | 4.95 | Mn 34% | 0.67 | 0.79 | 1.25 | 0.90 |
| 110 | 5.08 | Mn 50% | 0.50 | 0.92 | 0.68 | 0.70 |
| 111 | 5.17 | Mn 60% | 1.30 | −0.45 | 0.57 | 0.48 |
| 112 | 5.20 | Mn 47% | −0.20 | 1.31 | 0.82 | 0.64 |
| 113 | 5.22 | Mn 67% | 1.92 | −0.26 | 0.81 | 0.82 |
| 114 | 5.28 | Mn 69% | 1.80 | −0.19 | 0.67 | 0.76 |
| 115 | 5.51 | Mn 64% | 1.38 | −0.63 | 0.58 | 0.45 |
| 116 | 5.57 | Mn 48% | 0.13 | −0.56 | 0.57 | 0.05 |
| 117 | 5.63 | Mn 56% | 0.00 | 1.70 | 0.47 | 0.72 |
| 118 | 5.64 | Mn 55% | 0.63 | −0.49 | 0.26 | 0.13 |
| 119 | 5.68 | Mn 61% | 0.39 | −0.97 | 0.58 | 0.00 |
| 120 | 5.75 | Se 65% | 0.56 | 0.51 | 0.24 | 0.44 |
| 121 | 5.93 | Mn 50% | −0.02 | 0.25 | 0.58 | 0.27 |
| 122 | 6.06 | Mn 51% | 0.30 | 0.65 | 0.45 | 0.47 |
| 123 | 6.56 | Mn 59% | 1.04 | 1.00 | 0.50 | 0.85 |
| 124 | 6.60 | Mn 57% | 1.05 | 1.07 | 0.54 | 0.89 |
| 125 | 6.64 | Mn 58% | 0.83 | 0.98 | 0.63 | 0.81 |
| 126 | 6.77 | Mn 69% | 0.84 | 0.73 | 0.53 | 0.70 |
| 127 | 6.77 | Mn 61% | 0.84 | 0.73 | 0.53 | 0.70 |
| 128 | 6.99 | Mn 72% | 1.33 | 1.59 | 0.69 | 1.20 |
| 129 | 7.04 | Mn 59% | 1.45 | 1.56 | 0.74 | 1.25 |
| 130 | 7.05 | Mn 63% | 1.34 | 1.39 | 0.70 | 1.14 |
| 131 | 7.20 | Mn 61% | 1.17 | 1.49 | 0.77 | 1.14 |
| 132 | 7.24 | Mn 66% | 1.30 | 1.35 | 0.72 | 1.12 |

Over the whole mesh, with the branches numbered by frequency at each wave vector:

| Branch | Range (THz) | Mean γ | Its standard deviation | Heat capacity at 300 K (k) | Mostly |
| --- | --- | --- | --- | --- | --- |
| 1 | 0.14 to 0.74 | 0.95 | 2.62 | 0.999 | Br 63% |
| 2 | 0.17 to 0.84 | 1.12 | 1.31 | 0.999 | Br 58% |
| 3 | 0.27 to 0.99 | 0.60 | 2.12 | 0.999 | Br 58% |
| 4 | 0.60 to 1.06 | 0.42 | 1.87 | 0.998 | Br 61% |
| 5 | 0.80 to 1.16 | 0.53 | 1.26 | 0.998 | Br 56% |
| 6 | 0.89 to 1.22 | 1.00 | 0.92 | 0.997 | Br 52% |
| 7 | 0.98 to 1.25 | 0.81 | 0.84 | 0.997 | Br 54% |
| 8 | 1.09 to 1.32 | 0.18 | 0.75 | 0.997 | Br 55% |
| 9 | 1.18 to 1.37 | 0.27 | 0.84 | 0.996 | Br 54% |
| 10 | 1.25 to 1.43 | 0.61 | 0.50 | 0.996 | Br 52% |
| 11 | 1.32 to 1.47 | 0.71 | 0.45 | 0.996 | Br 50% |
| 12 | 1.36 to 1.50 | 0.69 | 0.40 | 0.996 | Br 50% |
| 13 | 1.45 to 1.53 | 0.64 | 0.33 | 0.995 | Br 49% |
| 14 | 1.49 to 1.57 | 0.72 | 0.31 | 0.995 | Br 49% |
| 15 | 1.53 to 1.60 | 0.72 | 0.40 | 0.995 | Br 51% |
| 16 | 1.56 to 1.64 | 0.67 | 0.44 | 0.995 | Br 51% |
| 17 | 1.58 to 1.67 | 0.67 | 0.37 | 0.994 | Br 53% |
| 18 | 1.63 to 1.70 | 0.83 | 0.35 | 0.994 | Br 54% |
| 19 | 1.64 to 1.76 | 0.82 | 0.33 | 0.994 | Br 54% |
| 20 | 1.68 to 1.78 | 0.77 | 0.32 | 0.994 | Br 55% |
| 21 | 1.71 to 1.81 | 0.85 | 0.24 | 0.993 | Br 56% |
| 22 | 1.74 to 1.84 | 0.87 | 0.20 | 0.993 | Br 54% |
| 23 | 1.78 to 1.88 | 0.93 | 0.19 | 0.993 | Br 56% |
| 24 | 1.82 to 1.91 | 0.94 | 0.22 | 0.993 | Br 54% |
| 25 | 1.86 to 1.95 | 0.94 | 0.22 | 0.992 | Br 54% |
| 26 | 1.89 to 1.97 | 0.94 | 0.22 | 0.992 | Br 53% |
| 27 | 1.92 to 1.99 | 0.93 | 0.23 | 0.992 | Br 53% |
| 28 | 1.94 to 2.03 | 0.93 | 0.19 | 0.992 | Br 55% |
| 29 | 1.96 to 2.05 | 0.96 | 0.18 | 0.991 | Br 54% |
| 30 | 2.00 to 2.08 | 0.98 | 0.20 | 0.991 | Br 53% |
| 31 | 2.02 to 2.10 | 1.02 | 0.18 | 0.991 | Br 55% |
| 32 | 2.06 to 2.13 | 1.00 | 0.20 | 0.991 | Br 54% |
| 33 | 2.08 to 2.16 | 0.95 | 0.19 | 0.991 | Br 55% |
| 34 | 2.11 to 2.17 | 0.96 | 0.18 | 0.990 | Br 55% |
| 35 | 2.13 to 2.20 | 0.98 | 0.19 | 0.990 | Br 55% |
| 36 | 2.15 to 2.23 | 1.03 | 0.16 | 0.990 | Br 56% |
| 37 | 2.18 to 2.25 | 1.01 | 0.18 | 0.990 | Br 56% |
| 38 | 2.19 to 2.29 | 1.02 | 0.17 | 0.989 | Br 56% |
| 39 | 2.22 to 2.31 | 1.01 | 0.17 | 0.989 | Br 57% |
| 40 | 2.25 to 2.36 | 1.03 | 0.19 | 0.989 | Br 57% |
| 41 | 2.28 to 2.38 | 0.99 | 0.18 | 0.988 | Br 59% |
| 42 | 2.30 to 2.41 | 1.02 | 0.21 | 0.988 | Br 59% |
| 43 | 2.32 to 2.44 | 1.03 | 0.21 | 0.988 | Br 60% |
| 44 | 2.33 to 2.46 | 1.06 | 0.19 | 0.988 | Br 62% |
| 45 | 2.37 to 2.50 | 1.05 | 0.18 | 0.987 | Br 63% |
| 46 | 2.40 to 2.55 | 1.02 | 0.16 | 0.987 | Br 64% |
| 47 | 2.42 to 2.59 | 1.00 | 0.16 | 0.987 | Br 61% |
| 48 | 2.45 to 2.62 | 0.98 | 0.16 | 0.986 | Br 60% |
| 49 | 2.50 to 2.66 | 0.93 | 0.17 | 0.986 | Br 60% |
| 50 | 2.54 to 2.69 | 0.91 | 0.16 | 0.986 | Br 61% |
| 51 | 2.57 to 2.71 | 0.90 | 0.14 | 0.985 | Br 59% |
| 52 | 2.60 to 2.73 | 0.87 | 0.19 | 0.985 | Br 60% |
| 53 | 2.63 to 2.76 | 0.83 | 0.16 | 0.985 | Br 62% |
| 54 | 2.64 to 2.79 | 0.76 | 0.16 | 0.984 | Br 59% |
| 55 | 2.68 to 2.81 | 0.78 | 0.16 | 0.984 | Br 59% |
| 56 | 2.77 to 2.87 | 0.80 | 0.16 | 0.983 | Br 54% |
| 57 | 2.80 to 2.89 | 0.87 | 0.17 | 0.983 | Br 55% |
| 58 | 2.84 to 2.92 | 0.90 | 0.19 | 0.983 | Br 56% |
| 59 | 2.87 to 2.95 | 0.89 | 0.17 | 0.982 | Br 57% |
| 60 | 2.89 to 2.98 | 0.89 | 0.15 | 0.982 | Br 55% |
| 61 | 2.93 to 3.03 | 0.90 | 0.14 | 0.981 | Br 53% |
| 62 | 2.98 to 3.06 | 0.95 | 0.12 | 0.981 | Br 52% |
| 63 | 3.01 to 3.10 | 0.99 | 0.13 | 0.980 | Br 51% |
| 64 | 3.04 to 3.14 | 0.99 | 0.14 | 0.980 | Br 49% |
| 65 | 3.07 to 3.18 | 1.03 | 0.15 | 0.979 | Br 50% |
| 66 | 3.10 to 3.24 | 1.03 | 0.13 | 0.979 | Br 51% |
| 67 | 3.14 to 3.28 | 1.06 | 0.14 | 0.978 | Br 48% |
| 68 | 3.18 to 3.31 | 1.10 | 0.14 | 0.978 | Br 44% |
| 69 | 3.23 to 3.36 | 1.23 | 0.15 | 0.977 | K 43% |
| 70 | 3.27 to 3.40 | 1.24 | 0.16 | 0.977 | K 45% |
| 71 | 3.31 to 3.44 | 1.25 | 0.12 | 0.976 | K 46% |
| 72 | 3.36 to 3.47 | 1.18 | 0.16 | 0.975 | K 43% |
| 73 | 3.39 to 3.51 | 1.21 | 0.15 | 0.975 | Br 45% |
| 74 | 3.43 to 3.55 | 1.19 | 0.14 | 0.974 | Br 44% |
| 75 | 3.49 to 3.59 | 1.30 | 0.14 | 0.974 | Br 43% |
| 76 | 3.53 to 3.63 | 1.33 | 0.15 | 0.973 | K 46% |
| 77 | 3.55 to 3.64 | 1.35 | 0.11 | 0.973 | K 47% |
| 78 | 3.59 to 3.68 | 1.23 | 0.17 | 0.972 | K 43% |
| 79 | 3.63 to 3.75 | 1.27 | 0.22 | 0.971 | K 45% |
| 80 | 3.70 to 3.81 | 1.27 | 0.21 | 0.971 | K 39% |
| 81 | 3.74 to 3.87 | 1.17 | 0.18 | 0.970 | K 37% |
| 82 | 3.78 to 3.92 | 1.26 | 0.14 | 0.969 | K 47% |
| 83 | 3.80 to 3.97 | 1.30 | 0.18 | 0.969 | K 46% |
| 84 | 3.83 to 4.02 | 1.48 | 0.14 | 0.968 | K 43% |
| 85 | 3.87 to 4.05 | 1.45 | 0.10 | 0.967 | K 42% |
| 86 | 3.91 to 4.08 | 1.51 | 0.15 | 0.967 | K 45% |
| 87 | 3.94 to 4.12 | 1.45 | 0.11 | 0.966 | K 45% |
| 88 | 3.97 to 4.14 | 1.51 | 0.11 | 0.965 | K 41% |
| 89 | 3.99 to 4.17 | 1.50 | 0.14 | 0.965 | K 41% |
| 90 | 4.05 to 4.20 | 1.42 | 0.14 | 0.964 | K 46% |
| 91 | 4.15 to 4.25 | 1.44 | 0.15 | 0.963 | K 50% |
| 92 | 4.22 to 4.27 | 1.61 | 0.13 | 0.962 | K 57% |
| 93 | 4.25 to 4.31 | 1.55 | 0.18 | 0.962 | K 56% |
| 94 | 4.29 to 4.37 | 1.34 | 0.11 | 0.961 | K 49% |
| 95 | 4.33 to 4.44 | 1.26 | 0.12 | 0.960 | K 44% |
| 96 | 4.36 to 4.48 | 1.25 | 0.09 | 0.959 | K 41% |
| 97 | 4.39 to 4.49 | 1.28 | 0.12 | 0.959 | K 41% |
| 98 | 4.43 to 4.56 | 1.36 | 0.18 | 0.958 | K 44% |
| 99 | 4.45 to 4.59 | 1.40 | 0.16 | 0.957 | K 45% |
| 100 | 4.50 to 4.61 | 1.45 | 0.15 | 0.957 | K 47% |
| 101 | 4.52 to 4.64 | 1.48 | 0.15 | 0.956 | K 48% |
| 102 | 4.55 to 4.70 | 1.48 | 0.20 | 0.956 | K 46% |
| 103 | 4.59 to 4.73 | 1.26 | 0.22 | 0.955 | K 35% |
| 104 | 4.61 to 4.75 | 1.16 | 0.19 | 0.955 | K 31% |
| 105 | 4.63 to 4.84 | 1.17 | 0.18 | 0.954 | K 34% |
| 106 | 4.66 to 4.86 | 0.96 | 0.27 | 0.953 | Mn 30% |
| 107 | 4.73 to 4.92 | 0.89 | 0.14 | 0.952 | Mn 32% |
| 108 | 4.76 to 4.95 | 0.90 | 0.16 | 0.951 | Mn 35% |
| 109 | 4.81 to 5.06 | 0.85 | 0.11 | 0.950 | Mn 46% |
| 110 | 4.86 to 5.15 | 0.83 | 0.29 | 0.948 | Mn 52% |
| 111 | 5.00 to 5.18 | 0.66 | 0.39 | 0.947 | Mn 56% |
| 112 | 5.05 to 5.24 | 0.77 | 0.27 | 0.945 | Mn 56% |
| 113 | 5.14 to 5.30 | 0.59 | 0.27 | 0.944 | Mn 57% |
| 114 | 5.20 to 5.39 | 0.63 | 0.24 | 0.942 | Mn 59% |
| 115 | 5.26 to 5.50 | 0.46 | 0.21 | 0.940 | Mn 56% |
| 116 | 5.38 to 5.63 | 0.34 | 0.16 | 0.938 | Mn 52% |
| 117 | 5.54 to 5.66 | 0.46 | 0.25 | 0.936 | Mn 53% |
| 118 | 5.62 to 5.71 | 0.08 | 0.20 | 0.934 | Mn 53% |
| 119 | 5.67 to 5.79 | 0.23 | 0.20 | 0.933 | Mn 49% |
| 120 | 5.76 to 5.89 | 0.36 | 0.14 | 0.931 | Mn 45% |
| 121 | 5.87 to 6.01 | 0.25 | 0.10 | 0.928 | Mn 48% |
| 122 | 6.05 to 6.23 | 0.45 | 0.15 | 0.924 | Mn 48% |
| 123 | 6.49 to 6.59 | 0.80 | 0.03 | 0.914 | Mn 62% |
| 124 | 6.51 to 6.63 | 0.80 | 0.07 | 0.913 | Mn 61% |
| 125 | 6.63 to 6.68 | 0.89 | 0.06 | 0.911 | Mn 62% |
| 126 | 6.71 to 6.81 | 0.98 | 0.14 | 0.908 | Mn 63% |
| 127 | 6.78 to 6.96 | 1.02 | 0.23 | 0.905 | Mn 64% |
| 128 | 6.92 to 7.02 | 1.02 | 0.23 | 0.902 | Mn 66% |
| 129 | 6.98 to 7.08 | 0.88 | 0.21 | 0.901 | Mn 64% |
| 130 | 7.06 to 7.20 | 1.03 | 0.27 | 0.898 | Mn 62% |
| 131 | 7.21 to 7.42 | 1.10 | 0.04 | 0.893 | Mn 61% |
| 132 | 7.25 to 7.49 | 1.02 | 0.05 | 0.891 | Mn 60% |

#### Expansion to first order

Warming at a fixed cell builds up a thermal pressure, positive in compression, whose slope with temperature is Σ c·γᵢ/V over the modes, where c is a mode's heat capacity. Letting the cell yield turns that into α = S·Σ c·γ/V. At 300 K, Cv = 2.9104 k per atom and V = 28.647 Å³ per atom, so Cv/V = 1.4027 MPa/K.

| Direction | γ, weighted by heat capacity | Thermal pressure's slope (MPa/K) | α (10⁻⁶/K) |
| --- | --- | --- | --- |
| xx | 1.161 | 1.629 | 22.60 |
| yy | 0.414 | 0.580 | −16.70 |
| zz | 1.344 | 1.886 | 49.05 |
| yz | −0.239 | −0.335 | −15.41 |
| xz | 0.031 | 0.044 | 3.58 |
| xy | 0.046 | 0.065 | 6.03 |

The first three add up to a volume coefficient of 55.0×10⁻⁶/K, and the shears are engineering strains. The tensor's principal values are −17.8, 22.8, 50.0×10⁻⁶/K. Zero-point motion alone swells the static cell by 0.45% in volume. The heat capacity at constant pressure adds T·V·α·C·α, which is 0.0780 k per atom at 300 K.

| T (K) | γ = αBV/Cv | α along a (10⁻⁶/K) | along b | along c | α volume | Volume over the static one (%) | Cp (J/(K mol of atoms)) |
| --- | --- | --- | --- | --- | --- | --- | --- |
| 30 | 0.787 | 4.93 | −8.99 | 21.00 | 15.22 | 0.465 | 6.208 |
| 40 | 0.772 | 8.09 | −11.21 | 26.27 | 22.53 | 0.484 | 9.369 |
| 50 | 0.762 | 10.84 | −12.64 | 29.83 | 28.70 | 0.510 | 12.100 |
| 75 | 0.746 | 15.59 | −14.23 | 34.55 | 39.22 | 0.596 | 16.940 |
| 100 | 0.738 | 18.25 | −14.61 | 36.65 | 45.12 | 0.702 | 19.751 |
| 125 | 0.733 | 19.80 | −14.65 | 37.75 | 48.58 | 0.819 | 21.436 |
| 150 | 0.731 | 20.75 | −14.61 | 38.39 | 50.73 | 0.944 | 22.506 |
| 200 | 0.729 | 21.79 | −14.50 | 39.08 | 53.10 | 1.204 | 23.739 |
| 250 | 0.728 | 22.31 | −14.43 | 39.41 | 54.28 | 1.473 | 24.414 |
| 300 | 0.728 | 22.61 | −14.38 | 39.60 | 54.96 | 1.746 | 24.847 |
| 350 | 0.727 | 22.79 | −14.34 | 39.71 | 55.37 | 2.022 | 25.158 |
| 400 | 0.727 | 22.90 | −14.32 | 39.78 | 55.64 | 2.299 | 25.402 |
| 450 | 0.727 | 22.99 | −14.30 | 39.84 | 55.83 | 2.578 | 25.606 |
| 500 | 0.727 | 23.04 | −14.29 | 39.87 | 55.97 | 2.858 | 25.785 |
| 600 | 0.727 | 23.12 | −14.28 | 39.92 | 56.15 | 3.418 | 26.099 |

Under 30 K the mesh is too coarse for the few modes that count. By 700 K the strain from warming has passed 1.7% in the mean or 3% in one direction, and a theory of first order gives no value.

#### The quasi-harmonic approximation over volume

At each of these volumes the cell's shape and the atoms were relaxed in the static potential, and the phonons were calculated again. Energies are in meV per atom, the static one being measured from the static minimum.

| Change (%) | Volume (Å³/atom) | Static energy | Static pressure (GPa) | Lowest mode (THz) | Mean (THz) | Phonons' free energy at 0 K | 300 K | 600 K | 900 K | In the fit |
| --- | --- | --- | --- | --- | --- | --- | --- | --- | --- | --- |
| −3.5 | 27.644 | 2.62 | 0.888 | 0.16 | 3.581 | 22.22 | −51.52 | −212.48 | −413.59 | no |
| −2.0 | 28.074 | 0.80 | 0.472 | 0.15 | 3.511 | 21.78 | −53.22 | −215.82 | −418.58 | no |
| −1.0 | 28.360 | 0.19 | 0.220 | 0.15 | 3.468 | 21.52 | −54.35 | −218.03 | −421.88 | no |
| 0.0 | 28.647 | 0.00 | 0.000 | 0.14 | 3.433 | 21.29 | −55.30 | −219.91 | −424.70 | no |
| 1.0 | 28.933 | −0.06 | 0.048 | 0.13 | 3.473 | 21.55 | −54.20 | −217.73 | −421.44 | no |
| 2.0 | 29.220 | −0.02 | −0.104 | 0.14 | 3.451 | 21.41 | −54.61 | −218.52 | −422.62 | no |
| 3.5 | 29.649 | 0.61 | −0.365 | 0.14 | 3.407 | 21.13 | −55.54 | −220.34 | −425.34 | no |
| 5.0 | 30.079 | 1.93 | −0.622 | 0.14 | 3.356 | 20.82 | −56.72 | −222.65 | −428.79 | no |
| 7.0 | 30.652 | 4.74 | −0.945 | 0.14 | 3.287 | 20.39 | −58.34 | −225.82 | −433.52 | no |
| 9.5 | 31.368 | 9.82 | −1.319 | 0.13 | 3.200 | 19.85 | −60.54 | −230.15 | −439.99 | no |

Modes that are imaginary or under 0.1 THz are left out of the sums, and take their entropy with them. So the fit uses the longest run of volumes round the static one in which a real lowest mode keeps a third of its frequency, the share that is left out changes by under 0.05%, the cell relaxed, and the results lie on smooth curves.

Fewer than five volumes remain, or the least free energy lies outside them even at 0 K, so this route gives no value.

#### Error bars

A repeat of ordering F3-1 in a supercell of 616 atoms had atoms that moved by 0.21 Å under one sign of the yy strain and 0.06 Å under the other, and so fell into another minimum, so it gives no value, and the results are sensitive to those settings.

No second calculation gave a value, so there is no error bar.

### The polymorph's values

| At 300 K | Value | Error bar | The bar covers | Spread among orderings |
| --- | --- | --- | --- | --- |
| Volume expansion, first order (10⁻⁶/K) | 82.1 | not calculated | nothing | 10.3 |
| Grüneisen parameter, αBV/Cv | 1.33 | not calculated | nothing | 0.23 |
| Cp (J/(K mol of atoms)) | 25.11 | not calculated | nothing | 0.10 |
| Vibrational entropy (J/(K mol of atoms)) | 43.54 | not calculated | nothing | 0.02 |
| Static bulk modulus (GPa) | 22.7 | not calculated | nothing | 1.6 |
| Cp (J/(g K)) | 0.387 | not calculated | nothing | 0.002 |
| Debye temperature of the hot limit, from the mean square frequency (K) | 234 | not calculated | nothing | 1 |

The linear expansion of ordering F3-3 at 300 K, to first order and in 10⁻⁶/K, is:

| Run | Along a | Along b | Along c | Least principal value | Middle | Greatest |
| --- | --- | --- | --- | --- | --- | --- |
| Main | 31.3 | 19.3 | 44.2 | 4.9 | 31.8 | 49.3 |
| Repeated with other settings | 31.8 | 22.1 | 41.0 | 10.3 | 32.2 | 44.4 |

As a test, six supercells were drawn from the harmonic phonons' own distribution of displacements, with zero-point motion. This is the rms force that the harmonic constants miss in them, as a share of the whole, at the first of 100, 300 and 600 K where it passes 40%. The test's supercell is smaller than the phonons', and has harmonic constants of its own. A large share need not shift an element's mean frequency much.

| T (K) | All atoms of ordering F3-3 | K | Mn | Se | Br |
| --- | --- | --- | --- | --- | --- |
| 300 | 38% | 35% | 42% | 27% | 42% |
| 600 | 54% | 56% | 56% | 38% | 59% |

| T (K) | All atoms of ordering F3-1 | K | Mn | Se | Br |
| --- | --- | --- | --- | --- | --- |
| 300 | 38% | 37% | 40% | 26% | 42% |
| 600 | 93% | 51% | 96% | 42% | 95% |

Each error bar is the weighted mean of the orderings' own. No bar covers anharmonicity beyond the quasi-harmonic level or the functional's error. A repeat of ordering F3-1 in a supercell of 616 atoms had atoms that moved by 0.21 Å under one sign of the yy strain and 0.06 Å under the other, and so fell into another minimum, so it gives no value, and the results are sensitive to those settings. For ordering F3-1 the route over volume gave too little to compare with, so the expansion's bar lacks the two theories' difference, which may be its largest part. The potential has no spins, so magnetic order, its heat capacity and its coupling to the lattice are left out. In ordering F3-3 54% of the rms force at 600 K isn't harmonic, so its values at that temperature and above are rough. For Mn in ordering F3-3 42% of the rms force isn't harmonic at 300 K, so that element's motion is rough from there. In ordering F3-1 93% of the rms force at 600 K isn't harmonic, so its values at that temperature and above are rough. For Br in ordering F3-1 42% of the rms force isn't harmonic at 300 K, so that element's motion is rough from there. No separate long-range electric term is added to the phonons, so the splitting of longitudinal from transverse optical modes is missing at Γ and rough near it. Values above room temperature assume that the phase survives.



Further known sources of error: the size of the finite steps or strains.

## Thermal conductivity of the lattice of polymorph F3

The phonons here are calculated in the learned interatomic potential that was used for the structure search.

Phonons carry heat in two ways. Each mode travels as a particle until it is scattered, which gives κ = Σ c·v·v·τ/V from its heat capacity c, group velocity v and lifetime τ. Where branches lie closer together than their widths, heat also passes between them like a wave. That second part, the coherence, comes from the terms of the Green–Kubo formula that join two different branches at one wave vector, each weighted by a Lorentzian of their difference in frequency with the sum of their widths. It is negligible in simple crystals, but its share grows with temperature, and it can dominate in large or soft cells. Both need the modes' widths, and so the cubic part of the energy.

Polymorph F3 is an ensemble of orderings. The values are for ordering F3-3 (P1, 44 atoms) and ordering F3-1 (P1, 44 atoms), which stand for 87% and 12% of its weight at 300 K, each for itself and for any uncalculated orderings that are assigned to it. Its values are their averages with those weights, scaled to add up to one, at every temperature, and a spread is their weighted standard deviation. Each is a periodic ordering, so disorder within a crystal isn't included.

### Ordering F3-3

The structure (44 atoms in the primitive cell) is at rest in the potential, and its harmonic constants come from a supercell of 1408 atoms.

#### How anharmonic it is

Six supercells were drawn at each temperature from the harmonic phonons' own distribution of displacements, with zero-point motion and without modes under 0.3 THz. The measure is the rms of the force that the harmonic constants miss, over the rms of the whole force. The test's supercell is smaller than the phonons', and has harmonic constants of its own. Perturbation theory is taken here to be rough where that passes 0.4.

| T (K) | All atoms | K | Mn | Se | Br |
| --- | --- | --- | --- | --- | --- |
| 100 | 0.211 | 0.226 | 0.220 | 0.163 | 0.229 |
| 300 | 0.382 | 0.351 | 0.416 | 0.270 | 0.415 |
| 600 | 0.542 | 0.557 | 0.564 | 0.380 | 0.590 |

#### Third-order force constants

Each atom of the primitive cell was moved by ±0.03 Å along each axis, together with each atom within 6.45 Å of it, in a supercell of 132 atoms. That took 61,776 supercells. From the force F on a third atom, Φ = −[F(+,+) − F(+,−) − F(−,+) + F(−,−)]/(4h²), where h is the step. The constants were kept for the 33,212 ordered sets of three atoms, the first in the primitive cell, that all lie within that range of one another. They should not depend on the order of the three, and averaging over the orders changed them by 2.23%. They should also sum to zero over any one atom, since moving the whole crystal costs nothing. The cut-off breaks that rule slightly, and restoring it changed them by 1.05%.

#### Widths

A mode decays into two others, or merges with one, at a rate given by the golden rule, and its width is that rate over 2π. The sum runs over a mesh of 96 wave vectors, of which 52 are distinct, with tetrahedra for the conservation of energy. Natural isotopes add a width that doesn't depend on temperature. Widths here are full widths in THz, and a lifetime is τ = 1/(2π × width). These are the optical modes at Γ. The rule fails for a mode that is wider than its frequency, and overstates the isotopes' width in a flat branch. No separate long-range electric term is added to the phonons, so the splitting of longitudinal from transverse optical modes is missing at Γ and rough near it.

| Mode | THz | Width at 100 K | 300 K | 600 K | From isotopes | Lifetime at 300 K (ps) |
| --- | --- | --- | --- | --- | --- | --- |
| 4 | 0.99 | 0.0322 | 0.1036 | 0.2086 | 0.0001 | 1.54 |
| 5 | 1.06 | 0.0244 | 0.0801 | 0.1617 | 0.0000 | 1.99 |
| 6 | 1.14 | 0.0300 | 0.0977 | 0.1969 | 0.0001 | 1.63 |
| 7 | 1.15 | 0.0245 | 0.0807 | 0.1629 | 0.0001 | 1.97 |
| 8 | 1.19 | 0.0307 | 0.1010 | 0.2038 | 0.0001 | 1.57 |
| 9 | 1.26 | 0.0387 | 0.1268 | 0.2560 | 0.0001 | 1.25 |
| 10 | 1.41 | 0.0422 | 0.1409 | 0.2848 | 0.0001 | 1.13 |
| 11 | 1.45 | 0.0326 | 0.1088 | 0.2201 | 0.0001 | 1.46 |
| 12 | 1.48 | 0.0230 | 0.0767 | 0.1550 | 0.0003 | 2.07 |
| 13 | 1.49 | 0.0225 | 0.0760 | 0.1537 | 0.0001 | 2.09 |
| 14 | 1.54 | 0.0290 | 0.0962 | 0.1944 | 0.0002 | 1.65 |
| 15 | 1.56 | 0.0289 | 0.0959 | 0.1937 | 0.0001 | 1.66 |
| 16 | 1.60 | 0.0278 | 0.0934 | 0.1890 | 0.0003 | 1.70 |
| 17 | 1.61 | 0.0208 | 0.0687 | 0.1387 | 0.0003 | 2.31 |
| 18 | 1.66 | 0.0446 | 0.1457 | 0.2939 | 0.0003 | 1.09 |
| 19 | 1.69 | 0.0271 | 0.0905 | 0.1831 | 0.0007 | 1.74 |
| 20 | 1.72 | 0.0315 | 0.1049 | 0.2120 | 0.0005 | 1.51 |
| 21 | 1.76 | 0.0246 | 0.0822 | 0.1662 | 0.0003 | 1.93 |
| 22 | 1.78 | 0.0423 | 0.1384 | 0.2793 | 0.0004 | 1.15 |
| 23 | 1.84 | 0.0420 | 0.1382 | 0.2790 | 0.0004 | 1.15 |
| 24 | 1.87 | 0.0584 | 0.2008 | 0.4072 | 0.0004 | 0.791 |
| 25 | 1.92 | 0.0437 | 0.1414 | 0.2850 | 0.0006 | 1.12 |
| 26 | 1.95 | 0.0305 | 0.1021 | 0.2064 | 0.0005 | 1.55 |
| 27 | 1.99 | 0.0293 | 0.0977 | 0.1974 | 0.0003 | 1.62 |
| 28 | 2.01 | 0.0272 | 0.0930 | 0.1885 | 0.0007 | 1.70 |
| 29 | 2.02 | 0.0394 | 0.1318 | 0.2665 | 0.0005 | 1.20 |
| 30 | 2.05 | 0.0218 | 0.0744 | 0.1508 | 0.0004 | 2.13 |
| 31 | 2.07 | 0.0225 | 0.0764 | 0.1546 | 0.0004 | 2.07 |
| 32 | 2.08 | 0.0473 | 0.1573 | 0.3179 | 0.0005 | 1.01 |
| 33 | 2.12 | 0.0460 | 0.1516 | 0.3062 | 0.0009 | 1.04 |
| 34 | 2.14 | 0.0340 | 0.1117 | 0.2255 | 0.0005 | 1.42 |
| 35 | 2.17 | 0.0343 | 0.1116 | 0.2250 | 0.0006 | 1.42 |
| 36 | 2.19 | 0.0230 | 0.0767 | 0.1551 | 0.0005 | 2.06 |
| 37 | 2.21 | 0.0534 | 0.1797 | 0.3636 | 0.0006 | 0.883 |
| 38 | 2.23 | 0.0285 | 0.0937 | 0.1893 | 0.0003 | 1.69 |
| 39 | 2.25 | 0.0287 | 0.0949 | 0.1917 | 0.0007 | 1.66 |
| 40 | 2.28 | 0.0447 | 0.1518 | 0.3074 | 0.0007 | 1.04 |
| 41 | 2.28 | 0.0372 | 0.1266 | 0.2565 | 0.0005 | 1.25 |
| 42 | 2.29 | 0.0482 | 0.1629 | 0.3298 | 0.0005 | 0.974 |
| 43 | 2.33 | 0.0297 | 0.0986 | 0.1993 | 0.0007 | 1.60 |
| 44 | 2.37 | 0.0332 | 0.1082 | 0.2182 | 0.0007 | 1.46 |
| 45 | 2.39 | 0.0396 | 0.1291 | 0.2605 | 0.0008 | 1.23 |
| 46 | 2.41 | 0.0375 | 0.1235 | 0.2495 | 0.0005 | 1.28 |
| 47 | 2.43 | 0.0303 | 0.0997 | 0.2012 | 0.0008 | 1.59 |
| 48 | 2.47 | 0.0280 | 0.0921 | 0.1861 | 0.0006 | 1.72 |
| 49 | 2.49 | 0.0734 | 0.2322 | 0.4670 | 0.0007 | 0.684 |
| 50 | 2.54 | 0.0667 | 0.2130 | 0.4288 | 0.0006 | 0.745 |
| 51 | 2.55 | 0.0419 | 0.1341 | 0.2701 | 0.0008 | 1.18 |
| 52 | 2.60 | 0.0473 | 0.1512 | 0.3043 | 0.0010 | 1.05 |
| 53 | 2.61 | 0.0485 | 0.1533 | 0.3083 | 0.0007 | 1.03 |
| 54 | 2.67 | 0.0339 | 0.1116 | 0.2253 | 0.0010 | 1.41 |
| 55 | 2.72 | 0.0380 | 0.1230 | 0.2479 | 0.0005 | 1.29 |
| 56 | 2.74 | 0.0437 | 0.1393 | 0.2805 | 0.0004 | 1.14 |
| 57 | 2.80 | 0.0481 | 0.1560 | 0.3146 | 0.0007 | 1.02 |
| 58 | 2.84 | 0.0396 | 0.1286 | 0.2594 | 0.0006 | 1.23 |
| 59 | 2.86 | 0.0439 | 0.1388 | 0.2791 | 0.0015 | 1.13 |
| 60 | 2.93 | 0.0599 | 0.1908 | 0.3840 | 0.0008 | 0.831 |
| 61 | 2.96 | 0.0821 | 0.2623 | 0.5282 | 0.0005 | 0.606 |
| 62 | 2.97 | 0.0604 | 0.1934 | 0.3895 | 0.0013 | 0.818 |
| 63 | 3.02 | 0.0524 | 0.1671 | 0.3364 | 0.0007 | 0.949 |
| 64 | 3.03 | 0.0629 | 0.2008 | 0.4042 | 0.0009 | 0.789 |
| 65 | 3.08 | 0.0575 | 0.1781 | 0.3576 | 0.0011 | 0.888 |
| 66 | 3.09 | 0.0500 | 0.1560 | 0.3135 | 0.0013 | 1.01 |
| 67 | 3.14 | 0.0641 | 0.2107 | 0.4255 | 0.0012 | 0.751 |
| 68 | 3.19 | 0.0646 | 0.2015 | 0.4048 | 0.0015 | 0.784 |
| 69 | 3.22 | 0.0562 | 0.1734 | 0.3479 | 0.0008 | 0.914 |
| 70 | 3.25 | 0.0694 | 0.2187 | 0.4399 | 0.0006 | 0.726 |
| 71 | 3.29 | 0.0699 | 0.2180 | 0.4378 | 0.0017 | 0.725 |
| 72 | 3.36 | 0.0593 | 0.1784 | 0.3572 | 0.0023 | 0.880 |
| 73 | 3.38 | 0.0523 | 0.1607 | 0.3224 | 0.0011 | 0.983 |
| 74 | 3.43 | 0.0590 | 0.1809 | 0.3628 | 0.0015 | 0.873 |
| 75 | 3.46 | 0.0569 | 0.1715 | 0.3433 | 0.0012 | 0.922 |
| 76 | 3.50 | 0.0888 | 0.2646 | 0.5291 | 0.0009 | 0.599 |
| 77 | 3.55 | 0.0679 | 0.2063 | 0.4133 | 0.0020 | 0.764 |
| 78 | 3.56 | 0.0676 | 0.2026 | 0.4054 | 0.0016 | 0.779 |
| 79 | 3.60 | 0.0751 | 0.2260 | 0.4524 | 0.0014 | 0.700 |
| 80 | 3.66 | 0.0654 | 0.1941 | 0.3879 | 0.0047 | 0.801 |
| 81 | 3.69 | 0.0642 | 0.1885 | 0.3764 | 0.0029 | 0.831 |
| 82 | 3.70 | 0.0626 | 0.1852 | 0.3700 | 0.0048 | 0.838 |
| 83 | 3.76 | 0.0942 | 0.2778 | 0.5549 | 0.0018 | 0.569 |
| 84 | 3.78 | 0.0754 | 0.2229 | 0.4453 | 0.0025 | 0.706 |
| 85 | 3.79 | 0.1065 | 0.3196 | 0.6396 | 0.0016 | 0.495 |
| 86 | 3.81 | 0.0777 | 0.2300 | 0.4596 | 0.0019 | 0.686 |
| 87 | 3.91 | 0.0833 | 0.2424 | 0.4835 | 0.0015 | 0.653 |
| 88 | 3.98 | 0.0656 | 0.1937 | 0.3871 | 0.0015 | 0.815 |
| 89 | 4.02 | 0.0705 | 0.2066 | 0.4125 | 0.0028 | 0.760 |
| 90 | 4.06 | 0.1498 | 0.4361 | 0.8700 | 0.0013 | 0.364 |
| 91 | 4.07 | 0.0795 | 0.2349 | 0.4693 | 0.0019 | 0.672 |
| 92 | 4.12 | 0.0725 | 0.2103 | 0.4194 | 0.0038 | 0.743 |
| 93 | 4.14 | 0.1116 | 0.3230 | 0.6439 | 0.0039 | 0.487 |
| 94 | 4.17 | 0.0699 | 0.2022 | 0.4031 | 0.0032 | 0.775 |
| 95 | 4.21 | 0.0749 | 0.2202 | 0.4398 | 0.0030 | 0.713 |
| 96 | 4.22 | 0.0763 | 0.2223 | 0.4435 | 0.0030 | 0.706 |
| 97 | 4.28 | 0.0809 | 0.2324 | 0.4629 | 0.0030 | 0.676 |
| 98 | 4.35 | 0.0752 | 0.2168 | 0.4321 | 0.0024 | 0.726 |
| 99 | 4.38 | 0.0703 | 0.2055 | 0.4102 | 0.0034 | 0.762 |
| 100 | 4.42 | 0.0765 | 0.2214 | 0.4415 | 0.0018 | 0.713 |
| 101 | 4.44 | 0.0777 | 0.2216 | 0.4412 | 0.0030 | 0.709 |
| 102 | 4.45 | 0.0766 | 0.2213 | 0.4411 | 0.0035 | 0.708 |
| 103 | 4.54 | 0.0961 | 0.2725 | 0.5421 | 0.0030 | 0.578 |
| 104 | 4.58 | 0.1035 | 0.2973 | 0.5922 | 0.0020 | 0.532 |
| 105 | 4.61 | 0.0915 | 0.2600 | 0.5174 | 0.0023 | 0.607 |
| 106 | 4.69 | 0.1125 | 0.3184 | 0.6334 | 0.0024 | 0.496 |
| 107 | 4.78 | 0.1013 | 0.2875 | 0.5720 | 0.0023 | 0.549 |
| 108 | 4.84 | 0.1067 | 0.3019 | 0.6005 | 0.0073 | 0.515 |
| 109 | 4.90 | 0.1270 | 0.3576 | 0.7109 | 0.0025 | 0.442 |
| 110 | 5.02 | 0.1018 | 0.2875 | 0.5718 | 0.0019 | 0.550 |
| 111 | 5.06 | 0.1256 | 0.3535 | 0.7027 | 0.0051 | 0.444 |
| 112 | 5.09 | 0.0881 | 0.2535 | 0.5053 | 0.0014 | 0.624 |
| 113 | 5.13 | 0.1079 | 0.3057 | 0.6082 | 0.0062 | 0.510 |
| 114 | 5.14 | 0.1273 | 0.3579 | 0.7114 | 0.0017 | 0.443 |
| 115 | 5.36 | 0.2258 | 0.6172 | 1.2230 | 0.0007 | 0.258 |
| 116 | 5.40 | 0.1139 | 0.3173 | 0.6301 | 0.0217 | 0.469 |
| 117 | 5.54 | 0.1530 | 0.4189 | 0.8301 | 0.0101 | 0.371 |
| 118 | 5.58 | 0.0981 | 0.2753 | 0.5472 | 0.0109 | 0.556 |
| 119 | 5.65 | 0.1345 | 0.3688 | 0.7309 | 0.0000 | 0.432 |
| 120 | 5.73 | 0.1161 | 0.3152 | 0.6240 | 0.0001 | 0.505 |
| 121 | 5.87 | 0.1345 | 0.3654 | 0.7234 | 0.0028 | 0.432 |
| 122 | 6.16 | 0.0959 | 0.2685 | 0.5333 | 0.0043 | 0.583 |
| 123 | 6.45 | 0.1172 | 0.3102 | 0.6122 | 0.0133 | 0.492 |
| 124 | 6.62 | 0.0454 | 0.1214 | 0.2400 | 0.0000 | 1.31 |
| 125 | 6.81 | 0.0494 | 0.1302 | 0.2568 | 0.0057 | 1.17 |
| 126 | 6.83 | 0.0721 | 0.1907 | 0.3763 | 0.0363 | 0.701 |
| 127 | 6.96 | 0.0503 | 0.1306 | 0.2571 | 0.0029 | 1.19 |
| 128 | 7.03 | 0.0562 | 0.1492 | 0.2944 | 0.0123 | 0.985 |
| 129 | 7.20 | 0.0317 | 0.0816 | 0.1605 | 0.0617 | 1.11 |
| 130 | 7.22 | 0.0349 | 0.0896 | 0.1763 | 0.0000 | 1.78 |
| 131 | 7.34 | 0.0334 | 0.0852 | 0.1675 | 0.0152 | 1.59 |
| 132 | 7.40 | 0.0317 | 0.0809 | 0.1589 | 0.0047 | 1.86 |

Over the whole mesh at 300 K, with the branches numbered by frequency and the means weighted by heat capacity:

| Branch | Mean THz | Heat capacity (kJ/(m³ K)) | Mean speed (km/s) | Mean width (THz) | Particle conductivity (mW/(m K)) |
| --- | --- | --- | --- | --- | --- |
| 1 | 0.67 | 10.9 | 0.960 | 0.0520 | 24.6 |
| 2 | 0.76 | 10.9 | 1.104 | 0.0652 | 38.8 |
| 3 | 0.91 | 10.9 | 0.872 | 0.0864 | 27.9 |
| 4 | 1.00 | 11.0 | 0.634 | 0.0883 | 4.8 |
| 5 | 1.08 | 11.0 | 0.523 | 0.0834 | 3.5 |
| 6 | 1.16 | 11.0 | 0.406 | 0.0982 | 1.5 |
| 7 | 1.22 | 11.0 | 0.364 | 0.1068 | 1.3 |
| 8 | 1.27 | 10.9 | 0.380 | 0.0967 | 1.3 |
| 9 | 1.33 | 10.9 | 0.344 | 0.0891 | 1.1 |
| 10 | 1.38 | 10.9 | 0.297 | 0.0957 | 0.8 |
| 11 | 1.43 | 10.9 | 0.245 | 0.0992 | 0.6 |
| 12 | 1.47 | 10.9 | 0.212 | 0.0952 | 0.4 |
| 13 | 1.51 | 10.9 | 0.232 | 0.0885 | 0.5 |
| 14 | 1.55 | 10.9 | 0.269 | 0.0876 | 0.6 |
| 15 | 1.58 | 10.9 | 0.233 | 0.0847 | 0.5 |
| 16 | 1.62 | 10.9 | 0.244 | 0.0864 | 0.5 |
| 17 | 1.65 | 10.9 | 0.211 | 0.0941 | 0.4 |
| 18 | 1.68 | 10.9 | 0.217 | 0.0979 | 0.4 |
| 19 | 1.71 | 10.9 | 0.242 | 0.0949 | 0.5 |
| 20 | 1.74 | 10.9 | 0.234 | 0.0962 | 0.5 |
| 21 | 1.77 | 10.9 | 0.243 | 0.1045 | 0.4 |
| 22 | 1.81 | 10.9 | 0.205 | 0.1063 | 0.3 |
| 23 | 1.84 | 10.9 | 0.205 | 0.1093 | 0.3 |
| 24 | 1.87 | 10.9 | 0.216 | 0.1088 | 0.4 |
| 25 | 1.89 | 10.9 | 0.203 | 0.1187 | 0.3 |
| 26 | 1.92 | 10.9 | 0.181 | 0.1074 | 0.3 |
| 27 | 1.95 | 10.9 | 0.186 | 0.1118 | 0.2 |
| 28 | 1.98 | 10.9 | 0.194 | 0.1100 | 0.3 |
| 29 | 2.01 | 10.9 | 0.169 | 0.1099 | 0.2 |
| 30 | 2.03 | 10.9 | 0.205 | 0.1145 | 0.3 |
| 31 | 2.06 | 10.9 | 0.194 | 0.1124 | 0.2 |
| 32 | 2.08 | 10.9 | 0.149 | 0.1167 | 0.1 |
| 33 | 2.11 | 10.9 | 0.187 | 0.1202 | 0.2 |
| 34 | 2.13 | 10.9 | 0.167 | 0.1265 | 0.2 |
| 35 | 2.16 | 10.9 | 0.171 | 0.1267 | 0.2 |
| 36 | 2.18 | 10.9 | 0.203 | 0.1275 | 0.3 |
| 37 | 2.21 | 10.9 | 0.197 | 0.1284 | 0.2 |
| 38 | 2.24 | 10.9 | 0.197 | 0.1333 | 0.2 |
| 39 | 2.27 | 10.9 | 0.177 | 0.1324 | 0.2 |
| 40 | 2.29 | 10.9 | 0.178 | 0.1384 | 0.2 |
| 41 | 2.32 | 10.9 | 0.219 | 0.1316 | 0.3 |
| 42 | 2.34 | 10.9 | 0.201 | 0.1402 | 0.2 |
| 43 | 2.37 | 10.9 | 0.204 | 0.1339 | 0.2 |
| 44 | 2.40 | 10.9 | 0.217 | 0.1378 | 0.2 |
| 45 | 2.42 | 10.9 | 0.229 | 0.1407 | 0.3 |
| 46 | 2.45 | 10.8 | 0.268 | 0.1393 | 0.4 |
| 47 | 2.48 | 10.8 | 0.264 | 0.1382 | 0.4 |
| 48 | 2.51 | 10.8 | 0.242 | 0.1356 | 0.3 |
| 49 | 2.54 | 10.8 | 0.239 | 0.1390 | 0.3 |
| 50 | 2.56 | 10.8 | 0.268 | 0.1344 | 0.4 |
| 51 | 2.59 | 10.8 | 0.217 | 0.1364 | 0.3 |
| 52 | 2.62 | 10.8 | 0.243 | 0.1427 | 0.3 |
| 53 | 2.65 | 10.8 | 0.255 | 0.1402 | 0.4 |
| 54 | 2.69 | 10.8 | 0.238 | 0.1412 | 0.3 |
| 55 | 2.73 | 10.8 | 0.262 | 0.1416 | 0.4 |
| 56 | 2.76 | 10.8 | 0.260 | 0.1497 | 0.3 |
| 57 | 2.80 | 10.8 | 0.178 | 0.1473 | 0.2 |
| 58 | 2.85 | 10.8 | 0.198 | 0.1522 | 0.2 |
| 59 | 2.89 | 10.8 | 0.198 | 0.1522 | 0.2 |
| 60 | 2.92 | 10.8 | 0.193 | 0.1624 | 0.2 |
| 61 | 2.97 | 10.8 | 0.174 | 0.1717 | 0.1 |
| 62 | 3.00 | 10.8 | 0.168 | 0.1668 | 0.1 |
| 63 | 3.04 | 10.8 | 0.203 | 0.1784 | 0.2 |
| 64 | 3.07 | 10.8 | 0.188 | 0.1894 | 0.1 |
| 65 | 3.11 | 10.8 | 0.193 | 0.1775 | 0.2 |
| 66 | 3.13 | 10.8 | 0.201 | 0.1832 | 0.2 |
| 67 | 3.18 | 10.8 | 0.196 | 0.1855 | 0.2 |
| 68 | 3.22 | 10.7 | 0.231 | 0.1900 | 0.2 |
| 69 | 3.25 | 10.7 | 0.266 | 0.1869 | 0.3 |
| 70 | 3.29 | 10.7 | 0.231 | 0.1998 | 0.2 |
| 71 | 3.33 | 10.7 | 0.198 | 0.1889 | 0.2 |
| 72 | 3.37 | 10.7 | 0.183 | 0.1971 | 0.1 |
| 73 | 3.41 | 10.7 | 0.190 | 0.1906 | 0.1 |
| 74 | 3.45 | 10.7 | 0.162 | 0.2022 | 0.1 |
| 75 | 3.49 | 10.7 | 0.217 | 0.2067 | 0.2 |
| 76 | 3.54 | 10.7 | 0.199 | 0.2209 | 0.1 |
| 77 | 3.57 | 10.7 | 0.178 | 0.2236 | 0.1 |
| 78 | 3.60 | 10.7 | 0.178 | 0.2254 | 0.1 |
| 79 | 3.64 | 10.7 | 0.197 | 0.2240 | 0.1 |
| 80 | 3.68 | 10.7 | 0.188 | 0.2281 | 0.1 |
| 81 | 3.71 | 10.7 | 0.218 | 0.2406 | 0.1 |
| 82 | 3.75 | 10.7 | 0.227 | 0.2437 | 0.2 |
| 83 | 3.78 | 10.7 | 0.231 | 0.2491 | 0.2 |
| 84 | 3.82 | 10.7 | 0.191 | 0.2669 | 0.1 |
| 85 | 3.86 | 10.6 | 0.228 | 0.2576 | 0.1 |
| 86 | 3.90 | 10.6 | 0.217 | 0.2446 | 0.1 |
| 87 | 3.96 | 10.6 | 0.172 | 0.2734 | 0.1 |
| 88 | 4.00 | 10.6 | 0.176 | 0.2779 | 0.1 |
| 89 | 4.04 | 10.6 | 0.186 | 0.2674 | 0.1 |
| 90 | 4.08 | 10.6 | 0.130 | 0.2619 | 0.0 |
| 91 | 4.10 | 10.6 | 0.148 | 0.2507 | 0.1 |
| 92 | 4.13 | 10.6 | 0.120 | 0.2778 | 0.0 |
| 93 | 4.16 | 10.6 | 0.151 | 0.2680 | 0.1 |
| 94 | 4.19 | 10.6 | 0.183 | 0.2657 | 0.1 |
| 95 | 4.23 | 10.6 | 0.154 | 0.2349 | 0.1 |
| 96 | 4.27 | 10.6 | 0.145 | 0.2249 | 0.1 |
| 97 | 4.30 | 10.6 | 0.180 | 0.2376 | 0.1 |
| 98 | 4.34 | 10.6 | 0.153 | 0.2440 | 0.1 |
| 99 | 4.37 | 10.5 | 0.154 | 0.2444 | 0.1 |
| 100 | 4.41 | 10.5 | 0.185 | 0.2458 | 0.1 |
| 101 | 4.45 | 10.5 | 0.157 | 0.2541 | 0.1 |
| 102 | 4.49 | 10.5 | 0.151 | 0.2619 | 0.1 |
| 103 | 4.53 | 10.5 | 0.203 | 0.2891 | 0.1 |
| 104 | 4.58 | 10.5 | 0.246 | 0.3048 | 0.1 |
| 105 | 4.62 | 10.5 | 0.230 | 0.2981 | 0.1 |
| 106 | 4.67 | 10.5 | 0.239 | 0.2886 | 0.1 |
| 107 | 4.73 | 10.5 | 0.264 | 0.2856 | 0.2 |
| 108 | 4.79 | 10.5 | 0.258 | 0.2866 | 0.2 |
| 109 | 4.85 | 10.5 | 0.309 | 0.2803 | 0.2 |
| 110 | 4.90 | 10.4 | 0.364 | 0.3218 | 0.3 |
| 111 | 4.97 | 10.4 | 0.323 | 0.3185 | 0.2 |
| 112 | 5.02 | 10.4 | 0.298 | 0.3335 | 0.2 |
| 113 | 5.09 | 10.4 | 0.349 | 0.3416 | 0.3 |
| 114 | 5.20 | 10.4 | 0.248 | 0.3393 | 0.2 |
| 115 | 5.33 | 10.3 | 0.262 | 0.4423 | 0.1 |
| 116 | 5.41 | 10.3 | 0.194 | 0.3274 | 0.1 |
| 117 | 5.50 | 10.3 | 0.235 | 0.3592 | 0.1 |
| 118 | 5.55 | 10.3 | 0.166 | 0.3218 | 0.1 |
| 119 | 5.61 | 10.3 | 0.138 | 0.3452 | 0.0 |
| 120 | 5.80 | 10.2 | 0.226 | 0.3370 | 0.1 |
| 121 | 5.91 | 10.2 | 0.272 | 0.3711 | 0.2 |
| 122 | 6.15 | 10.1 | 0.433 | 0.3096 | 0.4 |
| 123 | 6.38 | 10.1 | 0.313 | 0.2926 | 0.2 |
| 124 | 6.64 | 10.0 | 0.106 | 0.1558 | 0.1 |
| 125 | 6.77 | 10.0 | 0.136 | 0.1475 | 0.1 |
| 126 | 6.83 | 10.0 | 0.088 | 0.2009 | 0.0 |
| 127 | 6.98 | 9.9 | 0.161 | 0.1325 | 0.1 |
| 128 | 7.04 | 9.9 | 0.154 | 0.1888 | 0.1 |
| 129 | 7.20 | 9.8 | 0.074 | 0.1429 | 0.0 |
| 130 | 7.31 | 9.8 | 0.215 | 0.1030 | 0.4 |
| 131 | 7.44 | 9.8 | 0.282 | 0.0935 | 0.7 |
| 132 | 7.49 | 9.8 | 0.280 | 0.0941 | 0.5 |

The heat capacity comes to 1.41 MJ/(m³ K), and the last column to 0.132 W/(m K). The mean mode moves at 0.24 km/s and has a width of 0.18 THz, against a mean spacing between branches of 7.57/132 = 0.057 THz. Weighted by the particle conductivity, the median speed is 1.57 km/s, the median lifetime 5.0 ps and the median mean free path 9.2 nm.

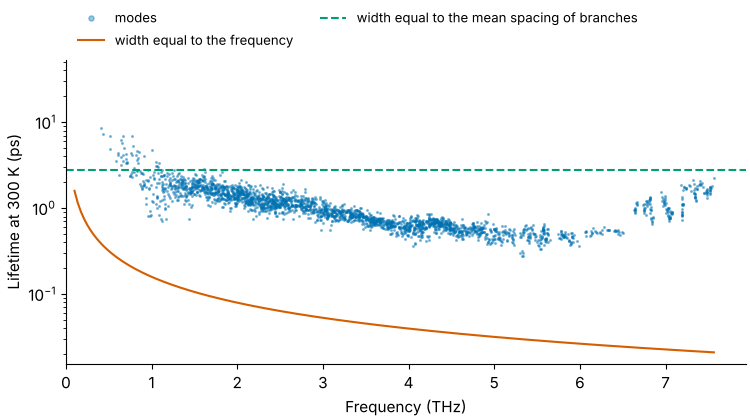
The lifetimes at 300 K of 2,500 modes of ordering F3-3, picked at random from the mesh's distinct wave vectors. Modes below the dashed line overlap their neighbours, as do some above it where branches crowd. Below the solid line a mode would hardly oscillate, and none of those drawn lies there.

#### The conductivity

Conductivities are in W/(m K). x, y and z are the Cartesian axes in which the conventional cell's unit vectors are a = (1.000, 0.000, 0.000), b = (0.166, 0.986, 0.000), c = (0.300, 0.247, 0.921).

| T (K) | xx | yy | zz | yz | xz | xy | Mean as particles | Mean between branches | Mean in total | Width ÷ frequency, capped at 100%, mean by heat capacity |
| --- | --- | --- | --- | --- | --- | --- | --- | --- | --- | --- |
| 50 | 1.323 | 1.044 | 0.918 | −0.157 | 0.018 | −0.005 | 0.994 | 0.101 | 1.095 | 0.8% |
| 100 | 0.775 | 0.561 | 0.524 | −0.087 | 0.015 | −0.004 | 0.415 | 0.205 | 0.620 | 1.9% |
| 150 | 0.643 | 0.456 | 0.437 | −0.071 | 0.014 | −0.004 | 0.268 | 0.244 | 0.512 | 2.9% |
| 200 | 0.576 | 0.410 | 0.398 | −0.063 | 0.013 | −0.004 | 0.199 | 0.262 | 0.461 | 3.8% |
| 300 | 0.502 | 0.366 | 0.357 | −0.056 | 0.012 | −0.004 | 0.132 | 0.276 | 0.408 | 5.8% |
| 400 | 0.458 | 0.345 | 0.336 | −0.051 | 0.010 | −0.004 | 0.099 | 0.281 | 0.380 | 7.7% |
| 500 | 0.428 | 0.331 | 0.321 | −0.047 | 0.009 | −0.004 | 0.079 | 0.281 | 0.360 | 9.6% |
| 600 | 0.405 | 0.322 | 0.311 | −0.045 | 0.009 | −0.003 | 0.066 | 0.280 | 0.346 | 11.5% |
| 750 | 0.379 | 0.311 | 0.299 | −0.041 | 0.008 | −0.003 | 0.053 | 0.277 | 0.330 | 14.4% |
| 900 | 0.358 | 0.302 | 0.290 | −0.038 | 0.007 | −0.003 | 0.044 | 0.273 | 0.317 | 17.3% |

At 300 K the principal values are 0.306, 0.416 and 0.504, and the terms between branches give 68% of the mean. From 300 to 600 K the mean goes as T to the power −0.24, where particles with a classical heat capacity would give −1. The value at 50 K hangs on few modes, and is the least sure.

With the heat capacity C, the mean conductivity gives the diffusivity κ/C, which sets how fast a change of temperature spreads, and the effusivity √(κC), which sets how much heat a surface takes up.

| T (K) | κ (W/(m K)) | C (MJ/(m³ K)) | Diffusivity (mm²/s) | Effusivity (W √s/(m² K)) |
| --- | --- | --- | --- | --- |
| 100 | 0.620 | 1.14 | 0.542 | 840 |
| 300 | 0.408 | 1.41 | 0.290 | 760 |
| 600 | 0.346 | 1.44 | 0.240 | 710 |

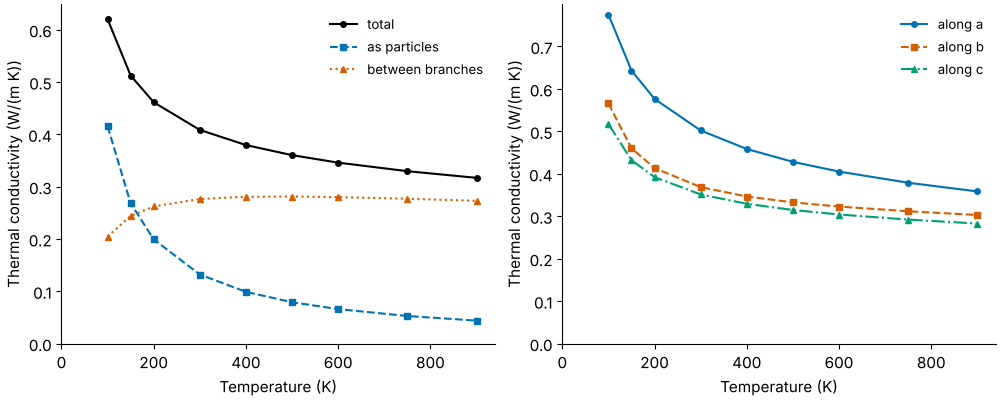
The lattice's thermal conductivity of ordering F3-3, from the first run (on a mesh, with Lorentzian lines), as the mean over directions with its two parts (left), and in total along the conventional cell's axes (right).

#### Which phonons carry it

| Frequency (THz) | Particle conductivity at 300 K (mW/(m K)) |
| --- | --- |
| 0.00 to 0.38 | 9.2 |
| 0.38 to 0.76 | 62.5 |
| 0.76 to 1.13 | 28.4 |
| 1.13 to 1.51 | 6.7 |
| 1.51 to 1.89 | 5.0 |
| 1.89 to 2.27 | 3.3 |
| 2.27 to 2.65 | 4.0 |
| 2.65 to 3.03 | 2.4 |
| 3.03 to 3.40 | 1.8 |
| 3.40 to 3.78 | 1.3 |
| 3.78 to 4.16 | 1.0 |
| 4.16 to 4.54 | 0.8 |
| 4.54 to 4.92 | 1.2 |
| 4.92 to 5.30 | 1.1 |
| 5.30 to 5.67 | 0.4 |
| 5.67 to 6.05 | 0.3 |
| 6.05 to 6.43 | 0.6 |
| 6.43 to 6.81 | 0.2 |
| 6.81 to 7.19 | 0.2 |
| 7.19 to 7.57 | 1.6 |

| Mean free path up to (nm) | Share of the particle conductivity |
| --- | --- |
| 0.12 | 0.9% |
| 0.24 | 5.4% |
| 0.48 | 13.8% |
| 0.96 | 21.6% |
| 1.9 | 27.4% |
| 3.9 | 35.5% |
| 7.7 | 48.3% |
| 15 | 72.0% |
| 31 | 92.4% |

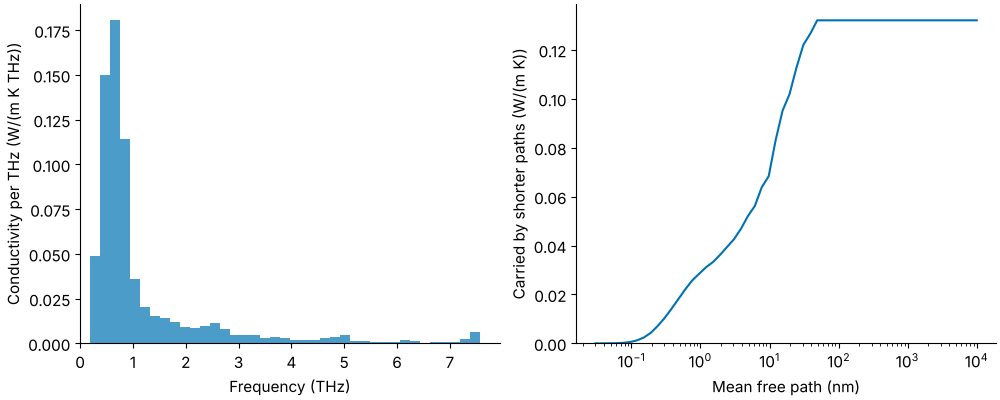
Which phonons of ordering F3-3 carry the particle part of the conductivity at 300 K, by frequency (left) and accumulated over mean free path (right). Half of it comes from under 0.7 THz, and half from paths shorter than 9.2 nm.

Walls a distance L apart add a rate of about v/L to each mode. This is the mean conductivity with them, taking the terms between branches as unchanged, beside that of an isotopically pure crystal.

| T (K) | Large crystal | L = 10 nm | L = 30 nm | L = 100 nm | L = 1,000 nm | No isotopes |
| --- | --- | --- | --- | --- | --- | --- |
| 100 | 0.620 | 0.359 | 0.435 | 0.521 | 0.605 | 0.622 |
| 300 | 0.408 | 0.355 | 0.378 | 0.396 | 0.407 | 0.409 |
| 600 | 0.346 | 0.327 | 0.337 | 0.343 | 0.346 | 0.346 |

#### Convergence

At 300 K, as means over directions in W/(m K):

| Run | Wave vectors | Range of the constants (Å) | As particles | Between branches | Total |
| --- | --- | --- | --- | --- | --- |
| Main | 96 | 6.45 | 0.132 | 0.276 | 0.408 |
| Coarser mesh | 45 | 6.45 | 0.114 | 0.277 | 0.391 |
| Coarser mesh and shorter range | 45 | 5.29 | 0.119 | 0.276 | 0.396 |

The runs' differences give an error bar on the mean at 300 K. Where the finer mesh gives more, what a mesh misses is taken to go as its spacing.

| Source | Arithmetic | Change (W/(m K)) |
| --- | --- | --- |
| Mesh, carried on to an endless one | (0.408 − 0.391)/(∛(96/45) − 1) | 0.059 |
| Range of the constants | 0.396 − 0.391 | 0.005 |

The root of the sum of their squares is 0.059 W/(m K).

A finite mesh misses the longest sound waves, and relaxation times treat collisions that keep the crystal momentum as if they resisted the flow. Both tend to make the value too low, and leaving out four-phonon scattering and defects makes it too high.

### Ordering F3-1

The structure (44 atoms in the primitive cell) is at rest in the potential, and its harmonic constants come from a supercell of 1408 atoms.

#### How anharmonic it is

Six supercells were drawn at each temperature from the harmonic phonons' own distribution of displacements, with zero-point motion and without modes under 0.3 THz. The measure is the rms of the force that the harmonic constants miss, over the rms of the whole force. The test's supercell is smaller than the phonons', and has harmonic constants of its own. Perturbation theory is taken here to be rough where that passes 0.4.

| T (K) | All atoms | K | Mn | Se | Br |
| --- | --- | --- | --- | --- | --- |
| 100 | 0.223 | 0.226 | 0.231 | 0.176 | 0.249 |
| 300 | 0.382 | 0.373 | 0.396 | 0.264 | 0.424 |
| 600 | 0.930 | 0.514 | 0.957 | 0.418 | 0.947 |

#### Third-order force constants

Each atom of the primitive cell was moved by ±0.03 Å along each axis, together with each atom within 6.53 Å of it, in a supercell of 132 atoms. That took 65,088 supercells. From the force F on a third atom, Φ = −[F(+,+) − F(+,−) − F(−,+) + F(−,−)]/(4h²), where h is the step. The constants were kept for the 36,932 ordered sets of three atoms, the first in the primitive cell, that all lie within that range of one another. They should not depend on the order of the three, and averaging over the orders changed them by 1.53%. They should also sum to zero over any one atom, since moving the whole crystal costs nothing. The cut-off breaks that rule slightly, and restoring it changed them by 0.84%.

#### Widths

A mode decays into two others, or merges with one, at a rate given by the golden rule, and its width is that rate over 2π. The sum runs over a mesh of 96 wave vectors, of which 52 are distinct, with tetrahedra for the conservation of energy. Natural isotopes add a width that doesn't depend on temperature. Widths here are full widths in THz, and a lifetime is τ = 1/(2π × width). These are the optical modes at Γ. The rule fails for a mode that is wider than its frequency, and overstates the isotopes' width in a flat branch. No separate long-range electric term is added to the phonons, so the splitting of longitudinal from transverse optical modes is missing at Γ and rough near it.

| Mode | THz | Width at 100 K | 300 K | 600 K | From isotopes | Lifetime at 300 K (ps) |
| --- | --- | --- | --- | --- | --- | --- |
| 4 | 0.57 | 0.0549 | 0.1738 | 0.3495 | 0.0000 | 0.916 |
| 5 | 0.81 | 0.1216 | 0.3780 | 0.7588 | 0.0004 | 0.421 |
| 6 | 1.01 | 0.0131 | 0.0425 | 0.0857 | 0.0000 | 3.74 |
| 7 | 1.15 | 0.0170 | 0.0553 | 0.1115 | 0.0001 | 2.87 |
| 8 | 1.15 | 0.0735 | 0.2327 | 0.4680 | 0.0002 | 0.683 |
| 9 | 1.19 | 0.0385 | 0.1225 | 0.2464 | 0.0001 | 1.30 |
| 10 | 1.26 | 0.0300 | 0.0967 | 0.1949 | 0.0001 | 1.64 |
| 11 | 1.45 | 0.0307 | 0.0973 | 0.1957 | 0.0002 | 1.63 |
| 12 | 1.49 | 0.0381 | 0.1212 | 0.2439 | 0.0002 | 1.31 |
| 13 | 1.52 | 0.0246 | 0.0808 | 0.1632 | 0.0002 | 1.96 |
| 14 | 1.54 | 0.0240 | 0.0788 | 0.1591 | 0.0002 | 2.01 |
| 15 | 1.54 | 0.0316 | 0.1011 | 0.2036 | 0.0001 | 1.57 |
| 16 | 1.55 | 0.0358 | 0.1143 | 0.2302 | 0.0002 | 1.39 |
| 17 | 1.58 | 0.0635 | 0.1979 | 0.3973 | 0.0003 | 0.803 |
| 18 | 1.64 | 0.0390 | 0.1239 | 0.2493 | 0.0002 | 1.28 |
| 19 | 1.67 | 0.0248 | 0.0801 | 0.1614 | 0.0003 | 1.98 |
| 20 | 1.72 | 0.0423 | 0.1335 | 0.2684 | 0.0004 | 1.19 |
| 21 | 1.73 | 0.0343 | 0.1106 | 0.2230 | 0.0003 | 1.43 |
| 22 | 1.78 | 0.0406 | 0.1284 | 0.2582 | 0.0003 | 1.24 |
| 23 | 1.87 | 0.0333 | 0.1084 | 0.2188 | 0.0003 | 1.46 |
| 24 | 1.91 | 0.0300 | 0.0971 | 0.1958 | 0.0004 | 1.63 |
| 25 | 1.95 | 0.0544 | 0.1698 | 0.3410 | 0.0007 | 0.933 |
| 26 | 1.96 | 0.0329 | 0.1084 | 0.2190 | 0.0005 | 1.46 |
| 27 | 1.99 | 0.0276 | 0.0925 | 0.1872 | 0.0004 | 1.71 |
| 28 | 2.03 | 0.0825 | 0.2552 | 0.5121 | 0.0009 | 0.621 |
| 29 | 2.04 | 0.0274 | 0.0899 | 0.1815 | 0.0005 | 1.76 |
| 30 | 2.10 | 0.0427 | 0.1401 | 0.2828 | 0.0005 | 1.13 |
| 31 | 2.10 | 0.0352 | 0.1167 | 0.2359 | 0.0005 | 1.36 |
| 32 | 2.11 | 0.0546 | 0.1917 | 0.3895 | 0.0004 | 0.828 |
| 33 | 2.15 | 0.0219 | 0.0739 | 0.1495 | 0.0004 | 2.14 |
| 34 | 2.16 | 0.0242 | 0.0803 | 0.1623 | 0.0005 | 1.97 |
| 35 | 2.18 | 0.0392 | 0.1279 | 0.2580 | 0.0006 | 1.24 |
| 36 | 2.20 | 0.0430 | 0.1392 | 0.2806 | 0.0008 | 1.14 |
| 37 | 2.20 | 0.0378 | 0.1234 | 0.2489 | 0.0006 | 1.28 |
| 38 | 2.23 | 0.0394 | 0.1301 | 0.2629 | 0.0005 | 1.22 |
| 39 | 2.25 | 0.0557 | 0.1792 | 0.3610 | 0.0006 | 0.885 |
| 40 | 2.28 | 0.0454 | 0.1514 | 0.3060 | 0.0005 | 1.05 |
| 41 | 2.32 | 0.0436 | 0.1471 | 0.2979 | 0.0006 | 1.08 |
| 42 | 2.34 | 0.0440 | 0.1475 | 0.2983 | 0.0005 | 1.08 |
| 43 | 2.34 | 0.0540 | 0.1851 | 0.3751 | 0.0005 | 0.858 |
| 44 | 2.37 | 0.0377 | 0.1268 | 0.2566 | 0.0005 | 1.25 |
| 45 | 2.41 | 0.0304 | 0.1008 | 0.2036 | 0.0006 | 1.57 |
| 46 | 2.42 | 0.0345 | 0.1136 | 0.2293 | 0.0007 | 1.39 |
| 47 | 2.45 | 0.0389 | 0.1265 | 0.2550 | 0.0008 | 1.25 |
| 48 | 2.50 | 0.0369 | 0.1173 | 0.2361 | 0.0006 | 1.35 |
| 49 | 2.51 | 0.0338 | 0.1102 | 0.2223 | 0.0009 | 1.43 |
| 50 | 2.60 | 0.0325 | 0.1027 | 0.2067 | 0.0007 | 1.54 |
| 51 | 2.60 | 0.0410 | 0.1314 | 0.2647 | 0.0006 | 1.21 |
| 52 | 2.65 | 0.0427 | 0.1377 | 0.2776 | 0.0007 | 1.15 |
| 53 | 2.67 | 0.0301 | 0.0977 | 0.1971 | 0.0009 | 1.61 |
| 54 | 2.72 | 0.0336 | 0.1116 | 0.2255 | 0.0007 | 1.42 |
| 55 | 2.76 | 0.0530 | 0.1745 | 0.3525 | 0.0005 | 0.909 |
| 56 | 2.77 | 0.0322 | 0.1041 | 0.2098 | 0.0003 | 1.52 |
| 57 | 2.83 | 0.0544 | 0.1706 | 0.3428 | 0.0009 | 0.928 |
| 58 | 2.85 | 0.0440 | 0.1408 | 0.2836 | 0.0011 | 1.12 |
| 59 | 2.88 | 0.0573 | 0.1945 | 0.3939 | 0.0008 | 0.815 |
| 60 | 2.90 | 0.0445 | 0.1466 | 0.2960 | 0.0010 | 1.08 |
| 61 | 2.94 | 0.0390 | 0.1257 | 0.2533 | 0.0012 | 1.25 |
| 62 | 3.01 | 0.0563 | 0.1818 | 0.3664 | 0.0014 | 0.869 |
| 63 | 3.05 | 0.0505 | 0.1617 | 0.3257 | 0.0013 | 0.976 |
| 64 | 3.07 | 0.0507 | 0.1581 | 0.3175 | 0.0013 | 0.999 |
| 65 | 3.12 | 0.0597 | 0.1904 | 0.3834 | 0.0008 | 0.832 |
| 66 | 3.14 | 0.0596 | 0.1889 | 0.3802 | 0.0006 | 0.840 |
| 67 | 3.15 | 0.0567 | 0.1801 | 0.3625 | 0.0013 | 0.877 |
| 68 | 3.18 | 0.0564 | 0.1769 | 0.3556 | 0.0009 | 0.895 |
| 69 | 3.29 | 0.0652 | 0.2060 | 0.4143 | 0.0018 | 0.766 |
| 70 | 3.32 | 0.0564 | 0.1736 | 0.3483 | 0.0015 | 0.909 |
| 71 | 3.34 | 0.0518 | 0.1583 | 0.3173 | 0.0008 | 1.00 |
| 72 | 3.37 | 0.0976 | 0.3046 | 0.6119 | 0.0015 | 0.520 |
| 73 | 3.38 | 0.0450 | 0.1383 | 0.2773 | 0.0010 | 1.14 |
| 74 | 3.45 | 0.0608 | 0.1876 | 0.3764 | 0.0010 | 0.844 |
| 75 | 3.50 | 0.0700 | 0.2163 | 0.4340 | 0.0008 | 0.733 |
| 76 | 3.53 | 0.0684 | 0.2091 | 0.4191 | 0.0024 | 0.753 |
| 77 | 3.58 | 0.0687 | 0.2065 | 0.4132 | 0.0040 | 0.756 |
| 78 | 3.62 | 0.0716 | 0.2160 | 0.4325 | 0.0032 | 0.726 |
| 79 | 3.67 | 0.0566 | 0.1701 | 0.3406 | 0.0013 | 0.929 |
| 80 | 3.73 | 0.0830 | 0.2468 | 0.4933 | 0.0036 | 0.636 |
| 81 | 3.77 | 0.0706 | 0.2108 | 0.4216 | 0.0027 | 0.745 |
| 82 | 3.79 | 0.0709 | 0.2116 | 0.4232 | 0.0013 | 0.747 |
| 83 | 3.79 | 0.0735 | 0.2196 | 0.4393 | 0.0015 | 0.720 |
| 84 | 3.82 | 0.0710 | 0.2151 | 0.4309 | 0.0017 | 0.734 |
| 85 | 3.89 | 0.0827 | 0.2462 | 0.4922 | 0.0018 | 0.642 |
| 86 | 3.92 | 0.0753 | 0.2233 | 0.4463 | 0.0020 | 0.706 |
| 87 | 3.97 | 0.0922 | 0.2763 | 0.5528 | 0.0014 | 0.573 |
| 88 | 4.01 | 0.0720 | 0.2125 | 0.4245 | 0.0019 | 0.742 |
| 89 | 4.05 | 0.0809 | 0.2392 | 0.4779 | 0.0022 | 0.659 |
| 90 | 4.06 | 0.0776 | 0.2286 | 0.4566 | 0.0027 | 0.688 |
| 91 | 4.14 | 0.0913 | 0.2714 | 0.5427 | 0.0017 | 0.583 |
| 92 | 4.24 | 0.0545 | 0.1566 | 0.3119 | 0.0067 | 0.975 |
| 93 | 4.27 | 0.0624 | 0.1796 | 0.3578 | 0.0161 | 0.813 |
| 94 | 4.29 | 0.1009 | 0.2984 | 0.5963 | 0.0028 | 0.528 |
| 95 | 4.33 | 0.0683 | 0.1973 | 0.3932 | 0.0054 | 0.785 |
| 96 | 4.40 | 0.0732 | 0.2129 | 0.4247 | 0.0023 | 0.739 |
| 97 | 4.44 | 0.0704 | 0.2017 | 0.4017 | 0.0019 | 0.782 |
| 98 | 4.48 | 0.0810 | 0.2320 | 0.4620 | 0.0016 | 0.681 |
| 99 | 4.53 | 0.0750 | 0.2153 | 0.4289 | 0.0095 | 0.708 |
| 100 | 4.60 | 0.0887 | 0.2511 | 0.4994 | 0.0066 | 0.618 |
| 101 | 4.60 | 0.0871 | 0.2469 | 0.4912 | 0.0101 | 0.619 |
| 102 | 4.66 | 0.0679 | 0.1922 | 0.3822 | 0.0054 | 0.806 |
| 103 | 4.68 | 0.0845 | 0.2485 | 0.4962 | 0.0038 | 0.631 |
| 104 | 4.74 | 0.0655 | 0.1949 | 0.3897 | 0.0029 | 0.805 |
| 105 | 4.83 | 0.1076 | 0.3094 | 0.6165 | 0.0017 | 0.511 |
| 106 | 4.87 | 0.1072 | 0.3055 | 0.6080 | 0.0015 | 0.518 |
| 107 | 4.90 | 0.1900 | 0.5296 | 1.0515 | 0.0006 | 0.300 |
| 108 | 4.93 | 0.0822 | 0.2433 | 0.4863 | 0.0094 | 0.630 |
| 109 | 4.95 | 0.0977 | 0.2804 | 0.5585 | 0.0007 | 0.566 |
| 110 | 5.08 | 0.1113 | 0.3189 | 0.6352 | 0.0033 | 0.494 |
| 111 | 5.17 | 0.1634 | 0.4626 | 0.9202 | 0.0018 | 0.343 |
| 112 | 5.20 | 0.1166 | 0.3315 | 0.6596 | 0.0063 | 0.471 |
| 113 | 5.22 | 0.2298 | 0.6342 | 1.2579 | 0.0009 | 0.251 |
| 114 | 5.28 | 0.1990 | 0.5485 | 1.0877 | 0.0004 | 0.290 |
| 115 | 5.51 | 0.1791 | 0.4956 | 0.9832 | 0.0003 | 0.321 |
| 116 | 5.57 | 0.1249 | 0.3518 | 0.6993 | 0.0036 | 0.448 |
| 117 | 5.63 | 0.1149 | 0.3176 | 0.6301 | 0.0046 | 0.494 |
| 118 | 5.64 | 0.1025 | 0.2992 | 0.5970 | 0.0245 | 0.492 |
| 119 | 5.68 | 0.1022 | 0.2900 | 0.5769 | 0.0014 | 0.546 |
| 120 | 5.75 | 0.1120 | 0.3120 | 0.6194 | 0.0137 | 0.489 |
| 121 | 5.93 | 0.1764 | 0.4839 | 0.9590 | 0.0033 | 0.327 |
| 122 | 6.06 | 0.1469 | 0.4014 | 0.7952 | 0.0014 | 0.395 |
| 123 | 6.56 | 0.0766 | 0.2053 | 0.4057 | 0.0161 | 0.719 |
| 124 | 6.60 | 0.0519 | 0.1386 | 0.2738 | 0.0091 | 1.08 |
| 125 | 6.64 | 0.0521 | 0.1405 | 0.2778 | 0.0470 | 0.849 |
| 126 | 6.77 | 0.0457 | 0.1203 | 0.2374 | 0.0099 | 1.22 |
| 127 | 6.77 | 0.0448 | 0.1190 | 0.2350 | 0.0171 | 1.17 |
| 128 | 6.99 | 0.0370 | 0.0965 | 0.1900 | 0.0049 | 1.57 |
| 129 | 7.04 | 0.0393 | 0.1023 | 0.2016 | 0.0179 | 1.32 |
| 130 | 7.05 | 0.0432 | 0.1120 | 0.2204 | 0.0106 | 1.30 |
| 131 | 7.20 | 0.0531 | 0.1388 | 0.2735 | 0.0000 | 1.15 |
| 132 | 7.24 | 0.0565 | 0.1473 | 0.2902 | 0.0066 | 1.03 |

Over the whole mesh at 300 K, with the branches numbered by frequency and the means weighted by heat capacity:

| Branch | Mean THz | Heat capacity (kJ/(m³ K)) | Mean speed (km/s) | Mean width (THz) | Particle conductivity (mW/(m K)) |
| --- | --- | --- | --- | --- | --- |
| 1 | 0.58 | 10.8 | 0.757 | 0.1319 | 11.9 |
| 2 | 0.68 | 10.8 | 0.884 | 0.0983 | 20.8 |
| 3 | 0.81 | 10.8 | 0.662 | 0.1425 | 5.9 |
| 4 | 0.88 | 10.9 | 0.611 | 0.1542 | 6.0 |
| 5 | 1.00 | 10.9 | 0.716 | 0.1036 | 6.7 |
| 6 | 1.08 | 10.9 | 0.619 | 0.0812 | 4.2 |
| 7 | 1.16 | 10.9 | 0.503 | 0.0966 | 3.5 |
| 8 | 1.23 | 10.9 | 0.525 | 0.1180 | 2.2 |
| 9 | 1.29 | 10.9 | 0.520 | 0.1171 | 2.1 |
| 10 | 1.35 | 10.9 | 0.462 | 0.1224 | 1.5 |
| 11 | 1.41 | 10.9 | 0.343 | 0.1242 | 0.8 |
| 12 | 1.45 | 10.9 | 0.337 | 0.1253 | 0.7 |
| 13 | 1.49 | 10.9 | 0.286 | 0.1265 | 0.6 |
| 14 | 1.53 | 10.9 | 0.294 | 0.1331 | 0.6 |
| 15 | 1.56 | 10.9 | 0.298 | 0.1328 | 0.6 |
| 16 | 1.59 | 10.9 | 0.280 | 0.1324 | 0.7 |
| 17 | 1.63 | 10.9 | 0.272 | 0.1296 | 0.5 |
| 18 | 1.66 | 10.9 | 0.261 | 0.1256 | 0.5 |
| 19 | 1.70 | 10.9 | 0.263 | 0.1151 | 0.5 |
| 20 | 1.73 | 10.9 | 0.280 | 0.1149 | 0.5 |
| 21 | 1.76 | 10.9 | 0.252 | 0.1009 | 0.5 |
| 22 | 1.80 | 10.9 | 0.255 | 0.1094 | 0.5 |
| 23 | 1.83 | 10.9 | 0.241 | 0.1037 | 0.5 |
| 24 | 1.87 | 10.9 | 0.264 | 0.1140 | 0.5 |
| 25 | 1.90 | 10.9 | 0.221 | 0.1119 | 0.3 |
| 26 | 1.92 | 10.9 | 0.211 | 0.1227 | 0.3 |
| 27 | 1.95 | 10.9 | 0.229 | 0.1268 | 0.4 |
| 28 | 1.98 | 10.9 | 0.226 | 0.1203 | 0.3 |
| 29 | 2.01 | 10.9 | 0.223 | 0.1171 | 0.3 |
| 30 | 2.04 | 10.9 | 0.192 | 0.1222 | 0.2 |
| 31 | 2.06 | 10.9 | 0.210 | 0.1215 | 0.3 |
| 32 | 2.09 | 10.9 | 0.191 | 0.1241 | 0.2 |
| 33 | 2.11 | 10.8 | 0.206 | 0.1176 | 0.3 |
| 34 | 2.14 | 10.8 | 0.207 | 0.1229 | 0.3 |
| 35 | 2.17 | 10.8 | 0.173 | 0.1292 | 0.2 |
| 36 | 2.19 | 10.8 | 0.172 | 0.1220 | 0.2 |
| 37 | 2.21 | 10.8 | 0.172 | 0.1272 | 0.2 |
| 38 | 2.25 | 10.8 | 0.194 | 0.1332 | 0.2 |
| 39 | 2.27 | 10.8 | 0.197 | 0.1361 | 0.2 |
| 40 | 2.30 | 10.8 | 0.219 | 0.1310 | 0.3 |
| 41 | 2.33 | 10.8 | 0.257 | 0.1320 | 0.4 |
| 42 | 2.36 | 10.8 | 0.209 | 0.1367 | 0.3 |
| 43 | 2.39 | 10.8 | 0.237 | 0.1411 | 0.3 |
| 44 | 2.41 | 10.8 | 0.224 | 0.1387 | 0.3 |
| 45 | 2.44 | 10.8 | 0.222 | 0.1361 | 0.3 |
| 46 | 2.47 | 10.8 | 0.232 | 0.1365 | 0.3 |
| 47 | 2.50 | 10.8 | 0.274 | 0.1420 | 0.4 |
| 48 | 2.53 | 10.8 | 0.308 | 0.1379 | 0.6 |
| 49 | 2.56 | 10.8 | 0.288 | 0.1340 | 0.5 |
| 50 | 2.60 | 10.8 | 0.315 | 0.1318 | 0.6 |
| 51 | 2.63 | 10.8 | 0.289 | 0.1294 | 0.5 |
| 52 | 2.66 | 10.8 | 0.287 | 0.1300 | 0.5 |
| 53 | 2.69 | 10.8 | 0.251 | 0.1246 | 0.4 |
| 54 | 2.72 | 10.8 | 0.294 | 0.1213 | 0.5 |
| 55 | 2.76 | 10.8 | 0.278 | 0.1230 | 0.5 |
| 56 | 2.81 | 10.8 | 0.274 | 0.1262 | 0.4 |
| 57 | 2.85 | 10.8 | 0.247 | 0.1374 | 0.3 |
| 58 | 2.88 | 10.8 | 0.209 | 0.1317 | 0.3 |
| 59 | 2.91 | 10.8 | 0.221 | 0.1272 | 0.3 |
| 60 | 2.94 | 10.8 | 0.216 | 0.1387 | 0.3 |
| 61 | 2.98 | 10.7 | 0.258 | 0.1419 | 0.4 |
| 62 | 3.02 | 10.7 | 0.222 | 0.1486 | 0.3 |
| 63 | 3.06 | 10.7 | 0.203 | 0.1567 | 0.2 |
| 64 | 3.09 | 10.7 | 0.202 | 0.1529 | 0.2 |
| 65 | 3.14 | 10.7 | 0.239 | 0.1597 | 0.3 |
| 66 | 3.17 | 10.7 | 0.301 | 0.1589 | 0.4 |
| 67 | 3.22 | 10.7 | 0.276 | 0.1597 | 0.5 |
| 68 | 3.25 | 10.7 | 0.288 | 0.1630 | 0.4 |
| 69 | 3.30 | 10.7 | 0.251 | 0.1738 | 0.3 |
| 70 | 3.34 | 10.7 | 0.229 | 0.1718 | 0.3 |
| 71 | 3.38 | 10.7 | 0.252 | 0.1871 | 0.3 |
| 72 | 3.42 | 10.7 | 0.218 | 0.2010 | 0.2 |
| 73 | 3.45 | 10.7 | 0.195 | 0.1838 | 0.1 |
| 74 | 3.49 | 10.7 | 0.238 | 0.1923 | 0.2 |
| 75 | 3.53 | 10.7 | 0.176 | 0.1962 | 0.1 |
| 76 | 3.57 | 10.7 | 0.201 | 0.2182 | 0.1 |
| 77 | 3.60 | 10.7 | 0.214 | 0.2185 | 0.2 |
| 78 | 3.64 | 10.6 | 0.209 | 0.2154 | 0.2 |
| 79 | 3.70 | 10.6 | 0.205 | 0.2256 | 0.2 |
| 80 | 3.74 | 10.6 | 0.233 | 0.2469 | 0.2 |
| 81 | 3.78 | 10.6 | 0.255 | 0.2337 | 0.3 |
| 82 | 3.83 | 10.6 | 0.232 | 0.2358 | 0.2 |
| 83 | 3.88 | 10.6 | 0.239 | 0.2305 | 0.2 |
| 84 | 3.92 | 10.6 | 0.318 | 0.2424 | 0.3 |
| 85 | 3.96 | 10.6 | 0.235 | 0.2497 | 0.2 |
| 86 | 3.99 | 10.6 | 0.218 | 0.2507 | 0.1 |
| 87 | 4.03 | 10.6 | 0.305 | 0.2491 | 0.3 |
| 88 | 4.07 | 10.6 | 0.251 | 0.2651 | 0.2 |
| 89 | 4.10 | 10.6 | 0.236 | 0.2597 | 0.2 |
| 90 | 4.16 | 10.6 | 0.291 | 0.2544 | 0.3 |
| 91 | 4.21 | 10.5 | 0.196 | 0.2439 | 0.1 |
| 92 | 4.25 | 10.5 | 0.123 | 0.2194 | 0.1 |
| 93 | 4.27 | 10.5 | 0.136 | 0.2246 | 0.1 |
| 94 | 4.33 | 10.5 | 0.184 | 0.2290 | 0.1 |
| 95 | 4.38 | 10.5 | 0.212 | 0.2411 | 0.1 |
| 96 | 4.42 | 10.5 | 0.211 | 0.2445 | 0.1 |
| 97 | 4.44 | 10.5 | 0.200 | 0.2502 | 0.1 |
| 98 | 4.49 | 10.5 | 0.266 | 0.2508 | 0.2 |
| 99 | 4.53 | 10.5 | 0.241 | 0.2575 | 0.2 |
| 100 | 4.56 | 10.5 | 0.195 | 0.2624 | 0.1 |
| 101 | 4.58 | 10.5 | 0.210 | 0.2628 | 0.1 |
| 102 | 4.62 | 10.5 | 0.219 | 0.2628 | 0.1 |
| 103 | 4.65 | 10.5 | 0.251 | 0.2585 | 0.2 |
| 104 | 4.68 | 10.5 | 0.241 | 0.2507 | 0.2 |
| 105 | 4.73 | 10.4 | 0.314 | 0.2892 | 0.2 |
| 106 | 4.78 | 10.4 | 0.314 | 0.3105 | 0.2 |
| 107 | 4.82 | 10.4 | 0.286 | 0.2962 | 0.2 |
| 108 | 4.87 | 10.4 | 0.277 | 0.3132 | 0.2 |
| 109 | 4.93 | 10.4 | 0.387 | 0.3356 | 0.3 |
| 110 | 5.01 | 10.4 | 0.421 | 0.4260 | 0.3 |
| 111 | 5.08 | 10.4 | 0.264 | 0.4280 | 0.1 |
| 112 | 5.14 | 10.4 | 0.323 | 0.4246 | 0.2 |
| 113 | 5.21 | 10.3 | 0.318 | 0.4115 | 0.2 |
| 114 | 5.29 | 10.3 | 0.349 | 0.4308 | 0.2 |
| 115 | 5.38 | 10.3 | 0.427 | 0.4031 | 0.3 |
| 116 | 5.50 | 10.3 | 0.404 | 0.3726 | 0.3 |
| 117 | 5.60 | 10.2 | 0.184 | 0.3397 | 0.1 |
| 118 | 5.66 | 10.2 | 0.182 | 0.3559 | 0.1 |
| 119 | 5.73 | 10.2 | 0.320 | 0.3828 | 0.2 |
| 120 | 5.82 | 10.2 | 0.244 | 0.3626 | 0.1 |
| 121 | 5.92 | 10.2 | 0.287 | 0.3753 | 0.2 |
| 122 | 6.12 | 10.1 | 0.317 | 0.3482 | 0.2 |
| 123 | 6.52 | 10.0 | 0.147 | 0.1719 | 0.1 |
| 124 | 6.56 | 10.0 | 0.171 | 0.1890 | 0.1 |
| 125 | 6.65 | 10.0 | 0.097 | 0.1841 | 0.0 |
| 126 | 6.75 | 9.9 | 0.178 | 0.1618 | 0.1 |
| 127 | 6.88 | 9.9 | 0.262 | 0.1477 | 0.5 |
| 128 | 6.97 | 9.9 | 0.167 | 0.1325 | 0.1 |
| 129 | 7.04 | 9.9 | 0.181 | 0.1288 | 0.2 |
| 130 | 7.13 | 9.8 | 0.218 | 0.1430 | 0.3 |
| 131 | 7.32 | 9.8 | 0.312 | 0.1219 | 0.6 |
| 132 | 7.40 | 9.8 | 0.380 | 0.1568 | 0.7 |

The heat capacity comes to 1.40 MJ/(m³ K), and the last column to 0.100 W/(m K). The mean mode moves at 0.28 km/s and has a width of 0.19 THz, against a mean spacing between branches of 7.49/132 = 0.057 THz. Weighted by the particle conductivity, the median speed is 1.01 km/s, the median lifetime 2.1 ps and the median mean free path 2.1 nm.

#### The conductivity

Conductivities are in W/(m K). x, y and z are the Cartesian axes in which the conventional cell's unit vectors are a = (1.000, 0.000, 0.000), b = (0.166, 0.986, −0.015), c = (0.304, 0.268, 0.914).

| T (K) | xx | yy | zz | yz | xz | xy | Mean as particles | Mean between branches | Mean in total | Width ÷ frequency, capped at 100%, mean by heat capacity |
| --- | --- | --- | --- | --- | --- | --- | --- | --- | --- | --- |
| 50 | 1.007 | 0.659 | 0.602 | −0.197 | −0.002 | −0.018 | 0.635 | 0.121 | 0.756 | 1.0% |
| 100 | 0.734 | 0.430 | 0.420 | −0.107 | 0.001 | −0.009 | 0.299 | 0.229 | 0.528 | 2.1% |
| 150 | 0.644 | 0.375 | 0.376 | −0.085 | 0.001 | −0.006 | 0.199 | 0.266 | 0.465 | 3.1% |
| 200 | 0.588 | 0.350 | 0.354 | −0.074 | 0.001 | −0.004 | 0.150 | 0.281 | 0.431 | 4.1% |
| 300 | 0.517 | 0.326 | 0.329 | −0.063 | 0.001 | −0.003 | 0.100 | 0.290 | 0.391 | 6.2% |
| 400 | 0.472 | 0.314 | 0.315 | −0.057 | 0.001 | −0.002 | 0.075 | 0.292 | 0.367 | 8.3% |
| 500 | 0.439 | 0.306 | 0.305 | −0.052 | 0.001 | −0.001 | 0.060 | 0.290 | 0.350 | 10.3% |
| 600 | 0.414 | 0.301 | 0.298 | −0.049 | 0.001 | −0.001 | 0.050 | 0.287 | 0.338 | 12.4% |
| 750 | 0.386 | 0.295 | 0.288 | −0.045 | 0.000 | −0.001 | 0.040 | 0.283 | 0.323 | 15.5% |
| 900 | 0.364 | 0.290 | 0.281 | −0.042 | 0.000 | −0.001 | 0.034 | 0.278 | 0.312 | 18.5% |

At 300 K the principal values are 0.265, 0.390 and 0.517, and the terms between branches give 74% of the mean. From 300 to 600 K the mean goes as T to the power −0.21, where particles with a classical heat capacity would give −1. The value at 50 K hangs on few modes, and is the least sure.

With the heat capacity C, the mean conductivity gives the diffusivity κ/C, which sets how fast a change of temperature spreads, and the effusivity √(κC), which sets how much heat a surface takes up.

| T (K) | κ (W/(m K)) | C (MJ/(m³ K)) | Diffusivity (mm²/s) | Effusivity (W √s/(m² K)) |
| --- | --- | --- | --- | --- |
| 100 | 0.528 | 1.14 | 0.465 | 770 |
| 300 | 0.391 | 1.40 | 0.279 | 740 |
| 600 | 0.338 | 1.43 | 0.235 | 700 |

#### Which phonons carry it

| Frequency (THz) | Particle conductivity at 300 K (mW/(m K)) |
| --- | --- |
| 0.00 to 0.37 | 7.6 |
| 0.37 to 0.75 | 31.7 |
| 0.75 to 1.12 | 17.8 |
| 1.12 to 1.50 | 9.5 |
| 1.50 to 1.87 | 5.9 |
| 1.87 to 2.25 | 3.6 |
| 2.25 to 2.62 | 4.6 |
| 2.62 to 2.99 | 4.4 |
| 2.99 to 3.37 | 3.0 |
| 3.37 to 3.74 | 1.5 |
| 3.74 to 4.12 | 2.0 |
| 4.12 to 4.49 | 1.2 |
| 4.49 to 4.87 | 1.7 |
| 4.87 to 5.24 | 1.3 |
| 5.24 to 5.61 | 0.9 |
| 5.61 to 5.99 | 0.6 |
| 5.99 to 6.36 | 0.2 |
| 6.36 to 6.74 | 0.3 |
| 6.74 to 7.11 | 0.9 |
| 7.11 to 7.49 | 1.5 |

| Mean free path up to (nm) | Share of the particle conductivity |
| --- | --- |
| 0.12 | 1.0% |
| 0.24 | 7.0% |
| 0.48 | 21.3% |
| 0.96 | 38.0% |
| 1.9 | 49.2% |
| 3.9 | 61.1% |
| 7.7 | 68.3% |
| 15 | 90.7% |

Walls a distance L apart add a rate of about v/L to each mode. This is the mean conductivity with them, taking the terms between branches as unchanged, beside that of an isotopically pure crystal.

| T (K) | Large crystal | L = 10 nm | L = 30 nm | L = 100 nm | L = 1,000 nm | No isotopes |
| --- | --- | --- | --- | --- | --- | --- |
| 100 | 0.528 | 0.388 | 0.440 | 0.486 | 0.522 | 0.530 |
| 300 | 0.391 | 0.365 | 0.378 | 0.386 | 0.390 | 0.391 |
| 600 | 0.338 | 0.329 | 0.334 | 0.336 | 0.338 | 0.338 |

#### Convergence

At 300 K, as means over directions in W/(m K):

| Run | Wave vectors | Range of the constants (Å) | As particles | Between branches | Total |
| --- | --- | --- | --- | --- | --- |
| Main | 96 | 6.53 | 0.100 | 0.290 | 0.391 |
| Coarser mesh | 45 | 6.53 | 0.100 | 0.288 | 0.388 |
| Coarser mesh and shorter range | 45 | 5.36 | 0.102 | 0.288 | 0.390 |

The runs' differences give an error bar on the mean at 300 K. Where the finer mesh gives more, what a mesh misses is taken to go as its spacing.

| Source | Arithmetic | Change (W/(m K)) |
| --- | --- | --- |
| Mesh, carried on to an endless one | (0.391 − 0.388)/(∛(96/45) − 1) | 0.010 |
| Range of the constants | 0.390 − 0.388 | 0.002 |

The root of the sum of their squares is 0.010 W/(m K).

A finite mesh misses the longest sound waves, and relaxation times treat collisions that keep the crystal momentum as if they resisted the flow. Both tend to make the value too low, and leaving out four-phonon scattering and defects makes it too high.

### The polymorph's values

| T (K) | Mean over directions (W/(m K)) | Share from coherence between branches | Spread among orderings |
| --- | --- | --- | --- |
| 100 | 0.609 | 34% | 0.030 |
| 200 | 0.457 | 58% | 0.010 |
| 300 | 0.406 | 68% | 0.0059 |
| 600 | 0.345 | 81% | 0.0027 |
| 900 | 0.316 | 87% | 0.0017 |

At 300 K the mean is 0.41 ± 0.05 W/(m K). That bar is the mean's alone, and covers the mesh and the range of the third-order constants, but those constants weren't tested against DFT for ordering F3-3 or ordering F3-1. It doesn't cover the harmonic supercell's size, four-phonon scattering, the shift of frequencies with temperature or defects, which may matter more.

At 300 K ordering F3-3 conducts 0.502, 0.369 and 0.351 W/(m K) along its conventional axes a, b and c. Half of its particle part comes from mean free paths under 9.2 nm, and grains of 30 nm would bring the average over the orderings down to 0.378 W/(m K).

The error bar is the weighted mean of the orderings' own, which are 0.059 for ordering F3-3 and 0.010 for ordering F3-1. The potential has no spins, so magnetic order, its heat capacity and its coupling to the lattice are left out. In ordering F3-3 54% of the rms force at 600 K isn't harmonic, so its values at that temperature and above are rough. For Mn in ordering F3-3 42% of the rms force isn't harmonic at 300 K, so that element's motion is rough from there. In ordering F3-1 93% of the rms force at 600 K isn't harmonic, so its values at that temperature and above are rough. For Br in ordering F3-1 42% of the rms force isn't harmonic at 300 K, so that element's motion is rough from there. No separate long-range electric term is added to the phonons, so the splitting of longitudinal from transverse optical modes is missing at Γ and rough near it. The values are for a perfect crystal, and assume that the phase survives at each temperature.



Further known sources of error: the mesh of k-points or wave vectors.

## Inelastic neutron scattering of polymorph F3

The phonons here are calculated in the learned interatomic potential that was used for the structure search.

A neutron that creates a phonon loses that phonon's energy, so the scattering at each momentum transfer Q maps the spectrum. For one mode of angular frequency ω and eigenvector e, the strength is |Σ b·exp(−Q·U·Q/2)·(Q·e)/√m|²·(n + 1)·ħ/(2ω). Σ runs over the primitive cell's N atoms, b is the natural element's coherent scattering length in pymatgen's table, U the atom's mean square displacement, m its mass and n the mode's occupation. The dynamical matrix is taken at Q with the atoms' positions in its phases, so e already holds the phase factor through which the atoms interfere. S(Q, E) is the sum of the strengths in an energy bin, averaged over the directions of Q, and divided by N and by the bin's width. Modes under 0.1 THz are left out.

Polymorph F3 is an ensemble of orderings. This covers ordering F3-3 (P1, 44 atoms) and ordering F3-1 (P1, 44 atoms), which stand for 87% and 12% of its weight at 300 K, each for itself and for any uncalculated orderings that are assigned to it.

### Ordering F3-3

The phonons are the learned potential's, from a supercell of 1408 atoms. In each of 40 shells of Q, 0.25 1/Å thick, 100 vectors were drawn at random. The table gives S(Q, E) in thousandths of fm² per meV and atom, averaged over ranges of Q in 1/Å. Empty rows are skipped. Below the optical modes the scattering comes from few of the vectors, and is the least sure. Warming fills the low modes, but its thermal factor also weakens every one-phonon line, so the warm spectrum can lie under the cold one at high energies.

| Energy (meV) | 20 K, Q 0 to 2 | 20 K, Q 2 to 4 | 20 K, Q 4 to 6 | 20 K, Q 6 to 8 | 20 K, Q 8 to 10 | 300 K, Q 2 to 10 |
| --- | --- | --- | --- | --- | --- | --- |
| 0.0 to 0.8 | 0.1 | 0.1 | 28.5 | 1.5 | 79.0 | 139.5 |
| 0.8 to 1.6 | 2.2 | 6.5 | 20.5 | 87.2 | 165.0 | 263.0 |
| 1.6 to 2.4 | 3.0 | 25.8 | 43.3 | 92.6 | 175.4 | 301.9 |
| 2.4 to 3.3 | 5.3 | 45.5 | 81.0 | 139.6 | 234.7 | 400.7 |
| 3.3 to 4.1 | 7.1 | 49.3 | 122.7 | 213.8 | 364.3 | 477.6 |
| 4.1 to 4.9 | 9.5 | 58.4 | 143.3 | 277.1 | 403.6 | 481.0 |
| 4.9 to 5.7 | 8.7 | 61.1 | 151.9 | 295.0 | 396.3 | 446.1 |
| 5.7 to 6.5 | 11.2 | 69.7 | 190.1 | 337.6 | 499.7 | 477.8 |
| 6.5 to 7.3 | 12.9 | 77.1 | 204.0 | 372.8 | 561.0 | 484.9 |
| 7.3 to 8.1 | 12.1 | 75.2 | 197.2 | 351.4 | 522.1 | 427.6 |
| 8.1 to 9.0 | 12.6 | 80.0 | 207.9 | 384.5 | 577.0 | 438.2 |
| 9.0 to 9.8 | 11.2 | 70.7 | 184.0 | 333.4 | 510.5 | 361.7 |
| 9.8 to 10.6 | 9.9 | 63.6 | 156.7 | 297.5 | 428.1 | 295.7 |
| 10.6 to 11.4 | 7.9 | 47.6 | 127.9 | 235.6 | 344.9 | 223.8 |
| 11.4 to 12.2 | 5.6 | 35.6 | 91.0 | 169.4 | 249.0 | 154.4 |
| 12.2 to 13.0 | 6.4 | 37.1 | 101.4 | 180.9 | 272.0 | 154.5 |
| 13.0 to 13.8 | 5.0 | 29.7 | 75.7 | 135.9 | 191.9 | 107.6 |
| 13.8 to 14.7 | 4.7 | 26.9 | 70.3 | 124.4 | 180.7 | 95.9 |
| 14.7 to 15.5 | 5.0 | 28.2 | 73.5 | 132.4 | 193.9 | 97.1 |
| 15.5 to 16.3 | 3.9 | 22.1 | 56.3 | 105.8 | 157.2 | 76.3 |
| 16.3 to 17.1 | 4.1 | 26.7 | 69.6 | 125.5 | 187.1 | 88.6 |
| 17.1 to 17.9 | 4.2 | 26.2 | 66.0 | 117.1 | 175.5 | 80.7 |
| 17.9 to 18.7 | 3.5 | 22.9 | 61.0 | 104.0 | 158.4 | 71.9 |
| 18.7 to 19.5 | 2.3 | 16.4 | 44.4 | 79.2 | 117.8 | 52.3 |
| 19.5 to 20.4 | 1.8 | 14.1 | 38.1 | 66.5 | 99.6 | 44.1 |
| 20.4 to 21.2 | 1.2 | 11.3 | 27.8 | 48.2 | 74.8 | 31.7 |
| 21.2 to 22.0 | 0.6 | 7.4 | 17.9 | 31.0 | 47.7 | 20.9 |
| 22.0 to 22.8 | 0.8 | 8.8 | 23.4 | 44.6 | 62.1 | 27.9 |
| 22.8 to 23.6 | 0.9 | 9.7 | 25.1 | 41.9 | 61.3 | 27.5 |
| 23.6 to 24.4 | 0.6 | 5.5 | 14.2 | 26.5 | 42.6 | 17.3 |
| 24.4 to 25.2 | 0.2 | 2.8 | 7.9 | 13.4 | 19.3 | 8.5 |
| 25.2 to 26.1 | 0.2 | 2.6 | 6.1 | 11.0 | 17.6 | 7.0 |
| 26.1 to 26.9 | 0.2 | 2.9 | 7.2 | 11.8 | 19.0 | 7.7 |
| 26.9 to 27.7 | 0.2 | 2.9 | 7.8 | 13.7 | 19.2 | 7.6 |
| 27.7 to 28.5 | 0.4 | 5.9 | 14.4 | 23.4 | 36.7 | 13.8 |
| 28.5 to 29.3 | 0.4 | 5.7 | 14.7 | 24.3 | 35.5 | 13.6 |
| 29.3 to 30.1 | 0.3 | 4.0 | 9.2 | 15.3 | 22.5 | 8.5 |
| 30.1 to 30.9 | 0.4 | 4.9 | 12.6 | 20.5 | 31.9 | 11.6 |
| 30.9 to 31.7 | 0.2 | 2.6 | 6.9 | 12.4 | 17.1 | 6.5 |

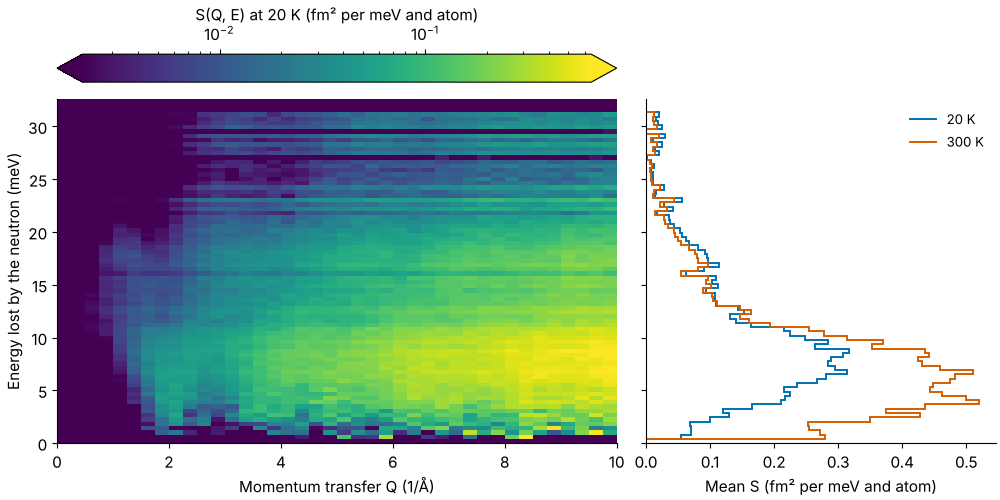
The coherent one-phonon scattering by a powder of ordering F3-3 at 20 K (left, on a logarithmic scale), and its mean over Q from 2 to 10 1/Å at two temperatures (right). The speckle comes from sampling 100 vectors in each shell of Q.

These are the peaks of the mean spectrum at 20 K. A peak is a bin, 0.41 meV wide, that stands over three combined standard errors above the dip between it and any higher one. The search starts after the first bin that lies wholly above 0.1 THz, and at most the ten highest are listed.

| Energy (meV) | THz | S (fm² per meV and atom) | Standard error of S over ten batches of directions |
| --- | --- | --- | --- |
| 6.7 | 1.62 | 0.3130 | ±0.0042 |
| 8.8 | 2.12 | 0.3166 | ±0.0034 |
| 9.6 | 2.31 | 0.2848 | ±0.0030 |
| 12.4 | 3.00 | 0.1524 | ±0.0029 |
| 14.9 | 3.59 | 0.1116 | ±0.0018 |
| 15.7 | 3.79 | 0.1086 | ±0.0016 |
| 16.9 | 4.08 | 0.1134 | ±0.0011 |
| 22.2 | 5.36 | 0.0416 | ±0.0008 |
| 23.0 | 5.56 | 0.0557 | ±0.0007 |
| 29.1 | 7.04 | 0.0296 | ±0.0006 |

### Ordering F3-1

The phonons are the learned potential's, from a supercell of 1408 atoms. In each of 40 shells of Q, 0.25 1/Å thick, 100 vectors were drawn at random. The table gives S(Q, E) in thousandths of fm² per meV and atom, averaged over ranges of Q in 1/Å. Empty rows are skipped. Below the optical modes the scattering comes from few of the vectors, and is the least sure. Warming fills the low modes, but its thermal factor also weakens every one-phonon line, so the warm spectrum can lie under the cold one at high energies.

| Energy (meV) | 20 K, Q 0 to 2 | 20 K, Q 2 to 4 | 20 K, Q 4 to 6 | 20 K, Q 6 to 8 | 20 K, Q 8 to 10 | 300 K, Q 2 to 10 |
| --- | --- | --- | --- | --- | --- | --- |
| 0.0 to 0.8 | 0.6 | 1.1 | 2.8 | 17.9 | 50.2 | 73.9 |
| 0.8 to 1.6 | 2.8 | 6.8 | 30.0 | 86.1 | 205.3 | 299.6 |
| 1.6 to 2.4 | 4.5 | 38.5 | 78.0 | 149.3 | 278.5 | 444.3 |
| 2.4 to 3.2 | 8.0 | 68.2 | 147.6 | 266.1 | 373.9 | 550.1 |
| 3.2 to 4.0 | 10.6 | 69.2 | 161.5 | 298.9 | 419.2 | 482.0 |
| 4.0 to 4.8 | 7.4 | 52.4 | 118.8 | 256.4 | 326.6 | 396.2 |
| 4.8 to 5.6 | 8.5 | 52.6 | 140.0 | 248.3 | 369.3 | 380.4 |
| 5.6 to 6.4 | 11.3 | 70.7 | 187.6 | 352.4 | 520.7 | 480.5 |
| 6.4 to 7.3 | 12.6 | 73.3 | 203.4 | 353.1 | 528.1 | 448.1 |
| 7.3 to 8.1 | 11.3 | 69.1 | 181.5 | 337.2 | 500.1 | 392.7 |
| 8.1 to 8.9 | 11.9 | 78.1 | 198.7 | 352.2 | 529.7 | 395.3 |
| 8.9 to 9.7 | 11.3 | 67.4 | 172.2 | 327.0 | 486.3 | 334.5 |
| 9.7 to 10.5 | 9.9 | 63.2 | 159.0 | 299.4 | 428.3 | 293.1 |
| 10.5 to 11.3 | 8.0 | 50.7 | 132.7 | 243.1 | 359.1 | 226.2 |
| 11.3 to 12.1 | 6.9 | 41.1 | 106.2 | 196.2 | 292.5 | 173.3 |
| 12.1 to 12.9 | 6.2 | 36.0 | 92.2 | 171.4 | 256.2 | 144.2 |
| 12.9 to 13.7 | 4.9 | 27.8 | 73.5 | 132.5 | 195.2 | 102.7 |
| 13.7 to 14.5 | 5.0 | 27.4 | 73.4 | 134.2 | 189.3 | 96.0 |
| 14.5 to 15.3 | 4.7 | 25.8 | 68.9 | 117.6 | 172.4 | 84.2 |
| 15.3 to 16.1 | 4.0 | 23.9 | 57.8 | 106.9 | 165.1 | 76.4 |
| 16.1 to 16.9 | 3.6 | 23.1 | 55.9 | 104.0 | 154.8 | 73.2 |
| 16.9 to 17.7 | 3.6 | 21.5 | 56.1 | 101.8 | 154.3 | 66.1 |
| 17.7 to 18.5 | 3.3 | 20.1 | 54.9 | 89.2 | 138.2 | 60.4 |
| 18.5 to 19.3 | 3.8 | 25.1 | 64.8 | 111.0 | 172.4 | 72.2 |
| 19.3 to 20.1 | 2.4 | 18.0 | 47.3 | 84.7 | 121.9 | 52.4 |
| 20.1 to 20.9 | 1.0 | 11.4 | 29.9 | 54.1 | 74.3 | 32.6 |
| 20.9 to 21.8 | 0.9 | 11.4 | 30.7 | 50.3 | 75.2 | 32.4 |
| 21.8 to 22.6 | 0.6 | 6.9 | 18.2 | 29.9 | 44.0 | 18.5 |
| 22.6 to 23.4 | 0.6 | 7.4 | 18.6 | 33.5 | 49.8 | 19.1 |
| 23.4 to 24.2 | 0.8 | 9.4 | 22.9 | 40.5 | 61.4 | 23.0 |
| 24.2 to 25.0 | 0.4 | 4.6 | 11.4 | 20.6 | 31.9 | 11.8 |
| 25.0 to 25.8 | 0.3 | 3.3 | 8.5 | 15.3 | 24.4 | 8.9 |
| 25.8 to 26.6 | 0.0 | 0.0 | 0.0 | 0.2 | 0.2 | 0.1 |
| 26.6 to 27.4 | 0.4 | 6.1 | 15.5 | 26.0 | 39.0 | 14.5 |
| 27.4 to 28.2 | 0.4 | 6.5 | 17.7 | 28.1 | 40.9 | 15.7 |
| 28.2 to 29.0 | 0.4 | 5.8 | 14.4 | 22.6 | 35.4 | 12.6 |
| 29.0 to 29.8 | 0.4 | 5.3 | 14.5 | 23.5 | 34.4 | 12.7 |
| 29.8 to 30.6 | 0.3 | 3.9 | 9.4 | 13.6 | 23.7 | 8.2 |
| 30.6 to 31.4 | 0.1 | 2.1 | 5.4 | 10.1 | 13.5 | 5.2 |

These are the peaks of the mean spectrum at 20 K. A peak is a bin, 0.40 meV wide, that stands over three combined standard errors above the dip between it and any higher one. The search starts after the first bin that lies wholly above 0.1 THz, and at most the ten highest are listed.

| Energy (meV) | THz | S (fm² per meV and atom) | Standard error of S over ten batches of directions |
| --- | --- | --- | --- |
| 3.4 | 0.83 | 0.3076 | ±0.0092 |
| 6.2 | 1.51 | 0.3056 | ±0.0079 |
| 8.7 | 2.09 | 0.2936 | ±0.0048 |
| 11.9 | 2.87 | 0.1818 | ±0.0036 |
| 14.7 | 3.55 | 0.1119 | ±0.0017 |
| 15.5 | 3.75 | 0.0954 | ±0.0015 |
| 16.3 | 3.94 | 0.0874 | ±0.0016 |
| 17.5 | 4.24 | 0.0924 | ±0.0014 |
| 19.1 | 4.63 | 0.0949 | ±0.0009 |
| 21.5 | 5.21 | 0.0467 | ±0.0013 |

### Limits

As a test, six supercells were drawn from the harmonic phonons' own distribution of displacements, with zero-point motion. This is the rms force that the harmonic constants miss in them, as a share of the whole, at the first of 100, 300 and 600 K where it passes 40%. The test's supercell is smaller than the phonons', and has harmonic constants of its own. A large share need not shift an element's mean frequency much.

| T (K) | All atoms of ordering F3-3 | K | Mn | Se | Br |
| --- | --- | --- | --- | --- | --- |
| 300 | 38% | 35% | 42% | 27% | 42% |
| 600 | 54% | 56% | 56% | 38% | 59% |

| T (K) | All atoms of ordering F3-1 | K | Mn | Se | Br |
| --- | --- | --- | --- | --- | --- |
| 300 | 38% | 37% | 40% | 26% | 42% |
| 600 | 93% | 51% | 96% | 42% | 95% |

The bars cover the sampling alone. Incoherent scattering, absorption, scattering by several phonons and the modes' widths are left out, as is which Q and E an instrument can reach. In ordering F3-3 54% of the rms force at 600 K isn't harmonic, so its values at that temperature and above are rough. For Mn in ordering F3-3 42% of the rms force isn't harmonic at 300 K, so that element's motion is rough from there. In ordering F3-1 93% of the rms force at 600 K isn't harmonic, so its values at that temperature and above are rough. For Br in ordering F3-1 42% of the rms force isn't harmonic at 300 K, so that element's motion is rough from there. No separate long-range electric term is added to the phonons, so the splitting of longitudinal from transverse optical modes is missing at Γ and rough near it. The potential has no spins, and magnetic scattering is left out.

## Powder patterns and thermal motion of polymorph F3

DFT here is VASP in r²SCAN+rVV10.

The phonons here are calculated in the learned interatomic potential that was used for the structure search.

A powder pattern is how a laboratory would recognise the phase. The lines' places follow from the cell by Bragg's law, λ = 2d sin θ, and their strengths from the structure factor F = Σ f·exp(−2π² g·U·g)·exp(2πi g·r), summed over the atoms. Here g is the reciprocal vector of length 1/d, r an atom's place, U its tensor of mean square displacements, and f its scattering strength. For X-rays f starts at the atomic number and falls with sin θ/λ, and for neutrons it's a fixed length, which doesn't grow with the atomic number. Both come from standard tables for neutral, natural atoms. The wavelength is set to λ = 1.5406 Å (copper Kα₁) throughout.

Polymorph F3 is an ensemble of orderings. Patterns were simulated for ordering F3-3 (P1, 44 atoms) and ordering F3-1 (P1, 44 atoms), which stand for 87% and 12% of its weight at 300 K, each for itself and for any uncalculated orderings that are assigned to it. The drawn pattern is their sum with those weights. Each is a periodic ordering, so disorder within a crystal isn't included.

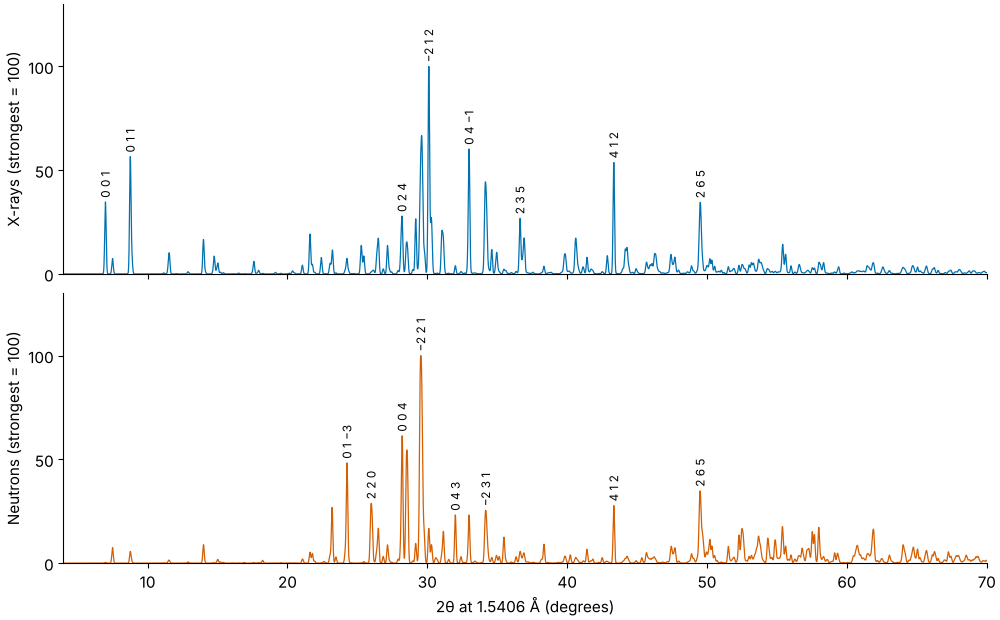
The calculated powder pattern of ordering F3-3 and ordering F3-1, added by their weights as separate crystallites, for X-rays (top) and neutrons (bottom). Lines are given a full width of 0.12°, and some strong peaks are labelled, in the conventional cell of ordering F3-3, by the reflection that adds the most at their top.

### Ordering F3-3

DFT's static cell, in P1, has a = 8.264, b = 12.346 and c = 13.579 Å, with α = 72.8°, β = 72.4° and γ = 80.4°. The thermal strain comes from the learned potential's phonons in twelve strained cells. To first order it is the elastic compliance times Σ E·γ/V, where E is a mode's energy with its zero-point part, γ its Grüneisen tensor and V the volume. At 300 K that gives 0.98%, 0.62% and 1.38% along a, b and c. The cell then has a = 8.345, b = 12.423 and c = 13.766 Å, with α = 72.3°, β = 72.5° and γ = 80.2°, which is 2.7% larger in volume. The fractional coordinates are left as DFT's.

#### Thermal motion

An atom of mass m has U = Σ E·e·e*/(m·ω²), averaged over the mesh's wave vectors and summed over the branches, where E is a mode's energy with its zero-point part and e the atom's part of its eigenvector. These come from the learned potential's harmonic phonons, on a mesh of 10×6×6. A finite mesh misses a little of the longest waves' motion. At 300 K the distinct sites have the following, in Å², with B = 8π²U for the mean.

| Element and Wyckoff letter | x | y | z | Least U | Middle | Greatest | Mean U | B |
| --- | --- | --- | --- | --- | --- | --- | --- | --- |
| K a | 0.3467 | 0.0168 | 0.2942 | 0.0202 | 0.0216 | 0.0225 | 0.0214 | 1.69 |
| K a | 0.8644 | 0.5921 | 0.4504 | 0.0265 | 0.0484 | 0.0555 | 0.0435 | 3.43 |
| K a | 0.7944 | 0.3803 | 0.7280 | 0.0189 | 0.0212 | 0.0289 | 0.0230 | 1.82 |
| K a | 0.0450 | 0.9688 | 0.9167 | 0.0204 | 0.0248 | 0.0299 | 0.0250 | 1.98 |
| K a | 0.9973 | 0.3506 | 0.3227 | 0.0191 | 0.0216 | 0.0233 | 0.0213 | 1.68 |
| K a | 0.8548 | 0.9937 | 0.2875 | 0.0220 | 0.0246 | 0.0351 | 0.0272 | 2.15 |
| K a | 0.4664 | 0.7720 | 0.1711 | 0.0242 | 0.0441 | 0.0574 | 0.0419 | 3.31 |
| K a | 0.2956 | 0.3929 | 0.7089 | 0.0211 | 0.0217 | 0.0322 | 0.0250 | 1.97 |
| K a | 0.5474 | 0.9827 | 0.8982 | 0.0190 | 0.0220 | 0.0270 | 0.0227 | 1.79 |
| K a | 0.4842 | 0.3701 | 0.3293 | 0.0209 | 0.0233 | 0.0317 | 0.0253 | 2.00 |
| Mn a | 0.6537 | 0.6757 | 0.8053 | 0.0148 | 0.0226 | 0.0264 | 0.0213 | 1.68 |
| Mn a | 0.1754 | 0.1039 | 0.5938 | 0.0154 | 0.0169 | 0.0190 | 0.0171 | 1.35 |
| Mn a | 0.0051 | 0.8249 | 0.5789 | 0.0157 | 0.0201 | 0.0336 | 0.0231 | 1.83 |
| Mn a | 0.1771 | 0.2565 | 0.0354 | 0.0144 | 0.0193 | 0.0207 | 0.0182 | 1.43 |
| Mn a | 0.3370 | 0.4907 | 0.0679 | 0.0161 | 0.0186 | 0.0219 | 0.0189 | 1.49 |
| Mn a | 0.2281 | 0.6734 | 0.8022 | 0.0141 | 0.0230 | 0.0347 | 0.0239 | 1.89 |
| Mn a | 0.6728 | 0.1047 | 0.5929 | 0.0155 | 0.0163 | 0.0196 | 0.0171 | 1.35 |
| Mn a | 0.5039 | 0.8113 | 0.5778 | 0.0165 | 0.0179 | 0.0211 | 0.0185 | 1.46 |
| Mn a | 0.6505 | 0.2567 | 0.0375 | 0.0155 | 0.0175 | 0.0191 | 0.0174 | 1.37 |
| Mn a | 0.8426 | 0.5476 | 0.0407 | 0.0160 | 0.0201 | 0.0284 | 0.0215 | 1.70 |
| Se a | 0.3431 | 0.2761 | 0.1652 | 0.0140 | 0.0148 | 0.0158 | 0.0149 | 1.18 |
| Se a | 0.6967 | 0.8798 | 0.6577 | 0.0119 | 0.0142 | 0.0240 | 0.0167 | 1.32 |
| Se a | 0.6469 | 0.4872 | 0.9613 | 0.0122 | 0.0141 | 0.0222 | 0.0162 | 1.28 |
| Se a | 0.5157 | 0.6043 | 0.6879 | 0.0134 | 0.0193 | 0.0214 | 0.0180 | 1.42 |
| Se a | 0.1994 | 0.8759 | 0.6653 | 0.0122 | 0.0142 | 0.0229 | 0.0165 | 1.30 |
| Se a | 0.1445 | 0.4914 | 0.9538 | 0.0131 | 0.0137 | 0.0214 | 0.0161 | 1.27 |
| Br a | 0.9979 | 0.0891 | 0.4533 | 0.0152 | 0.0196 | 0.0216 | 0.0188 | 1.49 |
| Br a | 0.2044 | 0.0177 | 0.0942 | 0.0182 | 0.0197 | 0.0234 | 0.0204 | 1.61 |
| Br a | 0.8598 | 0.1116 | 0.7261 | 0.0142 | 0.0154 | 0.0199 | 0.0165 | 1.30 |
| Br a | 0.2217 | 0.5743 | 0.2301 | 0.0178 | 0.0250 | 0.0331 | 0.0253 | 2.00 |
| Br a | 0.9942 | 0.6076 | 0.6909 | 0.0172 | 0.0221 | 0.0418 | 0.0270 | 2.14 |
| Br a | 0.7476 | 0.5673 | 0.2310 | 0.0200 | 0.0233 | 0.0300 | 0.0244 | 1.93 |
| Br a | 0.1112 | 0.7939 | 0.3932 | 0.0195 | 0.0256 | 0.0308 | 0.0253 | 2.00 |
| Br a | 0.9883 | 0.2439 | 0.9063 | 0.0150 | 0.0165 | 0.0211 | 0.0175 | 1.38 |
| Br a | 0.1386 | 0.3358 | 0.5293 | 0.0187 | 0.0194 | 0.0224 | 0.0202 | 1.59 |
| Br a | 0.4985 | 0.1001 | 0.4498 | 0.0152 | 0.0198 | 0.0230 | 0.0193 | 1.53 |
| Br a | 0.6860 | 0.0219 | 0.0916 | 0.0180 | 0.0196 | 0.0222 | 0.0200 | 1.58 |
| Br a | 0.3514 | 0.1174 | 0.7235 | 0.0141 | 0.0156 | 0.0208 | 0.0169 | 1.33 |
| Br a | 0.8190 | 0.7620 | 0.9337 | 0.0174 | 0.0272 | 0.0499 | 0.0315 | 2.49 |
| Br a | 0.8392 | 0.2634 | 0.1755 | 0.0158 | 0.0194 | 0.0257 | 0.0203 | 1.60 |
| Br a | 0.3495 | 0.7591 | 0.9285 | 0.0186 | 0.0222 | 0.0257 | 0.0222 | 1.75 |
| Br a | 0.5920 | 0.7999 | 0.3843 | 0.0186 | 0.0233 | 0.0303 | 0.0241 | 1.90 |
| Br a | 0.4860 | 0.2492 | 0.8915 | 0.0147 | 0.0155 | 0.0197 | 0.0166 | 1.31 |
| Br a | 0.6575 | 0.3331 | 0.5287 | 0.0186 | 0.0190 | 0.0213 | 0.0196 | 1.55 |

| T (K) | Mean U of K | Mean U of Mn | Mean U of Se | Mean U of Br |
| --- | --- | --- | --- | --- |
| 0 | 0.0046 | 0.0030 | 0.0022 | 0.0028 |
| 100 | 0.0101 | 0.0072 | 0.0059 | 0.0076 |
| 200 | 0.0187 | 0.0133 | 0.0111 | 0.0144 |
| 300 | 0.0276 | 0.0197 | 0.0164 | 0.0214 |
| 400 | 0.0366 | 0.0261 | 0.0218 | 0.0285 |
| 600 | 0.0548 | 0.0390 | 0.0325 | 0.0426 |
| 900 | 0.0820 | 0.0585 | 0.0487 | 0.0639 |

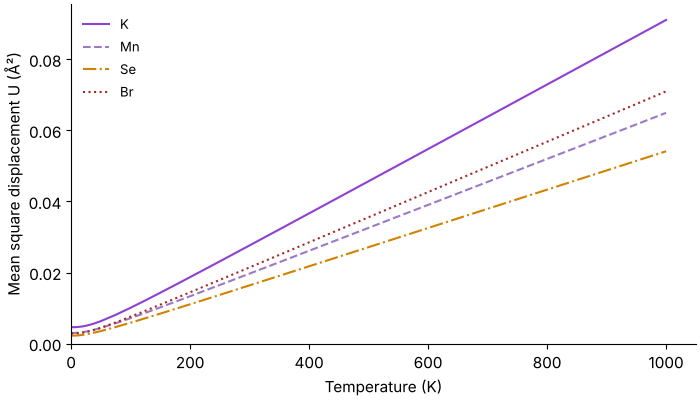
The harmonic mean square displacement along one direction in ordering F3-3, averaged over directions and over each element's atoms. What remains at 0 K is zero-point motion.

#### The strongest X-ray line, worked through

For 0 4 −1, d = 2.7132 Å, so 2θ = 32.99° and sin θ/λ = 0.1843 per Å. Each element's sum is over its atoms in the calculated cell of 44, and holds their phases and thermal factors.

| Element | f (electrons) | Sum, real part | Imaginary part |
| --- | --- | --- | --- |
| K | 14.20 | 5.451 | −3.176 |
| Mn | 19.55 | 4.921 | −4.564 |
| Se | 27.62 | 3.826 | −2.876 |
| Br | 28.46 | 10.024 | −5.202 |

Adding f times each sum gives |F| = 670.6 electrons. The line's strength is |F|² times the number of equivalent reflections, 2, times the Lorentz and polarisation factor (1 + cos²2θ)/(sin²θ·cos θ) = 22.0. Neutrons have the same form without the factor 1 + cos²2θ.

#### Lines

From 2θ = 3.1° to 70°, 403 distinct reflections reach 1% of the strongest for X-rays or for neutrons. These are the 150 strongest. Reflections that overlap are listed apart.

| h k l | d (Å) | 2θ (°) | Equivalents | X-ray F (electrons) | X-ray strength (strongest = 100) | Neutron F (fm) | Neutron strength (strongest = 100) |
| --- | --- | --- | --- | --- | --- | --- | --- |
| 0 0 1 | 12.6409 | 6.99 | 2 | 99.3 | 53.3 | 2.9 | 0.8 |
| 0 1 0 | 11.7888 | 7.49 | 2 | 49.4 | 11.4 | 14.5 | 16.3 |
| 0 1 1 | 10.0816 | 8.76 | 2 | 168.2 | 96.9 | 15.7 | 14.0 |
| 0 1 −1 | 7.6542 | 11.55 | 2 | 90.0 | 15.9 | 9.5 | 2.9 |
| 0 1 2 | 6.3248 | 13.99 | 2 | 110.2 | 16.2 | 9.3 | 1.9 |
| 0 0 2 | 6.3204 | 14.00 | 2 | 90.4 | 10.9 | 28.3 | 17.9 |
| 0 2 1 | 5.9965 | 14.76 | 2 | 110.5 | 14.6 | 2.5 | 0.1 |
| 0 2 0 | 5.8944 | 15.02 | 2 | 79.6 | 7.3 | 13.9 | 3.8 |
| 0 1 −2 | 5.0342 | 17.60 | 2 | 104.7 | 9.1 | 1.8 | 0.0 |
| 2 1 1 | 4.1110 | 21.60 | 2 | 165.5 | 14.9 | 24.7 | 5.8 |
| 2 0 1 | 4.1066 | 21.62 | 2 | 166.6 | 15.1 | 24.6 | 5.8 |
| 0 3 1 | 4.0766 | 21.78 | 2 | 118.5 | 7.5 | 35.0 | 11.5 |
| 0 3 2 | 3.8319 | 23.19 | 2 | 105.5 | 5.2 | 86.8 | 62.9 |
| 0 2 −2 | 3.8271 | 23.22 | 2 | 180.5 | 15.3 | 23.5 | 4.6 |
| 0 1 −3 | 3.6671 | 24.25 | 2 | 171.5 | 12.6 | 105.0 | 84.4 |
| 2 2 2 | 3.6670 | 24.25 | 2 | 11.8 | 0.1 | 47.1 | 17.0 |
| 2 −1 0 | 3.6624 | 24.28 | 2 | 9.7 | 0.0 | 51.6 | 20.3 |
| 2 0 −1 | 3.5242 | 25.25 | 2 | 173.2 | 11.8 | 3.5 | 0.1 |
| 2 1 3 | 3.5183 | 25.29 | 2 | 170.4 | 11.4 | 3.8 | 0.1 |
| 0 3 −1 | 3.4951 | 25.46 | 2 | 192.8 | 14.4 | 16.3 | 1.8 |
| 2 2 0 | 3.4297 | 25.96 | 2 | 49.8 | 0.9 | 82.9 | 46.3 |
| 2 −1 2 | 3.4180 | 26.05 | 2 | 60.3 | 1.3 | 85.0 | 48.3 |
| 2 1 −1 | 3.3783 | 26.36 | 2 | 7.8 | 0.0 | 32.5 | 6.9 |
| −2 1 1 | 3.3747 | 26.39 | 2 | 150.8 | 8.2 | 12.9 | 1.1 |
| 2 0 3 | 3.3683 | 26.44 | 2 | 25.3 | 0.2 | 33.3 | 7.2 |
| 0 3 3 | 3.3605 | 26.50 | 2 | 270.2 | 25.9 | 76.4 | 37.8 |
| 0 1 4 | 3.2815 | 27.15 | 2 | 264.9 | 23.7 | 59.8 | 22.1 |
| 2 3 2 | 3.1717 | 28.11 | 2 | 217.6 | 14.8 | 63.4 | 23.2 |
| 2 −2 0 | 3.1646 | 28.18 | 2 | 192.6 | 11.6 | 55.1 | 17.4 |
| 0 2 4 | 3.1624 | 28.20 | 2 | 252.0 | 19.8 | 86.5 | 42.9 |
| 0 0 4 | 3.1602 | 28.22 | 2 | 183.4 | 10.5 | 118.9 | 81.1 |
| 2 3 1 | 3.1298 | 28.50 | 2 | 237.6 | 17.2 | 126.9 | 90.7 |
| 2 −2 1 | 3.1200 | 28.59 | 2 | 222.2 | 14.9 | 122.2 | 83.6 |
| 0 2 −3 | 3.0600 | 29.16 | 2 | 252.2 | 18.5 | 50.3 | 13.6 |
| 0 4 1 | 3.0581 | 29.18 | 2 | 313.0 | 28.4 | 44.2 | 10.5 |
| 2 2 −1 | 3.0274 | 29.48 | 2 | 325.4 | 30.0 | 132.8 | 93.0 |
| 2 3 3 | 3.0256 | 29.50 | 2 | 289.0 | 23.6 | 106.2 | 59.5 |
| −2 2 1 | 3.0221 | 29.53 | 2 | 282.1 | 22.5 | 106.5 | 59.6 |
| 2 −1 3 | 3.0166 | 29.59 | 2 | 342.2 | 32.9 | 138.1 | 100.0 |
| 2 0 −2 | 3.0165 | 29.59 | 2 | 369.2 | 38.3 | 92.6 | 44.9 |
| 2 1 4 | 3.0101 | 29.65 | 2 | 366.1 | 37.5 | 93.5 | 45.7 |
| 0 4 2 | 2.9982 | 29.77 | 2 | 136.9 | 5.2 | 71.8 | 26.7 |
| 0 3 −2 | 2.9950 | 29.81 | 2 | 211.6 | 12.4 | 26.2 | 3.6 |
| −2 1 2 | 2.9673 | 30.09 | 2 | 577.5 | 90.4 | 64.2 | 20.9 |
| 2 2 4 | 2.9646 | 30.12 | 2 | 571.8 | 88.5 | 61.3 | 19.1 |
| 0 4 0 | 2.9472 | 30.30 | 2 | 323.9 | 28.0 | 59.3 | 17.6 |
| 2 1 −2 | 2.8794 | 31.03 | 2 | 299.9 | 22.8 | 38.6 | 7.1 |
| 2 0 4 | 2.8708 | 31.13 | 2 | 279.7 | 19.7 | 31.9 | 4.8 |
| 0 3 4 | 2.8688 | 31.15 | 2 | 159.3 | 6.4 | 83.7 | 33.4 |
| 0 4 3 | 2.7943 | 32.00 | 2 | 169.9 | 6.9 | 113.7 | 58.5 |
| 0 4 −1 | 2.7132 | 32.99 | 2 | 670.6 | 100.0 | 113.4 | 54.9 |
| 2 3 −1 | 2.6262 | 34.11 | 2 | 239.5 | 11.9 | 26.0 | 2.7 |
| 2 4 3 | 2.6256 | 34.12 | 2 | 305.7 | 19.3 | 55.6 | 12.4 |
| 2 4 1 | 2.6250 | 34.13 | 2 | 314.8 | 20.5 | 67.2 | 18.1 |
| −2 3 1 | 2.6211 | 34.18 | 2 | 302.7 | 18.9 | 57.3 | 13.1 |
| 2 2 −2 | 2.6196 | 34.20 | 2 | 138.9 | 4.0 | 58.5 | 13.7 |
| 2 −3 1 | 2.6168 | 34.24 | 2 | 322.8 | 21.4 | 70.2 | 19.6 |
| 2 −2 3 | 2.6168 | 34.24 | 2 | 239.1 | 11.7 | 26.2 | 2.7 |
| 2 −1 4 | 2.6108 | 34.32 | 2 | 122.9 | 3.1 | 53.0 | 11.2 |
| 0 2 5 | 2.5899 | 34.61 | 2 | 318.7 | 20.4 | 40.8 | 6.5 |
| −2 1 3 | 2.5661 | 34.94 | 2 | 198.6 | 7.7 | 29.7 | 3.4 |
| 2 2 5 | 2.5627 | 34.99 | 2 | 212.3 | 8.8 | 30.8 | 3.6 |
| 0 3 −3 | 2.5514 | 35.14 | 2 | 50.9 | 0.5 | 43.2 | 7.1 |
| 0 0 5 | 2.5282 | 35.48 | 2 | 125.4 | 3.0 | 84.4 | 26.7 |
| −2 2 3 | 2.4521 | 36.62 | 2 | 332.5 | 19.6 | 33.9 | 4.1 |
| 2 3 5 | 2.4510 | 36.63 | 2 | 354.0 | 22.2 | 37.7 | 5.0 |
| 0 5 1 | 2.4392 | 36.82 | 2 | 206.2 | 7.4 | 35.1 | 4.3 |
| 0 4 −2 | 2.4319 | 36.93 | 2 | 351.6 | 21.5 | 34.6 | 4.2 |
| 0 1 −5 | 2.3458 | 38.34 | 2 | 193.3 | 6.0 | 82.5 | 22.1 |
| 2 5 3 | 2.2630 | 39.80 | 2 | 236.7 | 8.3 | 40.7 | 5.0 |
| −2 4 1 | 2.2586 | 39.88 | 2 | 251.5 | 9.3 | 42.6 | 5.5 |
| 0 4 5 | 2.2401 | 40.23 | 2 | 55.1 | 0.4 | 57.2 | 9.7 |
| −2 1 4 | 2.2213 | 40.58 | 2 | 327.1 | 15.1 | 37.8 | 4.2 |
| 2 2 6 | 2.2180 | 40.64 | 2 | 313.1 | 13.8 | 35.8 | 3.7 |
| 0 2 6 | 2.1786 | 41.41 | 2 | 249.0 | 8.4 | 74.5 | 15.7 |
| 0 3 6 | 2.1083 | 42.86 | 2 | 299.5 | 11.2 | 5.2 | 0.1 |
| 4 1 2 | 2.0863 | 43.33 | 2 | 814.0 | 80.7 | 153.5 | 61.5 |
| 2 3 −3 | 2.0499 | 44.14 | 2 | 330.0 | 12.7 | 41.8 | 4.4 |
| 2 −2 5 | 2.0438 | 44.28 | 2 | 317.8 | 11.7 | 37.2 | 3.5 |
| 0 4 6 | 1.9855 | 45.66 | 2 | 260.2 | 7.3 | 64.9 | 10.0 |
| 2 2 −4 | 1.9745 | 45.92 | 2 | 252.5 | 6.8 | 44.5 | 4.7 |
| 2 −1 6 | 1.9692 | 46.05 | 2 | 255.3 | 6.9 | 44.6 | 4.7 |
| 2 6 3 | 1.9617 | 46.24 | 2 | 311.3 | 10.2 | 37.6 | 3.3 |
| −2 5 1 | 1.9579 | 46.34 | 2 | 303.5 | 9.6 | 37.4 | 3.3 |
| 0 6 4 | 1.9160 | 47.41 | 2 | 321.4 | 10.3 | 69.0 | 10.6 |
| 0 4 −4 | 1.9136 | 47.48 | 2 | 135.4 | 1.8 | 64.7 | 9.3 |
| 2 6 1 | 1.9090 | 47.59 | 2 | 179.8 | 3.2 | 58.5 | 7.6 |
| 0 3 −5 | 1.9054 | 47.69 | 2 | 303.8 | 9.1 | 65.6 | 9.5 |
| 2 −5 1 | 1.9041 | 47.72 | 2 | 177.8 | 3.1 | 60.4 | 8.1 |
| 0 1 7 | 1.8616 | 48.88 | 2 | 262.5 | 6.4 | 70.4 | 10.5 |
| 2 1 −5 | 1.8420 | 49.44 | 2 | 334.5 | 10.1 | 86.5 | 15.6 |
| −2 3 5 | 1.8417 | 49.45 | 2 | 262.9 | 6.2 | 74.3 | 11.5 |
| 2 4 7 | 1.8408 | 49.47 | 2 | 255.7 | 5.9 | 75.5 | 11.8 |
| 2 6 5 | 1.8399 | 49.50 | 2 | 468.8 | 19.8 | 100.9 | 21.1 |
| 2 4 −3 | 1.8397 | 49.51 | 2 | 274.8 | 6.8 | 89.0 | 16.4 |
| −2 5 3 | 1.8380 | 49.56 | 2 | 471.9 | 20.0 | 99.5 | 20.5 |
| 2 0 7 | 1.8379 | 49.56 | 2 | 344.1 | 10.6 | 88.0 | 16.0 |
| 2 −3 5 | 1.8344 | 49.66 | 2 | 274.6 | 6.7 | 90.2 | 16.8 |
| 4 4 4 | 1.8335 | 49.68 | 2 | 83.2 | 0.6 | 73.2 | 11.1 |
| 4 −2 0 | 1.8312 | 49.75 | 2 | 96.2 | 0.8 | 73.8 | 11.2 |
| 2 −5 2 | 1.8195 | 50.09 | 2 | 87.2 | 0.7 | 60.0 | 7.3 |
| 2 3 −4 | 1.8160 | 50.20 | 2 | 323.3 | 9.1 | 40.7 | 3.4 |
| 4 2 −1 | 1.8159 | 50.20 | 2 | 160.8 | 2.3 | 96.0 | 18.7 |
| 2 −2 6 | 1.8111 | 50.34 | 2 | 319.5 | 8.9 | 37.5 | 2.8 |
| 4 0 5 | 1.8109 | 50.35 | 2 | 134.0 | 1.6 | 88.9 | 16.0 |
| 4 4 5 | 1.7730 | 51.50 | 2 | 185.2 | 2.8 | 68.8 | 9.2 |
| −4 2 1 | 1.7720 | 51.53 | 2 | 200.2 | 3.3 | 77.4 | 11.6 |
| 0 7 2 | 1.7487 | 52.27 | 2 | 282.5 | 6.4 | 117.0 | 26.0 |
| 0 6 −2 | 1.7475 | 52.31 | 2 | 107.8 | 0.9 | 69.9 | 9.3 |
| 4 1 −2 | 1.7432 | 52.45 | 2 | 148.8 | 1.8 | 103.8 | 20.3 |
| −4 1 2 | 1.7422 | 52.48 | 2 | 186.9 | 2.8 | 70.3 | 9.3 |
| 4 3 6 | 1.7408 | 52.53 | 2 | 198.2 | 3.1 | 76.1 | 10.9 |
| 4 1 6 | 1.7390 | 52.58 | 2 | 144.1 | 1.6 | 104.0 | 20.3 |
| 4 5 4 | 1.7141 | 53.41 | 2 | 110.4 | 0.9 | 62.6 | 7.2 |
| −2 1 6 | 1.7104 | 53.53 | 2 | 6.3 | 0.0 | 61.1 | 6.8 |
| 2 7 2 | 1.7063 | 53.67 | 2 | 293.4 | 6.5 | 99.5 | 18.0 |
| 2 −6 0 | 1.7026 | 53.80 | 2 | 270.7 | 5.5 | 94.6 | 16.2 |
| −4 2 2 | 1.6873 | 54.33 | 2 | 113.9 | 0.9 | 82.1 | 12.0 |
| 4 4 6 | 1.6873 | 54.33 | 2 | 119.5 | 1.0 | 80.7 | 11.6 |
| 0 5 −4 | 1.6847 | 54.42 | 2 | 143.7 | 1.5 | 78.5 | 11.0 |
| 4 5 5 | 1.6728 | 54.84 | 2 | 146.6 | 1.5 | 105.0 | 19.3 |
| −4 3 1 | 1.6707 | 54.91 | 2 | 134.8 | 1.3 | 98.2 | 16.9 |
| −2 3 6 | 1.6588 | 55.34 | 2 | 213.8 | 3.2 | 84.9 | 12.5 |
| 2 4 8 | 1.6577 | 55.38 | 2 | 216.7 | 3.3 | 88.8 | 13.6 |
| 4 5 1 | 1.6567 | 55.42 | 2 | 501.5 | 17.5 | 109.1 | 20.5 |
| 4 −3 3 | 1.6511 | 55.62 | 2 | 465.8 | 15.0 | 99.2 | 16.9 |
| 0 2 8 | 1.6407 | 56.00 | 2 | 311.3 | 6.6 | 74.8 | 9.5 |
| 2 6 7 | 1.6201 | 56.78 | 2 | 27.5 | 0.0 | 65.8 | 7.2 |
| −2 5 5 | 1.6196 | 56.80 | 2 | 41.1 | 0.1 | 64.2 | 6.8 |
| 4 1 −3 | 1.6112 | 57.12 | 2 | 101.5 | 0.7 | 70.6 | 8.2 |
| 4 1 7 | 1.6071 | 57.28 | 2 | 115.1 | 0.9 | 79.3 | 10.3 |
| 2 6 −2 | 1.6012 | 57.51 | 2 | 140.9 | 1.3 | 104.7 | 17.8 |
| 2 7 0 | 1.6007 | 57.53 | 2 | 217.7 | 3.0 | 101.6 | 16.8 |
| 2 −5 4 | 1.5970 | 57.68 | 2 | 138.9 | 1.2 | 103.3 | 17.3 |
| 2 −6 2 | 1.5969 | 57.68 | 2 | 209.0 | 2.8 | 96.7 | 15.1 |
| −2 4 6 | 1.5895 | 57.98 | 2 | 252.3 | 4.0 | 115.5 | 21.4 |
| 2 5 8 | 1.5890 | 57.99 | 2 | 251.2 | 4.0 | 111.7 | 20.1 |
| 4 2 −3 | 1.5613 | 59.12 | 2 | 139.4 | 1.2 | 78.9 | 9.7 |
| 4 0 7 | 1.5566 | 59.32 | 2 | 146.4 | 1.3 | 80.3 | 10.0 |
| −2 2 7 | 1.5247 | 60.69 | 2 | 146.7 | 1.2 | 77.3 | 9.0 |
| 2 3 9 | 1.5230 | 60.76 | 2 | 149.0 | 1.3 | 80.9 | 9.8 |
| 2 0 −7 | 1.4998 | 61.81 | 2 | 226.9 | 2.8 | 101.2 | 15.0 |
| 0 8 4 | 1.4991 | 61.84 | 2 | 257.3 | 3.6 | 94.2 | 12.9 |
| 0 6 −4 | 1.4975 | 61.91 | 2 | 238.3 | 3.1 | 82.7 | 10.0 |
| 2 1 9 | 1.4973 | 61.92 | 2 | 224.5 | 2.7 | 98.3 | 14.1 |
| 0 8 0 | 1.4736 | 63.03 | 2 | 213.8 | 2.4 | 73.4 | 7.6 |
| 2 1 −7 | 1.4535 | 64.01 | 2 | 203.2 | 2.1 | 80.9 | 9.1 |
| 2 0 9 | 1.4508 | 64.14 | 2 | 199.2 | 2.0 | 81.3 | 9.2 |
| 0 2 −8 | 1.4328 | 65.05 | 2 | 231.8 | 2.6 | 75.4 | 7.7 |
| 0 8 −1 | 1.4203 | 65.69 | 2 | 314.1 | 4.7 | 85.5 | 9.8 |

### Ordering F3-1

DFT's static cell, in P1, has a = 8.288, b = 12.397 and c = 13.556 Å, with α = 72.7°, β = 72.2° and γ = 80.3°. The thermal strain comes from the learned potential's phonons in twelve strained cells. To first order it is the elastic compliance times Σ E·γ/V, where E is a mode's energy with its zero-point part, γ its Grüneisen tensor and V the volume. At 300 K that gives 0.72%, −0.42% and 1.21% along a, b and c. The cell then has a = 8.348, b = 12.345 and c = 13.722 Å, with α = 73.2°, β = 72.2° and γ = 80.1°, which is 1.7% larger in volume. The fractional coordinates are left as DFT's.

#### Thermal motion

An atom of mass m has U = Σ E·e·e*/(m·ω²), averaged over the mesh's wave vectors and summed over the branches, where E is a mode's energy with its zero-point part and e the atom's part of its eigenvector. These come from the learned potential's harmonic phonons, on a mesh of 10×6×6. A finite mesh misses a little of the longest waves' motion. At 300 K the distinct sites have the following, in Å², with B = 8π²U for the mean.

| Element and Wyckoff letter | x | y | z | Least U | Middle | Greatest | Mean U | B |
| --- | --- | --- | --- | --- | --- | --- | --- | --- |
| K a | 0.3445 | 0.0090 | 0.3025 | 0.0207 | 0.0215 | 0.0249 | 0.0224 | 1.77 |
| K a | 0.8672 | 0.5950 | 0.4625 | 0.0284 | 0.0466 | 0.0468 | 0.0406 | 3.20 |
| K a | 0.7927 | 0.3794 | 0.7218 | 0.0180 | 0.0201 | 0.0302 | 0.0228 | 1.80 |
| K a | 0.0483 | 0.9655 | 0.9153 | 0.0223 | 0.0269 | 0.0370 | 0.0287 | 2.27 |
| K a | 0.9946 | 0.3551 | 0.3215 | 0.0205 | 0.0221 | 0.0250 | 0.0225 | 1.78 |
| K a | 0.8514 | 0.9908 | 0.2940 | 0.0213 | 0.0252 | 0.0336 | 0.0267 | 2.11 |
| K a | 0.4647 | 0.7722 | 0.1739 | 0.0277 | 0.0427 | 0.0470 | 0.0391 | 3.09 |
| K a | 0.2982 | 0.3910 | 0.6988 | 0.0203 | 0.0209 | 0.0331 | 0.0248 | 1.96 |
| K a | 0.5490 | 0.9832 | 0.8983 | 0.0187 | 0.0222 | 0.0335 | 0.0248 | 1.96 |
| K a | 0.4886 | 0.3715 | 0.3297 | 0.0211 | 0.0255 | 0.0329 | 0.0265 | 2.10 |
| Mn a | 0.6833 | 0.6632 | 0.7931 | 0.0170 | 0.0236 | 0.0376 | 0.0261 | 2.06 |
| Mn a | 0.1742 | 0.0999 | 0.5927 | 0.0157 | 0.0170 | 0.0202 | 0.0176 | 1.39 |
| Mn a | 0.0052 | 0.8078 | 0.5842 | 0.0158 | 0.0192 | 0.0219 | 0.0190 | 1.50 |
| Mn a | 0.1663 | 0.2610 | 0.0289 | 0.0157 | 0.0188 | 0.0196 | 0.0181 | 1.43 |
| Mn a | 0.3346 | 0.5488 | 0.0439 | 0.0163 | 0.0225 | 0.0264 | 0.0217 | 1.72 |
| Mn a | 0.1918 | 0.6546 | 0.7813 | 0.0164 | 0.0168 | 0.0276 | 0.0203 | 1.60 |
| Mn a | 0.6751 | 0.1008 | 0.5919 | 0.0161 | 0.0166 | 0.0205 | 0.0178 | 1.40 |
| Mn a | 0.4990 | 0.8064 | 0.5843 | 0.0160 | 0.0188 | 0.0221 | 0.0189 | 1.50 |
| Mn a | 0.6667 | 0.2595 | 0.0303 | 0.0163 | 0.0184 | 0.0198 | 0.0182 | 1.43 |
| Mn a | 0.8393 | 0.5517 | 0.0434 | 0.0163 | 0.0226 | 0.0251 | 0.0213 | 1.69 |
| Se a | 0.9919 | 0.6006 | 0.6926 | 0.0140 | 0.0154 | 0.0303 | 0.0199 | 1.57 |
| Se a | 0.6978 | 0.8783 | 0.6560 | 0.0139 | 0.0144 | 0.0291 | 0.0191 | 1.51 |
| Se a | 0.6408 | 0.4839 | 0.9711 | 0.0144 | 0.0156 | 0.0246 | 0.0182 | 1.44 |
| Se a | 0.5069 | 0.5995 | 0.6928 | 0.0139 | 0.0150 | 0.0288 | 0.0192 | 1.52 |
| Se a | 0.1958 | 0.8753 | 0.6647 | 0.0130 | 0.0138 | 0.0273 | 0.0180 | 1.42 |
| Se a | 0.1413 | 0.4876 | 0.9637 | 0.0138 | 0.0147 | 0.0226 | 0.0170 | 1.34 |
| Br a | 0.9970 | 0.0942 | 0.4495 | 0.0159 | 0.0191 | 0.0221 | 0.0190 | 1.50 |
| Br a | 0.2006 | 0.0293 | 0.0942 | 0.0186 | 0.0202 | 0.0258 | 0.0215 | 1.70 |
| Br a | 0.8580 | 0.1106 | 0.7268 | 0.0147 | 0.0162 | 0.0195 | 0.0168 | 1.33 |
| Br a | 0.2254 | 0.5694 | 0.2341 | 0.0216 | 0.0254 | 0.0319 | 0.0263 | 2.08 |
| Br a | 0.3430 | 0.2691 | 0.1728 | 0.0160 | 0.0195 | 0.0217 | 0.0191 | 1.51 |
| Br a | 0.7469 | 0.5692 | 0.2344 | 0.0222 | 0.0251 | 0.0311 | 0.0261 | 2.06 |
| Br a | 0.1144 | 0.7963 | 0.3885 | 0.0204 | 0.0234 | 0.0298 | 0.0245 | 1.93 |
| Br a | 0.9878 | 0.2464 | 0.8996 | 0.0148 | 0.0160 | 0.0237 | 0.0182 | 1.43 |
| Br a | 0.1406 | 0.3310 | 0.5260 | 0.0178 | 0.0200 | 0.0228 | 0.0202 | 1.59 |
| Br a | 0.4985 | 0.1018 | 0.4474 | 0.0162 | 0.0197 | 0.0240 | 0.0200 | 1.58 |
| Br a | 0.6841 | 0.0297 | 0.0929 | 0.0188 | 0.0207 | 0.0241 | 0.0212 | 1.67 |
| Br a | 0.3518 | 0.1155 | 0.7237 | 0.0148 | 0.0160 | 0.0208 | 0.0172 | 1.36 |
| Br a | 0.8207 | 0.7624 | 0.9383 | 0.0182 | 0.0344 | 0.0888 | 0.0471 | 3.72 |
| Br a | 0.8419 | 0.2609 | 0.1752 | 0.0160 | 0.0198 | 0.0244 | 0.0201 | 1.59 |
| Br a | 0.3541 | 0.7605 | 0.9382 | 0.0183 | 0.0355 | 0.0977 | 0.0505 | 3.99 |
| Br a | 0.5921 | 0.7966 | 0.3883 | 0.0205 | 0.0241 | 0.0292 | 0.0246 | 1.94 |
| Br a | 0.4818 | 0.2531 | 0.8966 | 0.0146 | 0.0161 | 0.0211 | 0.0173 | 1.36 |
| Br a | 0.6588 | 0.3306 | 0.5277 | 0.0178 | 0.0204 | 0.0217 | 0.0200 | 1.58 |

| T (K) | Mean U of K | Mean U of Mn | Mean U of Se | Mean U of Br |
| --- | --- | --- | --- | --- |
| 0 | 0.0046 | 0.0029 | 0.0023 | 0.0029 |
| 100 | 0.0102 | 0.0072 | 0.0066 | 0.0084 |
| 200 | 0.0189 | 0.0135 | 0.0125 | 0.0161 |
| 300 | 0.0279 | 0.0199 | 0.0186 | 0.0239 |
| 400 | 0.0370 | 0.0264 | 0.0247 | 0.0317 |
| 600 | 0.0553 | 0.0394 | 0.0369 | 0.0475 |
| 900 | 0.0828 | 0.0590 | 0.0553 | 0.0712 |

#### The strongest X-ray line, worked through

For 0 1 1, d = 9.9555 Å, so 2θ = 8.88° and sin θ/λ = 0.0502 per Å. Each element's sum is over its atoms in the calculated cell of 44, and holds their phases and thermal factors.

| Element | f (electrons) | Sum, real part | Imaginary part |
| --- | --- | --- | --- |
| K | 18.20 | 3.632 | −0.152 |
| Mn | 24.27 | −6.266 | 0.874 |
| Se | 33.28 | −4.371 | 2.036 |
| Br | 34.29 | 1.996 | −2.013 |

Adding f times each sum gives |F| = 163.9 electrons. The line's strength is |F|² times the number of equivalent reflections, 2, times the Lorentz and polarisation factor (1 + cos²2θ)/(sin²θ·cos θ) = 331.1. Neutrons have the same form without the factor 1 + cos²2θ.

#### Lines

From 2θ = 3.1° to 70°, 403 distinct reflections reach 1% of the strongest for X-rays or for neutrons. These are the 150 strongest. Reflections that overlap are listed apart.

| h k l | d (Å) | 2θ (°) | Equivalents | X-ray F (electrons) | X-ray strength (strongest = 100) | Neutron F (fm) | Neutron strength (strongest = 100) |
| --- | --- | --- | --- | --- | --- | --- | --- |
| 0 0 1 | 12.6468 | 6.98 | 2 | 94.8 | 54.1 | 4.2 | 1.5 |
| 0 1 0 | 11.7707 | 7.50 | 2 | 46.7 | 11.4 | 15.5 | 18.4 |
| 0 1 1 | 9.9555 | 8.88 | 2 | 163.9 | 100.0 | 15.5 | 13.0 |
| 0 1 −1 | 7.7037 | 11.48 | 2 | 83.9 | 15.6 | 9.0 | 2.7 |
| 0 0 2 | 6.3234 | 13.99 | 2 | 96.3 | 13.7 | 27.2 | 16.3 |
| 0 1 2 | 6.2664 | 14.12 | 2 | 98.5 | 14.1 | 10.1 | 2.2 |
| 0 2 1 | 5.9379 | 14.91 | 2 | 106.3 | 14.7 | 2.7 | 0.1 |
| 0 2 0 | 5.8854 | 15.04 | 2 | 100.6 | 12.9 | 15.7 | 4.7 |
| 0 0 3 | 4.2156 | 21.06 | 2 | 132.8 | 11.3 | 19.2 | 3.7 |
| 2 1 1 | 4.1114 | 21.60 | 2 | 156.7 | 14.9 | 25.1 | 6.0 |
| 2 0 1 | 4.1080 | 21.62 | 2 | 159.1 | 15.3 | 25.5 | 6.1 |
| 0 3 1 | 4.0466 | 21.95 | 2 | 132.3 | 10.3 | 42.9 | 16.8 |
| 2 1 2 | 3.9620 | 22.42 | 2 | 118.1 | 7.8 | 5.4 | 0.3 |
| 2 0 0 | 3.9579 | 22.45 | 2 | 116.4 | 7.6 | 5.6 | 0.3 |
| 0 2 −2 | 3.8518 | 23.07 | 2 | 161.3 | 13.8 | 30.6 | 7.8 |
| 0 3 2 | 3.7881 | 23.47 | 2 | 106.3 | 5.8 | 79.8 | 51.1 |
| 0 1 −3 | 3.6853 | 24.13 | 2 | 189.2 | 17.3 | 101.3 | 78.2 |
| 2 2 2 | 3.6597 | 24.30 | 2 | 13.3 | 0.1 | 49.9 | 18.7 |
| 2 −1 0 | 3.6518 | 24.35 | 2 | 11.8 | 0.1 | 49.7 | 18.5 |
| 2 1 3 | 3.5190 | 25.29 | 2 | 158.0 | 10.9 | 10.4 | 0.8 |
| 2 0 −1 | 3.5154 | 25.31 | 2 | 157.5 | 10.8 | 10.6 | 0.8 |
| 0 3 −1 | 3.5060 | 25.38 | 2 | 198.7 | 17.1 | 2.4 | 0.0 |
| 2 2 0 | 3.4332 | 25.93 | 2 | 47.0 | 0.9 | 81.9 | 44.5 |
| 2 −1 2 | 3.4281 | 25.97 | 2 | 46.9 | 0.9 | 82.1 | 44.6 |
| 2 1 −1 | 3.3790 | 26.35 | 2 | 16.9 | 0.1 | 35.6 | 8.1 |
| 2 0 3 | 3.3785 | 26.36 | 2 | 14.4 | 0.1 | 34.7 | 7.8 |
| 2 2 3 | 3.3646 | 26.47 | 2 | 157.3 | 9.8 | 15.5 | 1.5 |
| −2 1 1 | 3.3579 | 26.52 | 2 | 155.5 | 9.6 | 15.4 | 1.5 |
| 0 3 3 | 3.3185 | 26.84 | 2 | 265.9 | 27.2 | 87.5 | 47.5 |
| 0 1 4 | 3.2663 | 27.28 | 2 | 278.0 | 28.8 | 58.8 | 20.8 |
| 0 0 4 | 3.1617 | 28.20 | 2 | 187.2 | 12.1 | 112.6 | 71.6 |
| 2 3 2 | 3.1614 | 28.21 | 2 | 209.5 | 15.2 | 52.3 | 15.5 |
| 2 −2 0 | 3.1533 | 28.28 | 2 | 206.6 | 14.7 | 51.9 | 15.1 |
| 0 2 4 | 3.1332 | 28.46 | 2 | 255.1 | 22.1 | 83.0 | 38.3 |
| 2 3 1 | 3.1269 | 28.52 | 2 | 247.1 | 20.7 | 122.6 | 83.1 |
| 2 −2 1 | 3.1196 | 28.59 | 2 | 249.2 | 20.9 | 123.2 | 83.5 |
| 0 2 −3 | 3.0799 | 28.97 | 2 | 292.7 | 28.1 | 58.1 | 18.1 |
| 0 4 1 | 3.0399 | 29.36 | 2 | 302.4 | 29.1 | 50.0 | 13.1 |
| 2 2 −1 | 3.0333 | 29.42 | 2 | 288.0 | 26.3 | 138.5 | 100.0 |
| 2 −1 3 | 3.0303 | 29.45 | 2 | 288.9 | 26.4 | 138.5 | 99.8 |
| 0 3 −2 | 3.0117 | 29.64 | 2 | 193.8 | 11.7 | 28.3 | 4.1 |
| 2 1 4 | 3.0109 | 29.65 | 2 | 366.9 | 42.0 | 93.8 | 45.2 |
| 2 3 3 | 3.0104 | 29.65 | 2 | 306.5 | 29.3 | 110.1 | 62.3 |
| 2 0 −2 | 3.0082 | 29.67 | 2 | 369.8 | 42.6 | 94.7 | 46.0 |
| −2 2 1 | 3.0029 | 29.73 | 2 | 302.6 | 28.4 | 109.2 | 61.0 |
| 0 4 2 | 2.9689 | 30.08 | 2 | 105.4 | 3.4 | 72.4 | 26.2 |
| 2 2 4 | 2.9552 | 30.22 | 2 | 576.3 | 99.4 | 64.5 | 20.6 |
| −2 1 2 | 2.9501 | 30.27 | 2 | 576.2 | 99.0 | 64.4 | 20.5 |
| 0 4 0 | 2.9427 | 30.35 | 2 | 369.9 | 40.6 | 54.3 | 14.5 |
| 2 0 4 | 2.8802 | 31.02 | 2 | 313.5 | 27.8 | 35.3 | 5.9 |
| 2 1 −2 | 2.8801 | 31.03 | 2 | 315.9 | 28.2 | 35.8 | 6.1 |
| 0 1 −4 | 2.8775 | 31.05 | 2 | 183.7 | 9.5 | 7.3 | 0.3 |
| 0 3 4 | 2.8349 | 31.53 | 2 | 125.5 | 4.3 | 82.2 | 30.9 |
| 0 4 3 | 2.7609 | 32.40 | 2 | 197.9 | 10.1 | 105.5 | 48.4 |
| 0 4 −1 | 2.7191 | 32.91 | 2 | 608.7 | 92.2 | 113.4 | 54.3 |
| 2 3 −1 | 2.6332 | 34.02 | 2 | 214.7 | 10.7 | 32.0 | 4.1 |
| 2 −2 3 | 2.6295 | 34.07 | 2 | 214.5 | 10.6 | 31.9 | 4.0 |
| 2 2 −2 | 2.6258 | 34.12 | 2 | 151.2 | 5.3 | 53.6 | 11.4 |
| 2 −1 4 | 2.6242 | 34.14 | 2 | 151.8 | 5.3 | 54.1 | 11.5 |
| 2 4 1 | 2.6218 | 34.17 | 2 | 363.0 | 30.2 | 75.5 | 22.4 |
| 2 −3 1 | 2.6157 | 34.25 | 2 | 358.8 | 29.4 | 74.5 | 21.8 |
| 2 4 3 | 2.6100 | 34.33 | 2 | 262.3 | 15.6 | 53.6 | 11.2 |
| −2 3 1 | 2.6034 | 34.42 | 2 | 263.4 | 15.7 | 54.0 | 11.3 |
| 0 2 5 | 2.5702 | 34.88 | 2 | 292.4 | 18.8 | 39.2 | 5.8 |
| 0 3 −3 | 2.5679 | 34.91 | 2 | 52.2 | 0.6 | 54.6 | 11.3 |
| 0 0 5 | 2.5294 | 35.46 | 2 | 91.4 | 1.8 | 81.4 | 24.4 |
| 0 4 −2 | 2.4431 | 36.76 | 2 | 372.0 | 27.1 | 29.3 | 3.0 |
| 2 3 5 | 2.4366 | 36.86 | 2 | 309.6 | 18.6 | 33.1 | 3.8 |
| −2 2 3 | 2.4321 | 36.93 | 2 | 309.5 | 18.5 | 33.2 | 3.8 |
| 0 5 1 | 2.4268 | 37.01 | 2 | 202.7 | 7.9 | 43.4 | 6.4 |
| 0 5 2 | 2.4137 | 37.22 | 2 | 169.5 | 5.5 | 51.9 | 9.1 |
| 0 1 −5 | 2.3542 | 38.20 | 2 | 182.9 | 6.0 | 72.4 | 16.8 |
| 2 5 3 | 2.2491 | 40.06 | 2 | 262.6 | 11.2 | 27.6 | 2.3 |
| −2 4 1 | 2.2439 | 40.16 | 2 | 263.2 | 11.1 | 27.8 | 2.3 |
| 2 5 1 | 2.2188 | 40.63 | 2 | 214.6 | 7.2 | 9.2 | 0.2 |
| 0 4 5 | 2.2130 | 40.74 | 2 | 75.3 | 0.9 | 70.2 | 14.1 |
| 2 2 6 | 2.2120 | 40.76 | 2 | 341.2 | 18.1 | 36.6 | 3.8 |
| −2 1 4 | 2.2096 | 40.81 | 2 | 338.8 | 17.8 | 36.1 | 3.7 |
| 0 1 6 | 2.1718 | 41.55 | 2 | 222.8 | 7.4 | 28.1 | 2.2 |
| 0 2 6 | 2.1648 | 41.69 | 2 | 287.0 | 12.2 | 74.9 | 15.4 |
| 0 3 6 | 2.0888 | 43.28 | 2 | 269.3 | 9.9 | 11.7 | 0.4 |
| 4 1 2 | 2.0869 | 43.32 | 2 | 832.2 | 94.0 | 150.8 | 58.4 |
| 2 3 −3 | 2.0577 | 43.97 | 2 | 281.2 | 10.4 | 39.2 | 3.8 |
| 2 −2 5 | 2.0562 | 44.00 | 2 | 283.0 | 10.5 | 39.5 | 3.9 |
| 0 4 6 | 1.9633 | 46.20 | 2 | 211.4 | 5.2 | 61.3 | 8.6 |
| 0 4 −4 | 1.9259 | 47.15 | 2 | 91.9 | 0.9 | 62.2 | 8.6 |
| 0 3 −5 | 1.9175 | 47.37 | 2 | 345.3 | 13.2 | 67.5 | 10.0 |
| 0 6 4 | 1.8941 | 47.99 | 2 | 249.3 | 6.7 | 67.5 | 9.8 |
| 0 1 7 | 1.8572 | 49.01 | 2 | 250.0 | 6.4 | 76.1 | 12.0 |
| 2 4 −3 | 1.8477 | 49.28 | 2 | 278.3 | 7.9 | 95.8 | 18.9 |
| 2 −3 5 | 1.8460 | 49.33 | 2 | 275.1 | 7.7 | 94.8 | 18.5 |
| 2 0 7 | 1.8431 | 49.41 | 2 | 340.2 | 11.7 | 90.6 | 16.8 |
| 2 1 −5 | 1.8428 | 49.42 | 2 | 340.5 | 11.7 | 90.8 | 16.9 |
| 4 4 4 | 1.8298 | 49.79 | 2 | 76.2 | 0.6 | 69.7 | 9.8 |
| 2 4 7 | 1.8273 | 49.86 | 2 | 292.7 | 8.5 | 74.1 | 11.1 |
| 4 −2 0 | 1.8259 | 49.91 | 2 | 77.1 | 0.6 | 70.6 | 10.0 |
| −2 3 5 | 1.8247 | 49.94 | 2 | 291.3 | 8.3 | 73.6 | 10.9 |
| 2 6 5 | 1.8233 | 49.98 | 2 | 470.1 | 21.7 | 101.9 | 20.9 |
| 2 3 −4 | 1.8229 | 49.99 | 2 | 329.3 | 10.6 | 30.1 | 1.8 |
| 2 −2 6 | 1.8220 | 50.02 | 2 | 327.7 | 10.5 | 29.9 | 1.8 |
| −2 5 3 | 1.8197 | 50.09 | 2 | 468.0 | 21.4 | 101.3 | 20.5 |
| 4 2 −1 | 1.8162 | 50.19 | 2 | 145.5 | 2.1 | 92.1 | 16.9 |
| 4 0 5 | 1.8157 | 50.21 | 2 | 146.3 | 2.1 | 92.4 | 17.0 |
| 0 6 5 | 1.7825 | 51.21 | 2 | 281.9 | 7.4 | 33.2 | 2.1 |
| 4 4 5 | 1.7685 | 51.64 | 2 | 201.4 | 3.7 | 81.1 | 12.5 |
| −4 2 1 | 1.7647 | 51.76 | 2 | 201.6 | 3.7 | 80.6 | 12.3 |
| 0 6 −2 | 1.7530 | 52.13 | 2 | 127.0 | 1.4 | 84.1 | 13.3 |
| 4 1 6 | 1.7421 | 52.49 | 2 | 136.8 | 1.6 | 101.8 | 19.2 |
| 4 1 −2 | 1.7413 | 52.51 | 2 | 136.1 | 1.6 | 101.4 | 19.0 |
| 4 3 6 | 1.7382 | 52.61 | 2 | 181.4 | 2.9 | 73.6 | 10.0 |
| 0 7 2 | 1.7372 | 52.64 | 2 | 247.5 | 5.3 | 126.7 | 29.6 |
| −4 1 2 | 1.7355 | 52.70 | 2 | 182.2 | 2.9 | 73.7 | 10.0 |
| 4 5 4 | 1.7094 | 53.57 | 2 | 77.7 | 0.5 | 65.9 | 7.8 |
| 4 −3 0 | 1.7052 | 53.71 | 2 | 77.4 | 0.5 | 65.5 | 7.7 |
| 2 7 2 | 1.7001 | 53.88 | 2 | 304.9 | 7.7 | 91.9 | 15.0 |
| 2 −6 0 | 1.6969 | 53.99 | 2 | 301.7 | 7.5 | 91.0 | 14.7 |
| 0 5 −4 | 1.6950 | 54.06 | 2 | 173.0 | 2.5 | 66.7 | 7.9 |
| 4 4 6 | 1.6823 | 54.50 | 2 | 104.5 | 0.9 | 78.5 | 10.8 |
| −4 2 2 | 1.6789 | 54.62 | 2 | 100.3 | 0.8 | 77.6 | 10.5 |
| 4 5 5 | 1.6668 | 55.05 | 2 | 148.6 | 1.7 | 96.9 | 16.1 |
| −4 3 1 | 1.6628 | 55.19 | 2 | 148.8 | 1.7 | 97.3 | 16.2 |
| 4 5 1 | 1.6572 | 55.40 | 2 | 452.1 | 15.9 | 101.8 | 17.6 |
| 4 −3 3 | 1.6538 | 55.52 | 2 | 450.9 | 15.7 | 101.0 | 17.3 |
| 2 4 8 | 1.6464 | 55.79 | 2 | 206.6 | 3.3 | 77.3 | 10.0 |
| −2 3 6 | 1.6444 | 55.87 | 2 | 206.8 | 3.3 | 77.4 | 10.0 |
| 0 2 8 | 1.6331 | 56.29 | 2 | 278.5 | 5.8 | 81.5 | 11.0 |
| 4 1 7 | 1.6101 | 57.17 | 2 | 68.7 | 0.3 | 75.0 | 9.1 |
| 4 1 −3 | 1.6094 | 57.19 | 2 | 67.6 | 0.3 | 75.1 | 9.1 |
| 2 6 −2 | 1.6068 | 57.29 | 2 | 89.3 | 0.6 | 98.0 | 15.5 |
| 2 −5 4 | 1.6049 | 57.37 | 2 | 88.4 | 0.6 | 97.9 | 15.4 |
| 2 7 0 | 1.6014 | 57.51 | 2 | 247.7 | 4.4 | 86.4 | 12.0 |
| 2 −6 2 | 1.5989 | 57.60 | 2 | 249.9 | 4.4 | 87.2 | 12.1 |
| 2 5 8 | 1.5755 | 58.54 | 2 | 215.3 | 3.2 | 113.8 | 20.2 |
| −2 4 6 | 1.5733 | 58.63 | 2 | 215.4 | 3.2 | 114.0 | 20.2 |
| 4 2 −3 | 1.5617 | 59.11 | 2 | 145.9 | 1.4 | 68.1 | 7.1 |
| 4 0 7 | 1.5616 | 59.11 | 2 | 145.6 | 1.4 | 68.1 | 7.1 |
| 0 6 −4 | 1.5059 | 61.53 | 2 | 245.3 | 3.7 | 95.8 | 13.3 |
| −4 1 4 | 1.5014 | 61.73 | 2 | 230.8 | 3.2 | 70.4 | 7.1 |
| 2 1 9 | 1.4980 | 61.89 | 2 | 216.8 | 2.8 | 96.0 | 13.2 |
| 2 0 −7 | 1.4973 | 61.92 | 2 | 219.5 | 2.9 | 96.9 | 13.4 |
| 0 8 4 | 1.4845 | 62.52 | 2 | 277.7 | 4.6 | 97.1 | 13.3 |
| 0 8 0 | 1.4713 | 63.14 | 2 | 169.2 | 1.7 | 73.8 | 7.6 |
| 2 0 9 | 1.4543 | 63.96 | 2 | 204.6 | 2.4 | 75.3 | 7.8 |
| 2 1 −7 | 1.4541 | 63.98 | 2 | 204.4 | 2.4 | 75.3 | 7.8 |
| 0 2 −8 | 1.4387 | 64.74 | 2 | 211.7 | 2.5 | 73.6 | 7.3 |
| 2 7 −2 | 1.4375 | 64.81 | 2 | 168.6 | 1.6 | 74.2 | 7.4 |
| 2 −6 4 | 1.4358 | 64.89 | 2 | 167.4 | 1.5 | 73.8 | 7.3 |
| 2 8 0 | 1.4224 | 65.58 | 2 | 176.2 | 1.7 | 74.7 | 7.4 |
| 0 8 −1 | 1.4210 | 65.65 | 2 | 302.7 | 4.9 | 77.3 | 7.9 |
| 4 7 0 | 1.3436 | 69.96 | 2 | 106.8 | 0.5 | 77.4 | 7.2 |

### Limits

As a test, six supercells were drawn from the harmonic phonons' own distribution of displacements, with zero-point motion. This is the rms force that the harmonic constants miss in them, as a share of the whole, at the first of 100, 300 and 600 K where it passes 40%. The test's supercell is smaller than the phonons', and has harmonic constants of its own. A large share need not shift an element's mean frequency much.

| T (K) | All atoms of ordering F3-3 | K | Mn | Se | Br |
| --- | --- | --- | --- | --- | --- |
| 300 | 38% | 35% | 42% | 27% | 42% |
| 600 | 54% | 56% | 56% | 38% | 59% |

| T (K) | All atoms of ordering F3-1 | K | Mn | Se | Br |
| --- | --- | --- | --- | --- | --- |
| 300 | 38% | 37% | 40% | 26% | 42% |
| 600 | 93% | 51% | 96% | 42% | 95% |

Texture, absorption, anomalous scattering and diffuse scattering are left out. Each ordering is periodic, so lines that come only from its order would be weaker, broader or absent in a disordered sample. The neutron pattern is the nuclei's alone, with no magnetic lines. In ordering F3-3 54% of the rms force at 600 K isn't harmonic, so its values at that temperature and above are rough. For Mn in ordering F3-3 42% of the rms force isn't harmonic at 300 K, so that element's motion is rough from there. In ordering F3-1 93% of the rms force at 600 K isn't harmonic, so its values at that temperature and above are rough. For Br in ordering F3-1 42% of the rms force isn't harmonic at 300 K, so that element's motion is rough from there. No separate long-range electric term is added to the phonons, so the splitting of longitudinal from transverse optical modes is missing at Γ and rough near it. Fluorescence from Mn would raise the background at this wavelength (copper Kα₁).

## Local structure and the atoms' vibrations of polymorph F3

The phonons here are calculated in the learned interatomic potential that was used for the structure search.

Total scattering and X-ray absorption fine structure see distances between atoms, blurred by vibration. Neighbours tend to move together, so the blur is less than their separate motions would give. For two atoms joined by the unit vector d, the mean square relative displacement is σ² = d·U₁·d + d·U₂·d − 2⟨(d·u₁)(d·u₂)⟩, where U is an atom's own mean square displacement and the last term is summed over all the phonons with their phases.

Polymorph F3 is an ensemble of orderings. This covers ordering F3-3 (P1, 44 atoms) and ordering F3-1 (P1, 44 atoms), which stand for 87% and 12% of its weight at 300 K, each for itself and for any uncalculated orderings that are assigned to it.

### Ordering F3-3

The phonons are the learned potential's, from a supercell of 1408 atoms and a mesh of 10×6×6 wave vectors. Distances are those of its static structure, with no thermal expansion.

#### Near contacts

Each row is a set of contacts that symmetry makes equal, in the first shell of its two elements. Two elements are listed if their shortest distance is within 1.25 times the larger of their nearest-neighbour distances. A shell ends at the widest gap in their distances that begins within 1.35 times the shortest. σ² is in Å². The last column is the share of the two atoms' separate motion at 300 K that their moving together removes.

| Pair | Length (Å) | In the primitive cell | σ² at 20 K | σ² at 100 K | σ² at 200 K | σ² at 300 K | σ² at 450 K | σ² at 600 K | Correlation |
| --- | --- | --- | --- | --- | --- | --- | --- | --- | --- |
| K–K | 3.718 | 1 | 0.0078 | 0.0131 | 0.0234 | 0.0342 | 0.0507 | 0.0674 | 38% |
| K–K | 3.720 | 1 | 0.0078 | 0.0134 | 0.0239 | 0.0350 | 0.0520 | 0.0690 | 39% |
| K–K | 3.824 | 1 | 0.0085 | 0.0156 | 0.0284 | 0.0417 | 0.0620 | 0.0824 | 35% |
| K–K | 3.900 | 1 | 0.0089 | 0.0168 | 0.0306 | 0.0450 | 0.0670 | 0.0890 | 33% |
| K–K | 4.076 | 1 | 0.0076 | 0.0122 | 0.0215 | 0.0315 | 0.0466 | 0.0619 | 28% |
| K–K | 4.081 | 1 | 0.0072 | 0.0116 | 0.0202 | 0.0295 | 0.0437 | 0.0580 | 29% |
| K–K | 4.096 | 1 | 0.0075 | 0.0122 | 0.0214 | 0.0313 | 0.0464 | 0.0616 | 27% |
| K–K | 4.121 | 1 | 0.0074 | 0.0120 | 0.0212 | 0.0309 | 0.0458 | 0.0608 | 29% |
| K–K | 4.135 | 1 | 0.0074 | 0.0122 | 0.0215 | 0.0314 | 0.0465 | 0.0617 | 28% |
| K–K | 4.152 | 1 | 0.0075 | 0.0121 | 0.0212 | 0.0310 | 0.0460 | 0.0610 | 27% |
| K–K | 4.170 | 1 | 0.0073 | 0.0118 | 0.0207 | 0.0302 | 0.0447 | 0.0593 | 28% |
| K–K | 4.171 | 1 | 0.0076 | 0.0124 | 0.0219 | 0.0321 | 0.0475 | 0.0631 | 26% |
| K–Mn | 3.860 | 1 | 0.0061 | 0.0099 | 0.0173 | 0.0252 | 0.0373 | 0.0495 | 39% |
| K–Mn | 3.899 | 1 | 0.0059 | 0.0097 | 0.0170 | 0.0248 | 0.0368 | 0.0488 | 37% |
| K–Mn | 3.908 | 1 | 0.0068 | 0.0118 | 0.0211 | 0.0310 | 0.0460 | 0.0611 | 35% |
| K–Mn | 3.912 | 1 | 0.0062 | 0.0100 | 0.0175 | 0.0255 | 0.0377 | 0.0501 | 39% |
| K–Mn | 3.916 | 1 | 0.0061 | 0.0102 | 0.0179 | 0.0262 | 0.0388 | 0.0515 | 37% |
| K–Mn | 4.013 | 1 | 0.0070 | 0.0122 | 0.0219 | 0.0322 | 0.0478 | 0.0634 | 31% |
| K–Mn | 4.018 | 1 | 0.0074 | 0.0143 | 0.0261 | 0.0384 | 0.0571 | 0.0759 | 32% |
| K–Mn | 4.090 | 1 | 0.0071 | 0.0124 | 0.0224 | 0.0328 | 0.0487 | 0.0648 | 33% |
| K–Mn | 4.125 | 1 | 0.0073 | 0.0130 | 0.0234 | 0.0344 | 0.0512 | 0.0680 | 32% |
| K–Mn | 4.157 | 1 | 0.0077 | 0.0156 | 0.0288 | 0.0425 | 0.0632 | 0.0841 | 28% |
| K–Mn | 4.185 | 1 | 0.0062 | 0.0100 | 0.0176 | 0.0256 | 0.0379 | 0.0504 | 34% |
| K–Mn | 4.213 | 1 | 0.0071 | 0.0128 | 0.0231 | 0.0340 | 0.0505 | 0.0671 | 28% |
| K–Mn | 4.266 | 1 | 0.0083 | 0.0178 | 0.0331 | 0.0489 | 0.0729 | 0.0970 | 23% |
| K–Mn | 4.285 | 1 | 0.0063 | 0.0104 | 0.0183 | 0.0267 | 0.0396 | 0.0526 | 33% |
| K–Mn | 4.293 | 1 | 0.0064 | 0.0108 | 0.0190 | 0.0278 | 0.0413 | 0.0548 | 30% |
| K–Mn | 4.295 | 1 | 0.0072 | 0.0132 | 0.0239 | 0.0351 | 0.0521 | 0.0692 | 28% |
| K–Mn | 4.308 | 1 | 0.0063 | 0.0104 | 0.0183 | 0.0268 | 0.0397 | 0.0526 | 33% |
| K–Mn | 4.344 | 1 | 0.0068 | 0.0127 | 0.0230 | 0.0337 | 0.0501 | 0.0666 | 28% |
| K–Mn | 4.351 | 1 | 0.0066 | 0.0119 | 0.0215 | 0.0315 | 0.0467 | 0.0621 | 28% |
| K–Mn | 4.363 | 1 | 0.0068 | 0.0126 | 0.0229 | 0.0336 | 0.0499 | 0.0663 | 30% |
| K–Mn | 4.371 | 1 | 0.0073 | 0.0132 | 0.0240 | 0.0352 | 0.0524 | 0.0696 | 27% |
| K–Mn | 4.395 | 1 | 0.0067 | 0.0122 | 0.0220 | 0.0323 | 0.0480 | 0.0638 | 30% |
| K–Mn | 4.420 | 1 | 0.0062 | 0.0108 | 0.0192 | 0.0282 | 0.0418 | 0.0554 | 27% |
| K–Mn | 4.424 | 1 | 0.0064 | 0.0115 | 0.0206 | 0.0303 | 0.0449 | 0.0596 | 29% |
| K–Mn | 4.463 | 1 | 0.0064 | 0.0107 | 0.0189 | 0.0276 | 0.0409 | 0.0543 | 34% |
| K–Mn | 4.465 | 1 | 0.0061 | 0.0099 | 0.0174 | 0.0254 | 0.0375 | 0.0498 | 35% |
| K–Mn | 4.472 | 1 | 0.0063 | 0.0102 | 0.0180 | 0.0263 | 0.0389 | 0.0517 | 35% |
| K–Mn | 4.487 | 1 | 0.0066 | 0.0112 | 0.0200 | 0.0293 | 0.0434 | 0.0577 | 33% |
| K–Mn | 4.509 | 1 | 0.0063 | 0.0104 | 0.0184 | 0.0268 | 0.0398 | 0.0528 | 34% |
| K–Mn | 4.515 | 1 | 0.0076 | 0.0152 | 0.0279 | 0.0412 | 0.0613 | 0.0815 | 27% |
| K–Mn | 4.528 | 1 | 0.0079 | 0.0153 | 0.0282 | 0.0415 | 0.0618 | 0.0822 | 21% |
| K–Mn | 4.537 | 1 | 0.0063 | 0.0104 | 0.0183 | 0.0267 | 0.0395 | 0.0525 | 33% |
| K–Mn | 4.582 | 1 | 0.0068 | 0.0116 | 0.0208 | 0.0305 | 0.0452 | 0.0600 | 32% |
| K–Mn | 4.609 | 1 | 0.0065 | 0.0109 | 0.0194 | 0.0284 | 0.0421 | 0.0559 | 30% |
| K–Mn | 4.616 | 1 | 0.0065 | 0.0108 | 0.0192 | 0.0280 | 0.0416 | 0.0552 | 31% |
| K–Mn | 4.623 | 1 | 0.0064 | 0.0105 | 0.0185 | 0.0271 | 0.0401 | 0.0533 | 30% |
| K–Mn | 4.623 | 1 | 0.0068 | 0.0115 | 0.0206 | 0.0302 | 0.0447 | 0.0594 | 30% |
| K–Mn | 4.661 | 1 | 0.0069 | 0.0120 | 0.0215 | 0.0315 | 0.0468 | 0.0622 | 28% |
| K–Mn | 4.711 | 1 | 0.0067 | 0.0113 | 0.0201 | 0.0295 | 0.0437 | 0.0581 | 30% |
| K–Mn | 4.715 | 1 | 0.0066 | 0.0110 | 0.0196 | 0.0286 | 0.0425 | 0.0564 | 29% |
| K–Se | 3.148 | 1 | 0.0044 | 0.0060 | 0.0099 | 0.0143 | 0.0210 | 0.0278 | 61% |
| K–Se | 3.191 | 1 | 0.0045 | 0.0062 | 0.0104 | 0.0150 | 0.0220 | 0.0292 | 55% |
| K–Se | 3.292 | 1 | 0.0050 | 0.0078 | 0.0134 | 0.0195 | 0.0289 | 0.0383 | 44% |
| K–Se | 3.324 | 1 | 0.0054 | 0.0085 | 0.0149 | 0.0218 | 0.0322 | 0.0428 | 44% |
| K–Se | 3.352 | 1 | 0.0057 | 0.0093 | 0.0165 | 0.0241 | 0.0357 | 0.0474 | 40% |
| K–Se | 3.584 | 1 | 0.0074 | 0.0152 | 0.0282 | 0.0417 | 0.0621 | 0.0826 | 17% |
| K–Se | 3.651 | 1 | 0.0093 | 0.0218 | 0.0414 | 0.0614 | 0.0917 | 0.1220 | 14% |
| K–Se | 3.652 | 1 | 0.0075 | 0.0161 | 0.0299 | 0.0443 | 0.0660 | 0.0878 | 12% |
| K–Se | 3.668 | 1 | 0.0076 | 0.0160 | 0.0299 | 0.0442 | 0.0659 | 0.0876 | 13% |
| K–Se | 3.708 | 1 | 0.0076 | 0.0161 | 0.0301 | 0.0445 | 0.0663 | 0.0883 | 11% |
| K–Br | 3.148 | 1 | 0.0046 | 0.0064 | 0.0107 | 0.0154 | 0.0227 | 0.0300 | 58% |
| K–Br | 3.178 | 1 | 0.0047 | 0.0068 | 0.0114 | 0.0165 | 0.0243 | 0.0322 | 56% |
| K–Br | 3.183 | 1 | 0.0050 | 0.0072 | 0.0123 | 0.0178 | 0.0262 | 0.0348 | 60% |
| K–Br | 3.185 | 1 | 0.0054 | 0.0079 | 0.0137 | 0.0200 | 0.0295 | 0.0391 | 65% |
| K–Br | 3.191 | 1 | 0.0049 | 0.0071 | 0.0121 | 0.0175 | 0.0259 | 0.0343 | 54% |
| K–Br | 3.200 | 1 | 0.0049 | 0.0071 | 0.0121 | 0.0176 | 0.0259 | 0.0343 | 53% |
| K–Br | 3.205 | 1 | 0.0051 | 0.0074 | 0.0127 | 0.0184 | 0.0272 | 0.0360 | 53% |
| K–Br | 3.208 | 1 | 0.0050 | 0.0072 | 0.0123 | 0.0178 | 0.0263 | 0.0349 | 52% |
| K–Br | 3.208 | 1 | 0.0052 | 0.0078 | 0.0135 | 0.0195 | 0.0289 | 0.0383 | 63% |
| K–Br | 3.210 | 1 | 0.0057 | 0.0087 | 0.0153 | 0.0223 | 0.0330 | 0.0438 | 62% |
| K–Br | 3.211 | 1 | 0.0051 | 0.0075 | 0.0129 | 0.0188 | 0.0277 | 0.0368 | 55% |
| K–Br | 3.220 | 1 | 0.0053 | 0.0081 | 0.0140 | 0.0203 | 0.0301 | 0.0399 | 62% |
| K–Br | 3.224 | 1 | 0.0056 | 0.0086 | 0.0151 | 0.0220 | 0.0326 | 0.0432 | 61% |
| K–Br | 3.232 | 1 | 0.0052 | 0.0078 | 0.0134 | 0.0195 | 0.0289 | 0.0383 | 49% |
| K–Br | 3.233 | 1 | 0.0053 | 0.0080 | 0.0139 | 0.0203 | 0.0300 | 0.0398 | 59% |
| K–Br | 3.234 | 1 | 0.0053 | 0.0085 | 0.0148 | 0.0216 | 0.0320 | 0.0425 | 53% |
| K–Br | 3.237 | 1 | 0.0054 | 0.0084 | 0.0147 | 0.0214 | 0.0316 | 0.0420 | 59% |
| K–Br | 3.238 | 1 | 0.0052 | 0.0081 | 0.0140 | 0.0204 | 0.0301 | 0.0400 | 53% |
| K–Br | 3.240 | 1 | 0.0060 | 0.0095 | 0.0167 | 0.0244 | 0.0362 | 0.0481 | 62% |
| K–Br | 3.240 | 1 | 0.0056 | 0.0086 | 0.0151 | 0.0220 | 0.0326 | 0.0433 | 53% |
| K–Br | 3.251 | 1 | 0.0056 | 0.0087 | 0.0153 | 0.0224 | 0.0331 | 0.0439 | 50% |
| K–Br | 3.253 | 1 | 0.0055 | 0.0084 | 0.0146 | 0.0213 | 0.0315 | 0.0417 | 49% |
| K–Br | 3.259 | 1 | 0.0056 | 0.0090 | 0.0159 | 0.0232 | 0.0343 | 0.0456 | 58% |
| K–Br | 3.260 | 1 | 0.0055 | 0.0085 | 0.0148 | 0.0216 | 0.0320 | 0.0425 | 46% |
| K–Br | 3.265 | 1 | 0.0054 | 0.0083 | 0.0145 | 0.0211 | 0.0312 | 0.0414 | 49% |
| K–Br | 3.267 | 1 | 0.0056 | 0.0089 | 0.0156 | 0.0228 | 0.0337 | 0.0448 | 49% |
| K–Br | 3.269 | 1 | 0.0055 | 0.0087 | 0.0152 | 0.0221 | 0.0327 | 0.0435 | 45% |
| K–Br | 3.280 | 1 | 0.0054 | 0.0086 | 0.0150 | 0.0218 | 0.0323 | 0.0429 | 44% |
| K–Br | 3.284 | 1 | 0.0055 | 0.0085 | 0.0149 | 0.0217 | 0.0321 | 0.0425 | 47% |
| K–Br | 3.285 | 1 | 0.0056 | 0.0093 | 0.0164 | 0.0240 | 0.0355 | 0.0471 | 47% |
| K–Br | 3.285 | 1 | 0.0059 | 0.0098 | 0.0175 | 0.0256 | 0.0380 | 0.0504 | 54% |
| K–Br | 3.288 | 1 | 0.0056 | 0.0090 | 0.0158 | 0.0230 | 0.0341 | 0.0453 | 44% |
| K–Br | 3.296 | 1 | 0.0059 | 0.0095 | 0.0169 | 0.0247 | 0.0367 | 0.0487 | 43% |
| K–Br | 3.299 | 1 | 0.0057 | 0.0091 | 0.0160 | 0.0234 | 0.0347 | 0.0461 | 44% |
| K–Br | 3.301 | 1 | 0.0058 | 0.0093 | 0.0164 | 0.0239 | 0.0355 | 0.0471 | 45% |
| K–Br | 3.301 | 1 | 0.0057 | 0.0097 | 0.0172 | 0.0251 | 0.0372 | 0.0495 | 46% |
| K–Br | 3.301 | 1 | 0.0058 | 0.0094 | 0.0166 | 0.0243 | 0.0360 | 0.0478 | 43% |
| K–Br | 3.303 | 1 | 0.0059 | 0.0099 | 0.0176 | 0.0258 | 0.0382 | 0.0508 | 43% |
| K–Br | 3.306 | 1 | 0.0060 | 0.0098 | 0.0174 | 0.0255 | 0.0379 | 0.0503 | 42% |
| K–Br | 3.312 | 1 | 0.0058 | 0.0097 | 0.0173 | 0.0254 | 0.0376 | 0.0500 | 42% |
| K–Br | 3.314 | 1 | 0.0059 | 0.0095 | 0.0167 | 0.0245 | 0.0363 | 0.0482 | 42% |
| K–Br | 3.330 | 1 | 0.0061 | 0.0104 | 0.0186 | 0.0272 | 0.0404 | 0.0537 | 42% |
| K–Br | 3.330 | 1 | 0.0057 | 0.0093 | 0.0164 | 0.0240 | 0.0356 | 0.0472 | 40% |
| K–Br | 3.336 | 1 | 0.0062 | 0.0107 | 0.0192 | 0.0281 | 0.0418 | 0.0555 | 37% |
| K–Br | 3.348 | 1 | 0.0061 | 0.0109 | 0.0197 | 0.0289 | 0.0429 | 0.0571 | 40% |
| K–Br | 3.351 | 1 | 0.0061 | 0.0105 | 0.0188 | 0.0275 | 0.0408 | 0.0543 | 38% |
| K–Br | 3.354 | 1 | 0.0062 | 0.0110 | 0.0199 | 0.0292 | 0.0434 | 0.0577 | 39% |
| K–Br | 3.358 | 1 | 0.0063 | 0.0107 | 0.0193 | 0.0283 | 0.0420 | 0.0558 | 36% |
| K–Br | 3.363 | 1 | 0.0066 | 0.0115 | 0.0209 | 0.0307 | 0.0456 | 0.0606 | 36% |
| K–Br | 3.383 | 1 | 0.0064 | 0.0111 | 0.0200 | 0.0294 | 0.0437 | 0.0580 | 35% |
| K–Br | 3.389 | 1 | 0.0067 | 0.0119 | 0.0216 | 0.0318 | 0.0473 | 0.0629 | 34% |
| K–Br | 3.402 | 1 | 0.0066 | 0.0119 | 0.0217 | 0.0319 | 0.0474 | 0.0630 | 32% |
| K–Br | 3.412 | 1 | 0.0069 | 0.0126 | 0.0230 | 0.0338 | 0.0503 | 0.0669 | 30% |
| K–Br | 3.445 | 1 | 0.0070 | 0.0134 | 0.0247 | 0.0364 | 0.0541 | 0.0719 | 27% |
| K–Br | 3.448 | 1 | 0.0071 | 0.0135 | 0.0248 | 0.0366 | 0.0545 | 0.0725 | 25% |
| K–Br | 3.465 | 1 | 0.0090 | 0.0205 | 0.0388 | 0.0575 | 0.0859 | 0.1143 | 24% |
| K–Br | 3.476 | 1 | 0.0090 | 0.0204 | 0.0386 | 0.0572 | 0.0854 | 0.1136 | 24% |
| K–Br | 3.503 | 1 | 0.0078 | 0.0162 | 0.0302 | 0.0447 | 0.0666 | 0.0886 | 15% |
| K–Br | 3.528 | 1 | 0.0093 | 0.0215 | 0.0407 | 0.0604 | 0.0901 | 0.1200 | 16% |
| K–Br | 3.547 | 1 | 0.0094 | 0.0221 | 0.0419 | 0.0623 | 0.0930 | 0.1237 | 16% |
| K–Br | 3.561 | 1 | 0.0080 | 0.0172 | 0.0322 | 0.0476 | 0.0710 | 0.0945 | 10% |
| K–Br | 3.590 | 1 | 0.0082 | 0.0178 | 0.0333 | 0.0494 | 0.0736 | 0.0980 | 8% |
| K–Br | 3.667 | 1 | 0.0127 | 0.0353 | 0.0683 | 0.1018 | 0.1522 | 0.2027 | 0% |
| K–Br | 3.669 | 1 | 0.0085 | 0.0191 | 0.0360 | 0.0533 | 0.0795 | 0.1059 | 4% |
| K–Br | 3.805 | 1 | 0.0108 | 0.0275 | 0.0527 | 0.0784 | 0.1171 | 0.1559 | 1% |
| K–Br | 3.897 | 1 | 0.0134 | 0.0383 | 0.0743 | 0.1108 | 0.1657 | 0.2207 | −16% |
| Mn–Se | 2.497 | 1 | 0.0022 | 0.0024 | 0.0034 | 0.0046 | 0.0066 | 0.0086 | 86% |
| Mn–Se | 2.505 | 1 | 0.0022 | 0.0025 | 0.0035 | 0.0047 | 0.0067 | 0.0088 | 86% |
| Mn–Se | 2.505 | 1 | 0.0023 | 0.0025 | 0.0035 | 0.0048 | 0.0069 | 0.0090 | 86% |
| Mn–Se | 2.512 | 1 | 0.0023 | 0.0025 | 0.0036 | 0.0049 | 0.0070 | 0.0091 | 86% |
| Mn–Se | 2.533 | 1 | 0.0024 | 0.0027 | 0.0038 | 0.0053 | 0.0076 | 0.0099 | 84% |
| Mn–Se | 2.533 | 1 | 0.0024 | 0.0027 | 0.0039 | 0.0053 | 0.0076 | 0.0100 | 84% |
| Mn–Se | 2.539 | 1 | 0.0024 | 0.0028 | 0.0039 | 0.0054 | 0.0078 | 0.0103 | 84% |
| Mn–Se | 2.543 | 1 | 0.0026 | 0.0030 | 0.0044 | 0.0061 | 0.0087 | 0.0115 | 82% |
| Mn–Se | 2.544 | 1 | 0.0025 | 0.0028 | 0.0041 | 0.0056 | 0.0080 | 0.0106 | 84% |
| Mn–Se | 2.572 | 1 | 0.0028 | 0.0034 | 0.0052 | 0.0073 | 0.0106 | 0.0139 | 83% |
| Mn–Se | 2.581 | 1 | 0.0029 | 0.0035 | 0.0054 | 0.0076 | 0.0110 | 0.0145 | 80% |
| Mn–Se | 2.600 | 1 | 0.0028 | 0.0034 | 0.0052 | 0.0073 | 0.0106 | 0.0140 | 74% |
| Mn–Se | 2.627 | 1 | 0.0031 | 0.0039 | 0.0061 | 0.0086 | 0.0125 | 0.0166 | 80% |
| Mn–Se | 2.627 | 1 | 0.0030 | 0.0037 | 0.0057 | 0.0080 | 0.0117 | 0.0154 | 73% |
| Mn–Se | 2.628 | 1 | 0.0030 | 0.0037 | 0.0057 | 0.0080 | 0.0117 | 0.0155 | 74% |
| Mn–Se | 2.649 | 1 | 0.0031 | 0.0039 | 0.0062 | 0.0089 | 0.0129 | 0.0171 | 68% |
| Mn–Se | 2.651 | 1 | 0.0031 | 0.0039 | 0.0062 | 0.0088 | 0.0129 | 0.0170 | 69% |
| Mn–Se | 2.666 | 1 | 0.0032 | 0.0043 | 0.0069 | 0.0098 | 0.0144 | 0.0190 | 66% |
| Mn–Se | 2.690 | 1 | 0.0034 | 0.0048 | 0.0079 | 0.0113 | 0.0166 | 0.0219 | 62% |
| Mn–Se | 2.715 | 1 | 0.0034 | 0.0048 | 0.0079 | 0.0114 | 0.0167 | 0.0221 | 60% |
| Mn–Se | 2.721 | 1 | 0.0036 | 0.0051 | 0.0084 | 0.0122 | 0.0179 | 0.0237 | 60% |
| Mn–Se | 2.769 | 1 | 0.0042 | 0.0064 | 0.0111 | 0.0162 | 0.0240 | 0.0318 | 52% |
| Mn–Br | 2.537 | 1 | 0.0025 | 0.0029 | 0.0043 | 0.0059 | 0.0085 | 0.0112 | 85% |
| Mn–Br | 2.545 | 1 | 0.0026 | 0.0030 | 0.0044 | 0.0061 | 0.0088 | 0.0116 | 85% |
| Mn–Br | 2.555 | 1 | 0.0026 | 0.0031 | 0.0046 | 0.0064 | 0.0092 | 0.0121 | 83% |
| Mn–Br | 2.573 | 1 | 0.0027 | 0.0033 | 0.0050 | 0.0070 | 0.0101 | 0.0133 | 81% |
| Mn–Br | 2.629 | 1 | 0.0034 | 0.0047 | 0.0076 | 0.0109 | 0.0161 | 0.0213 | 76% |
| Mn–Br | 2.655 | 1 | 0.0033 | 0.0042 | 0.0067 | 0.0096 | 0.0141 | 0.0186 | 69% |
| Mn–Br | 2.678 | 1 | 0.0040 | 0.0061 | 0.0105 | 0.0153 | 0.0226 | 0.0300 | 70% |
| Mn–Br | 2.685 | 1 | 0.0035 | 0.0048 | 0.0078 | 0.0113 | 0.0166 | 0.0219 | 64% |
| Mn–Br | 2.698 | 1 | 0.0037 | 0.0053 | 0.0089 | 0.0129 | 0.0190 | 0.0252 | 63% |
| Mn–Br | 2.708 | 1 | 0.0037 | 0.0052 | 0.0087 | 0.0125 | 0.0184 | 0.0244 | 63% |
| Mn–Br | 2.708 | 1 | 0.0037 | 0.0052 | 0.0086 | 0.0124 | 0.0183 | 0.0243 | 63% |
| Mn–Br | 2.727 | 1 | 0.0039 | 0.0056 | 0.0094 | 0.0136 | 0.0201 | 0.0267 | 58% |
| Mn–Br | 2.731 | 1 | 0.0038 | 0.0058 | 0.0099 | 0.0144 | 0.0212 | 0.0281 | 52% |
| Mn–Br | 2.740 | 1 | 0.0042 | 0.0066 | 0.0114 | 0.0166 | 0.0246 | 0.0326 | 57% |
| Mn–Br | 2.746 | 1 | 0.0040 | 0.0059 | 0.0101 | 0.0146 | 0.0216 | 0.0287 | 56% |
| Mn–Br | 2.748 | 1 | 0.0049 | 0.0083 | 0.0148 | 0.0217 | 0.0322 | 0.0428 | 62% |
| Mn–Br | 2.765 | 1 | 0.0042 | 0.0065 | 0.0113 | 0.0164 | 0.0243 | 0.0322 | 52% |
| Mn–Br | 2.775 | 1 | 0.0047 | 0.0078 | 0.0138 | 0.0203 | 0.0300 | 0.0399 | 56% |
| Mn–Br | 2.776 | 1 | 0.0046 | 0.0076 | 0.0134 | 0.0196 | 0.0290 | 0.0386 | 50% |
| Mn–Br | 2.779 | 1 | 0.0045 | 0.0073 | 0.0128 | 0.0187 | 0.0277 | 0.0367 | 48% |
| Mn–Br | 2.793 | 1 | 0.0046 | 0.0076 | 0.0135 | 0.0197 | 0.0293 | 0.0389 | 44% |
| Mn–Br | 2.794 | 1 | 0.0045 | 0.0072 | 0.0127 | 0.0186 | 0.0276 | 0.0366 | 46% |
| Mn–Br | 2.802 | 1 | 0.0045 | 0.0074 | 0.0130 | 0.0190 | 0.0281 | 0.0374 | 44% |
| Mn–Br | 2.815 | 1 | 0.0047 | 0.0081 | 0.0144 | 0.0212 | 0.0314 | 0.0417 | 37% |
| Mn–Br | 2.831 | 1 | 0.0054 | 0.0098 | 0.0178 | 0.0263 | 0.0390 | 0.0519 | 40% |
| Mn–Br | 2.851 | 1 | 0.0052 | 0.0094 | 0.0170 | 0.0250 | 0.0371 | 0.0494 | 33% |
| Mn–Br | 2.894 | 1 | 0.0060 | 0.0120 | 0.0222 | 0.0328 | 0.0488 | 0.0650 | 32% |
| Mn–Br | 2.974 | 1 | 0.0070 | 0.0163 | 0.0309 | 0.0459 | 0.0685 | 0.0912 | 12% |
| Mn–Br | 3.035 | 1 | 0.0099 | 0.0282 | 0.0546 | 0.0813 | 0.1216 | 0.1620 | −14% |

Where a shell is narrow, a measurement sees its thermal σ² and the static variance of its lengths added together. By kind, and split at any gap of over 0.2 Å, these are:

| Pair | Contacts in the primitive cell | Mean length (Å) | Static variance (Å²) | Thermal σ² at 20 K (Å²) | At 300 K | Range of lengths (Å) | Range of σ² at 300 K |
| --- | --- | --- | --- | --- | --- | --- | --- |
| K–K | 12 | 4.014 | 0.0277 | 0.0077 | 0.0337 | 3.718 to 4.171 | 0.0295 to 0.0450 |
| K–Mn | 40 | 4.338 | 0.0588 | 0.0067 | 0.0310 | 3.860 to 4.715 | 0.0248 to 0.0489 |
| K–Se from 3.15 Å | 5 | 3.261 | 0.0062 | 0.0050 | 0.0189 | 3.148 to 3.352 | 0.0143 to 0.0241 |
| K–Se from 3.58 Å | 5 | 3.653 | 0.0016 | 0.0079 | 0.0472 | 3.584 to 3.708 | 0.0417 to 0.0614 |
| K–Br | 66 | 3.336 | 0.0219 | 0.0064 | 0.0308 | 3.148 to 3.897 | 0.0154 to 0.1108 |
| Mn–Se | 22 | 2.600 | 0.0060 | 0.0029 | 0.0078 | 2.497 to 2.769 | 0.0046 to 0.0162 |
| Mn–Br | 29 | 2.743 | 0.0130 | 0.0044 | 0.0192 | 2.537 to 3.035 | 0.0059 to 0.0813 |

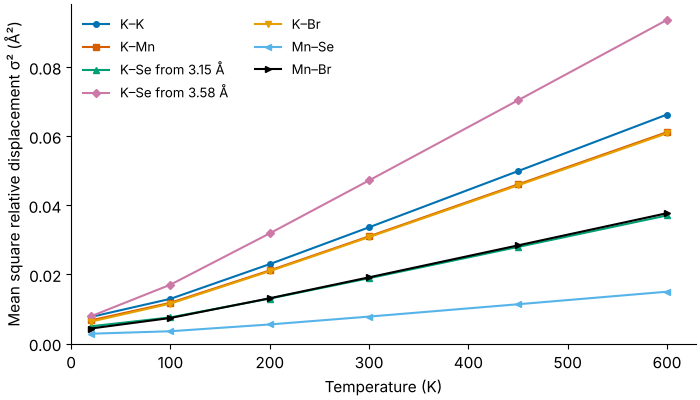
The mean σ² of each kind of near contact in ordering F3-3. A stiff bond has a small value that rises slowly.

#### Pair distribution

Every pair within 13.5 Å adds a Gaussian of variance σ² at its distance. With ρᵢⱼ(r) the pairs of two elements per Å and per atom, each counted from both of its atoms, ρ the atoms per Å³ and w an element's weight, G(r) = Σ wᵢ·wⱼ·ρᵢⱼ(r)/(⟨w⟩²·r) − 4πr·ρ. Here ρ = 1/28.560. For X-rays w is taken as the atomic number, and for neutrons it is the natural element's scattering length in pymatgen's table. That length is negative for Mn, whose pairs with the other elements give negative peaks. At 300 K, in 1/Å²:

| r (Å) | X-rays | neutrons |
| --- | --- | --- |
| 1.20 | −0.53 | −0.53 |
| 1.30 | −0.57 | −0.57 |
| 1.40 | −0.62 | −0.62 |
| 1.50 | −0.66 | −0.66 |
| 1.60 | −0.70 | −0.70 |
| 1.70 | −0.75 | −0.75 |
| 1.80 | −0.79 | −0.79 |
| 1.90 | −0.84 | −0.84 |
| 2.00 | −0.88 | −0.88 |
| 2.10 | −0.92 | −0.92 |
| 2.20 | −0.97 | −0.97 |
| 2.30 | −0.99 | −1.05 |
| 2.40 | −0.66 | −1.80 |
| 2.50 | 0.67 | −4.40 |
| 2.60 | 1.18 | −5.38 |
| 2.70 | 0.75 | −4.60 |
| 2.80 | 0.10 | −3.44 |
| 2.90 | −0.46 | −2.20 |
| 3.00 | −0.55 | −0.92 |
| 3.10 | −0.14 | 0.60 |
| 3.20 | 0.35 | 1.85 |
| 3.30 | 0.41 | 2.04 |
| 3.40 | 0.12 | 1.44 |
| 3.50 | −0.08 | 1.12 |
| 3.60 | 0.15 | 1.82 |
| 3.70 | 0.81 | 3.52 |
| 3.80 | 1.56 | 5.34 |
| 3.90 | 1.86 | 5.95 |
| 4.00 | 1.60 | 5.12 |
| 4.10 | 1.07 | 3.62 |
| 4.20 | 0.51 | 2.06 |
| 4.30 | 0.06 | 0.80 |
| 4.40 | −0.25 | −0.13 |
| 4.50 | −0.50 | −0.96 |
| 4.60 | −0.70 | −1.78 |
| 4.70 | −0.81 | −2.42 |
| 4.80 | −0.83 | −2.78 |
| 4.90 | −0.87 | −2.81 |
| 5.00 | −0.94 | −2.53 |
| 5.10 | −0.97 | −2.08 |
| 5.20 | −0.85 | −1.61 |
| 5.30 | −0.60 | −1.19 |
| 5.40 | −0.34 | −0.90 |
| 5.50 | −0.17 | −0.80 |
| 5.60 | −0.14 | −0.86 |
| 5.70 | −0.18 | −0.92 |
| 5.80 | −0.19 | −0.84 |
| 5.90 | −0.07 | −0.57 |
| 6.00 | 0.18 | −0.27 |
| 6.10 | 0.46 | −0.17 |
| 6.20 | 0.65 | −0.32 |
| 6.30 | 0.71 | −0.43 |
| 6.40 | 0.68 | −0.17 |
| 6.50 | 0.63 | 0.49 |
| 6.60 | 0.62 | 1.33 |
| 6.70 | 0.64 | 2.10 |
| 6.80 | 0.63 | 2.62 |
| 6.90 | 0.51 | 2.66 |
| 7.00 | 0.25 | 2.19 |
| 7.10 | −0.04 | 1.45 |
| 7.20 | −0.26 | 0.80 |
| 7.30 | −0.36 | 0.41 |
| 7.40 | −0.38 | 0.23 |
| 7.50 | −0.35 | 0.18 |
| 7.60 | −0.30 | 0.09 |
| 7.70 | −0.30 | −0.16 |
| 7.80 | −0.39 | −0.52 |
| 7.90 | −0.51 | −0.81 |
| 8.00 | −0.55 | −0.92 |

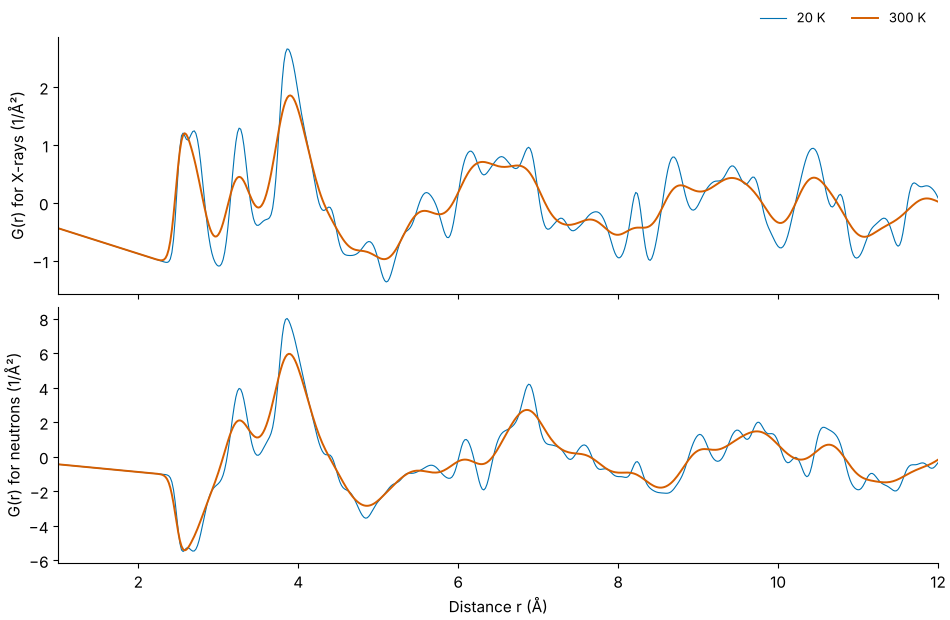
The reduced pair distribution function of ordering F3-3 at 20 and 300 K, weighted for X-rays and for neutrons. The peaks' widths come from harmonic vibration alone, with no instrument's blur.

#### Kinetic energies and isotopes

An atom's kinetic energy K is half of its share of every mode's energy, and its mean force constant is its mass times its mean square angular frequency. K exceeds the classical 3kT/2 by an amount that, when hot, goes as the force constant over the mass, so among one element's sites the stiffest draws the heavy isotopes most. Modes too soft to count elsewhere are given their classical energy here. For a nominal isotope one unit heavier than the element's mean mass m, whether or not it has one, ln β = (K/kT − 3/2)/(m + 1), to first order in the mass. For the first site below at 300 K that is (40.021/25.852 − 1.5)/(39.10 + 1) = 1.20×10⁻³. Between two phases at equilibrium the difference of their 1000 ln β is the vibrational part of the fractionation, per thousand. In the heaviest elements the nucleus's size matters more.

| Element | Atoms | Nearest neighbour (Å) | K at 20 K (meV) | K at 300 K | K at 600 K | Force constant (N/m) | 1000 ln β at 300 K | At 600 K |
| --- | --- | --- | --- | --- | --- | --- | --- | --- |
| K | 1 | 3.148 | 11.675 | 40.021 | 78.181 | 39 | 1.20 | 0.30 |
| K | 1 | 3.210 | 7.984 | 39.387 | 77.862 | 19 | 0.59 | 0.15 |
| K | 1 | 3.148 | 10.935 | 39.877 | 78.108 | 34 | 1.06 | 0.27 |
| K | 1 | 3.296 | 9.975 | 39.680 | 78.009 | 28 | 0.87 | 0.22 |
| K | 1 | 3.183 | 11.772 | 40.039 | 78.190 | 39 | 1.22 | 0.31 |
| K | 1 | 3.208 | 10.670 | 39.837 | 78.088 | 33 | 1.02 | 0.26 |
| K | 1 | 3.185 | 8.248 | 39.434 | 77.886 | 20 | 0.63 | 0.16 |
| K | 1 | 3.253 | 9.996 | 39.689 | 78.013 | 28 | 0.88 | 0.22 |
| K | 1 | 3.178 | 11.351 | 39.962 | 78.151 | 37 | 1.14 | 0.29 |
| K | 1 | 3.233 | 10.724 | 39.834 | 78.087 | 33 | 1.02 | 0.26 |
| Mn | 1 | 2.627 | 11.899 | 40.179 | 78.262 | 62 | 0.97 | 0.24 |
| Mn | 1 | 2.655 | 12.362 | 40.231 | 78.288 | 64 | 1.00 | 0.25 |
| Mn | 1 | 2.505 | 14.598 | 41.061 | 78.714 | 101 | 1.58 | 0.40 |
| Mn | 1 | 2.627 | 11.852 | 40.142 | 78.243 | 60 | 0.94 | 0.24 |
| Mn | 1 | 2.533 | 15.004 | 41.069 | 78.716 | 102 | 1.58 | 0.40 |
| Mn | 1 | 2.572 | 12.308 | 40.343 | 78.347 | 69 | 1.08 | 0.27 |
| Mn | 1 | 2.649 | 12.398 | 40.243 | 78.294 | 64 | 1.01 | 0.26 |
| Mn | 1 | 2.539 | 15.317 | 41.152 | 78.759 | 105 | 1.64 | 0.42 |
| Mn | 1 | 2.628 | 11.999 | 40.152 | 78.248 | 60 | 0.95 | 0.24 |
| Mn | 1 | 2.497 | 14.974 | 41.133 | 78.751 | 105 | 1.63 | 0.41 |
| Se | 1 | 2.581 | 12.650 | 40.372 | 78.360 | 101 | 0.77 | 0.19 |
| Se | 1 | 2.512 | 12.956 | 40.519 | 78.436 | 111 | 0.84 | 0.21 |
| Se | 1 | 2.505 | 12.984 | 40.526 | 78.440 | 111 | 0.85 | 0.21 |
| Se | 1 | 2.543 | 12.223 | 40.330 | 78.340 | 98 | 0.75 | 0.19 |
| Se | 1 | 2.505 | 12.919 | 40.509 | 78.431 | 110 | 0.84 | 0.21 |
| Se | 1 | 2.497 | 12.994 | 40.532 | 78.443 | 112 | 0.85 | 0.21 |
| Br | 1 | 2.793 | 8.874 | 39.526 | 77.932 | 48 | 0.36 | 0.09 |
| Br | 1 | 2.831 | 7.911 | 39.358 | 77.847 | 37 | 0.28 | 0.07 |
| Br | 1 | 2.685 | 9.782 | 39.693 | 78.016 | 58 | 0.44 | 0.11 |
| Br | 1 | 2.573 | 8.409 | 39.516 | 77.927 | 47 | 0.35 | 0.09 |
| Br | 1 | 2.678 | 8.084 | 39.432 | 77.885 | 42 | 0.31 | 0.08 |
| Br | 1 | 2.545 | 8.679 | 39.569 | 77.954 | 51 | 0.38 | 0.10 |
| Br | 1 | 2.537 | 8.576 | 39.562 | 77.951 | 50 | 0.38 | 0.09 |
| Br | 1 | 2.731 | 9.117 | 39.564 | 77.951 | 50 | 0.38 | 0.09 |
| Br | 1 | 2.740 | 8.071 | 39.384 | 77.860 | 39 | 0.29 | 0.07 |
| Br | 1 | 2.765 | 8.758 | 39.506 | 77.922 | 46 | 0.35 | 0.09 |
| Br | 1 | 2.776 | 8.073 | 39.382 | 77.859 | 38 | 0.29 | 0.07 |
| Br | 1 | 2.655 | 9.922 | 39.734 | 78.037 | 61 | 0.46 | 0.11 |
| Br | 1 | 2.629 | 7.891 | 39.444 | 77.891 | 42 | 0.32 | 0.08 |
| Br | 1 | 2.802 | 8.463 | 39.459 | 77.898 | 43 | 0.33 | 0.08 |
| Br | 1 | 2.748 | 8.287 | 39.432 | 77.884 | 42 | 0.31 | 0.08 |
| Br | 1 | 2.555 | 8.730 | 39.572 | 77.956 | 51 | 0.38 | 0.10 |
| Br | 1 | 2.708 | 9.779 | 39.694 | 78.016 | 58 | 0.44 | 0.11 |
| Br | 1 | 2.698 | 8.160 | 39.401 | 77.869 | 40 | 0.30 | 0.07 |

### Ordering F3-1

The phonons are the learned potential's, from a supercell of 1408 atoms and a mesh of 10×6×6 wave vectors. Distances are those of its static structure, with no thermal expansion.

#### Near contacts

Each row is a set of contacts that symmetry makes equal, in the first shell of its two elements. Two elements are listed if their shortest distance is within 1.25 times the larger of their nearest-neighbour distances. A shell ends at the widest gap in their distances that begins within 1.35 times the shortest. σ² is in Å². The last column is the share of the two atoms' separate motion at 300 K that their moving together removes.

| Pair | Length (Å) | In the primitive cell | σ² at 20 K | σ² at 100 K | σ² at 200 K | σ² at 300 K | σ² at 450 K | σ² at 600 K | Correlation |
| --- | --- | --- | --- | --- | --- | --- | --- | --- | --- |
| K–K | 3.705 | 1 | 0.0075 | 0.0122 | 0.0215 | 0.0315 | 0.0467 | 0.0619 | 39% |
| K–K | 3.741 | 1 | 0.0081 | 0.0142 | 0.0254 | 0.0373 | 0.0553 | 0.0735 | 37% |
| K–K | 3.822 | 1 | 0.0079 | 0.0135 | 0.0241 | 0.0353 | 0.0524 | 0.0696 | 38% |
| K–K | 3.835 | 1 | 0.0083 | 0.0148 | 0.0267 | 0.0392 | 0.0583 | 0.0774 | 35% |
| K–K | 4.112 | 1 | 0.0074 | 0.0118 | 0.0206 | 0.0301 | 0.0446 | 0.0592 | 26% |
| K–K | 4.113 | 1 | 0.0074 | 0.0122 | 0.0215 | 0.0314 | 0.0465 | 0.0617 | 30% |
| K–K | 4.121 | 1 | 0.0072 | 0.0117 | 0.0205 | 0.0299 | 0.0443 | 0.0587 | 28% |
| K–K | 4.125 | 1 | 0.0072 | 0.0117 | 0.0204 | 0.0298 | 0.0442 | 0.0586 | 29% |
| K–K | 4.151 | 1 | 0.0072 | 0.0117 | 0.0204 | 0.0298 | 0.0442 | 0.0586 | 29% |
| K–K | 4.152 | 1 | 0.0072 | 0.0117 | 0.0205 | 0.0299 | 0.0442 | 0.0587 | 28% |
| K–K | 4.163 | 1 | 0.0074 | 0.0122 | 0.0215 | 0.0314 | 0.0465 | 0.0618 | 29% |
| K–K | 4.164 | 1 | 0.0074 | 0.0118 | 0.0208 | 0.0303 | 0.0450 | 0.0597 | 25% |
| K–Mn | 3.654 | 1 | 0.0061 | 0.0097 | 0.0169 | 0.0246 | 0.0364 | 0.0484 | 46% |
| K–Mn | 3.842 | 1 | 0.0070 | 0.0127 | 0.0229 | 0.0336 | 0.0499 | 0.0663 | 42% |
| K–Mn | 3.872 | 1 | 0.0062 | 0.0102 | 0.0179 | 0.0262 | 0.0387 | 0.0514 | 42% |
| K–Mn | 3.894 | 1 | 0.0063 | 0.0103 | 0.0181 | 0.0264 | 0.0391 | 0.0520 | 41% |
| K–Mn | 3.994 | 1 | 0.0075 | 0.0144 | 0.0263 | 0.0387 | 0.0576 | 0.0766 | 33% |
| K–Mn | 3.997 | 1 | 0.0075 | 0.0143 | 0.0262 | 0.0386 | 0.0574 | 0.0764 | 33% |
| K–Mn | 4.079 | 1 | 0.0073 | 0.0127 | 0.0230 | 0.0338 | 0.0502 | 0.0667 | 36% |
| K–Mn | 4.094 | 1 | 0.0073 | 0.0144 | 0.0263 | 0.0388 | 0.0577 | 0.0767 | 31% |
| K–Mn | 4.107 | 1 | 0.0075 | 0.0150 | 0.0276 | 0.0407 | 0.0606 | 0.0805 | 29% |
| K–Mn | 4.144 | 1 | 0.0075 | 0.0135 | 0.0246 | 0.0361 | 0.0537 | 0.0714 | 32% |
| K–Mn | 4.198 | 1 | 0.0064 | 0.0108 | 0.0192 | 0.0280 | 0.0415 | 0.0551 | 34% |
| K–Mn | 4.238 | 1 | 0.0064 | 0.0107 | 0.0189 | 0.0277 | 0.0411 | 0.0545 | 34% |
| K–Mn | 4.320 | 1 | 0.0065 | 0.0119 | 0.0213 | 0.0312 | 0.0463 | 0.0616 | 31% |
| K–Mn | 4.321 | 1 | 0.0065 | 0.0119 | 0.0213 | 0.0313 | 0.0464 | 0.0617 | 31% |
| K–Mn | 4.348 | 1 | 0.0067 | 0.0122 | 0.0220 | 0.0323 | 0.0479 | 0.0637 | 32% |
| K–Mn | 4.362 | 1 | 0.0067 | 0.0122 | 0.0221 | 0.0324 | 0.0481 | 0.0638 | 31% |
| K–Mn | 4.392 | 1 | 0.0065 | 0.0117 | 0.0209 | 0.0307 | 0.0455 | 0.0605 | 29% |
| K–Mn | 4.400 | 1 | 0.0065 | 0.0117 | 0.0209 | 0.0306 | 0.0454 | 0.0603 | 29% |
| K–Mn | 4.412 | 1 | 0.0077 | 0.0144 | 0.0263 | 0.0387 | 0.0576 | 0.0765 | 26% |
| K–Mn | 4.423 | 1 | 0.0065 | 0.0115 | 0.0207 | 0.0303 | 0.0449 | 0.0597 | 31% |
| K–Mn | 4.431 | 1 | 0.0065 | 0.0117 | 0.0209 | 0.0306 | 0.0454 | 0.0604 | 30% |
| K–Mn | 4.432 | 1 | 0.0075 | 0.0140 | 0.0255 | 0.0375 | 0.0558 | 0.0742 | 27% |
| K–Mn | 4.496 | 1 | 0.0063 | 0.0105 | 0.0185 | 0.0270 | 0.0400 | 0.0531 | 37% |
| K–Mn | 4.503 | 1 | 0.0062 | 0.0102 | 0.0180 | 0.0263 | 0.0390 | 0.0518 | 38% |
| K–Mn | 4.519 | 1 | 0.0064 | 0.0107 | 0.0190 | 0.0277 | 0.0411 | 0.0546 | 35% |
| K–Mn | 4.522 | 1 | 0.0063 | 0.0104 | 0.0184 | 0.0268 | 0.0398 | 0.0528 | 37% |
| K–Mn | 4.540 | 1 | 0.0063 | 0.0107 | 0.0190 | 0.0278 | 0.0412 | 0.0547 | 36% |
| K–Mn | 4.546 | 1 | 0.0063 | 0.0105 | 0.0186 | 0.0272 | 0.0403 | 0.0536 | 37% |
| K–Mn | 4.559 | 1 | 0.0063 | 0.0107 | 0.0190 | 0.0277 | 0.0411 | 0.0545 | 36% |
| K–Mn | 4.562 | 1 | 0.0063 | 0.0105 | 0.0186 | 0.0272 | 0.0404 | 0.0536 | 36% |
| K–Mn | 4.592 | 1 | 0.0091 | 0.0214 | 0.0403 | 0.0597 | 0.0890 | 0.1185 | 8% |
| K–Mn | 4.595 | 1 | 0.0062 | 0.0100 | 0.0175 | 0.0256 | 0.0379 | 0.0503 | 33% |
| K–Mn | 4.596 | 1 | 0.0062 | 0.0100 | 0.0176 | 0.0257 | 0.0381 | 0.0505 | 33% |
| K–Mn | 4.602 | 1 | 0.0096 | 0.0213 | 0.0400 | 0.0593 | 0.0885 | 0.1178 | 26% |
| K–Mn | 4.613 | 1 | 0.0065 | 0.0109 | 0.0193 | 0.0282 | 0.0419 | 0.0556 | 34% |
| K–Mn | 4.621 | 1 | 0.0068 | 0.0119 | 0.0213 | 0.0312 | 0.0464 | 0.0616 | 35% |
| K–Mn | 4.624 | 1 | 0.0065 | 0.0110 | 0.0195 | 0.0286 | 0.0424 | 0.0563 | 33% |
| K–Mn | 4.632 | 1 | 0.0069 | 0.0121 | 0.0217 | 0.0318 | 0.0472 | 0.0628 | 34% |
| K–Mn | 4.697 | 1 | 0.0085 | 0.0182 | 0.0340 | 0.0502 | 0.0749 | 0.0996 | 15% |
| K–Mn | 4.706 | 1 | 0.0070 | 0.0126 | 0.0228 | 0.0335 | 0.0497 | 0.0660 | 32% |
| K–Mn | 4.709 | 1 | 0.0071 | 0.0128 | 0.0231 | 0.0339 | 0.0504 | 0.0670 | 32% |
| K–Se | 3.297 | 1 | 0.0050 | 0.0078 | 0.0134 | 0.0195 | 0.0288 | 0.0382 | 44% |
| K–Se | 3.305 | 1 | 0.0051 | 0.0079 | 0.0137 | 0.0199 | 0.0294 | 0.0390 | 43% |
| K–Se | 3.316 | 1 | 0.0052 | 0.0082 | 0.0143 | 0.0208 | 0.0307 | 0.0408 | 45% |
| K–Se | 3.319 | 1 | 0.0052 | 0.0083 | 0.0144 | 0.0210 | 0.0310 | 0.0412 | 43% |
| K–Se | 3.644 | 1 | 0.0091 | 0.0209 | 0.0395 | 0.0586 | 0.0875 | 0.1165 | 17% |
| K–Se | 3.650 | 1 | 0.0091 | 0.0208 | 0.0394 | 0.0584 | 0.0872 | 0.1161 | 16% |
| K–Se | 3.736 | 1 | 0.0086 | 0.0196 | 0.0370 | 0.0548 | 0.0818 | 0.1089 | 11% |
| K–Se | 3.752 | 1 | 0.0085 | 0.0199 | 0.0377 | 0.0559 | 0.0834 | 0.1110 | 7% |
| K–Se | 3.865 | 1 | 0.0082 | 0.0192 | 0.0363 | 0.0538 | 0.0803 | 0.1068 | 2% |
| K–Se | 3.973 | 1 | 0.0079 | 0.0179 | 0.0337 | 0.0499 | 0.0744 | 0.0989 | 4% |
| K–Br | 3.163 | 1 | 0.0047 | 0.0065 | 0.0110 | 0.0158 | 0.0233 | 0.0309 | 58% |
| K–Br | 3.166 | 1 | 0.0048 | 0.0068 | 0.0116 | 0.0167 | 0.0246 | 0.0327 | 63% |
| K–Br | 3.169 | 1 | 0.0048 | 0.0069 | 0.0117 | 0.0170 | 0.0250 | 0.0332 | 64% |
| K–Br | 3.175 | 1 | 0.0047 | 0.0066 | 0.0111 | 0.0161 | 0.0237 | 0.0314 | 56% |
| K–Br | 3.179 | 1 | 0.0048 | 0.0068 | 0.0115 | 0.0167 | 0.0246 | 0.0326 | 57% |
| K–Br | 3.185 | 1 | 0.0048 | 0.0070 | 0.0118 | 0.0171 | 0.0252 | 0.0333 | 55% |
| K–Br | 3.195 | 1 | 0.0049 | 0.0072 | 0.0122 | 0.0176 | 0.0260 | 0.0345 | 54% |
| K–Br | 3.195 | 1 | 0.0049 | 0.0070 | 0.0119 | 0.0172 | 0.0255 | 0.0337 | 55% |
| K–Br | 3.195 | 1 | 0.0049 | 0.0071 | 0.0120 | 0.0174 | 0.0257 | 0.0341 | 54% |
| K–Br | 3.197 | 1 | 0.0051 | 0.0075 | 0.0129 | 0.0188 | 0.0278 | 0.0368 | 64% |
| K–Br | 3.205 | 1 | 0.0050 | 0.0073 | 0.0124 | 0.0180 | 0.0266 | 0.0352 | 54% |
| K–Br | 3.208 | 1 | 0.0052 | 0.0078 | 0.0135 | 0.0196 | 0.0289 | 0.0384 | 63% |
| K–Br | 3.215 | 1 | 0.0053 | 0.0081 | 0.0141 | 0.0206 | 0.0305 | 0.0404 | 62% |
| K–Br | 3.218 | 1 | 0.0051 | 0.0078 | 0.0135 | 0.0197 | 0.0291 | 0.0386 | 57% |
| K–Br | 3.218 | 1 | 0.0058 | 0.0089 | 0.0157 | 0.0229 | 0.0339 | 0.0450 | 62% |
| K–Br | 3.223 | 1 | 0.0058 | 0.0089 | 0.0157 | 0.0229 | 0.0340 | 0.0451 | 63% |
| K–Br | 3.224 | 1 | 0.0058 | 0.0091 | 0.0160 | 0.0234 | 0.0346 | 0.0460 | 62% |
| K–Br | 3.228 | 1 | 0.0052 | 0.0082 | 0.0143 | 0.0208 | 0.0308 | 0.0409 | 56% |
| K–Br | 3.228 | 1 | 0.0058 | 0.0091 | 0.0159 | 0.0233 | 0.0345 | 0.0458 | 62% |
| K–Br | 3.228 | 1 | 0.0054 | 0.0089 | 0.0156 | 0.0227 | 0.0337 | 0.0447 | 53% |
| K–Br | 3.228 | 1 | 0.0054 | 0.0085 | 0.0149 | 0.0217 | 0.0321 | 0.0426 | 61% |
| K–Br | 3.230 | 1 | 0.0053 | 0.0081 | 0.0140 | 0.0203 | 0.0301 | 0.0399 | 60% |
| K–Br | 3.231 | 1 | 0.0054 | 0.0090 | 0.0160 | 0.0233 | 0.0345 | 0.0458 | 52% |
| K–Br | 3.233 | 1 | 0.0052 | 0.0082 | 0.0142 | 0.0207 | 0.0306 | 0.0406 | 55% |
| K–Br | 3.239 | 1 | 0.0053 | 0.0082 | 0.0142 | 0.0207 | 0.0306 | 0.0406 | 59% |
| K–Br | 3.246 | 1 | 0.0054 | 0.0087 | 0.0152 | 0.0222 | 0.0329 | 0.0437 | 54% |
| K–Br | 3.248 | 1 | 0.0053 | 0.0083 | 0.0145 | 0.0211 | 0.0312 | 0.0413 | 49% |
| K–Br | 3.248 | 1 | 0.0055 | 0.0086 | 0.0150 | 0.0219 | 0.0325 | 0.0431 | 52% |
| K–Br | 3.250 | 1 | 0.0058 | 0.0099 | 0.0176 | 0.0258 | 0.0383 | 0.0508 | 56% |
| K–Br | 3.251 | 1 | 0.0052 | 0.0080 | 0.0139 | 0.0202 | 0.0299 | 0.0397 | 50% |
| K–Br | 3.251 | 1 | 0.0054 | 0.0083 | 0.0145 | 0.0211 | 0.0313 | 0.0415 | 49% |
| K–Br | 3.255 | 1 | 0.0060 | 0.0105 | 0.0187 | 0.0275 | 0.0408 | 0.0542 | 56% |
| K–Br | 3.256 | 1 | 0.0055 | 0.0087 | 0.0152 | 0.0222 | 0.0329 | 0.0437 | 50% |
| K–Br | 3.265 | 1 | 0.0057 | 0.0090 | 0.0158 | 0.0231 | 0.0342 | 0.0455 | 50% |
| K–Br | 3.270 | 1 | 0.0057 | 0.0090 | 0.0159 | 0.0233 | 0.0345 | 0.0458 | 49% |
| K–Br | 3.280 | 1 | 0.0058 | 0.0092 | 0.0162 | 0.0236 | 0.0350 | 0.0465 | 48% |
| K–Br | 3.281 | 1 | 0.0054 | 0.0083 | 0.0145 | 0.0212 | 0.0313 | 0.0416 | 48% |
| K–Br | 3.282 | 1 | 0.0057 | 0.0091 | 0.0161 | 0.0235 | 0.0348 | 0.0462 | 47% |
| K–Br | 3.283 | 1 | 0.0057 | 0.0092 | 0.0162 | 0.0237 | 0.0351 | 0.0466 | 45% |
| K–Br | 3.283 | 1 | 0.0056 | 0.0091 | 0.0161 | 0.0235 | 0.0349 | 0.0463 | 49% |
| K–Br | 3.284 | 1 | 0.0056 | 0.0091 | 0.0161 | 0.0235 | 0.0348 | 0.0462 | 46% |
| K–Br | 3.318 | 1 | 0.0059 | 0.0097 | 0.0171 | 0.0251 | 0.0372 | 0.0494 | 42% |
| K–Br | 3.331 | 1 | 0.0061 | 0.0104 | 0.0186 | 0.0273 | 0.0405 | 0.0538 | 42% |
| K–Br | 3.337 | 1 | 0.0062 | 0.0106 | 0.0191 | 0.0280 | 0.0415 | 0.0552 | 41% |
| K–Br | 3.338 | 1 | 0.0063 | 0.0110 | 0.0197 | 0.0290 | 0.0431 | 0.0572 | 42% |
| K–Br | 3.345 | 1 | 0.0061 | 0.0103 | 0.0184 | 0.0269 | 0.0399 | 0.0530 | 39% |
| K–Br | 3.348 | 1 | 0.0064 | 0.0113 | 0.0204 | 0.0300 | 0.0446 | 0.0593 | 40% |
| K–Br | 3.351 | 1 | 0.0062 | 0.0108 | 0.0193 | 0.0284 | 0.0421 | 0.0560 | 39% |
| K–Br | 3.351 | 1 | 0.0062 | 0.0107 | 0.0192 | 0.0282 | 0.0418 | 0.0556 | 39% |
| K–Br | 3.352 | 1 | 0.0062 | 0.0106 | 0.0190 | 0.0278 | 0.0413 | 0.0549 | 39% |
| K–Br | 3.363 | 1 | 0.0066 | 0.0118 | 0.0213 | 0.0314 | 0.0466 | 0.0620 | 39% |
| K–Br | 3.365 | 1 | 0.0067 | 0.0120 | 0.0218 | 0.0321 | 0.0478 | 0.0635 | 39% |
| K–Br | 3.378 | 1 | 0.0065 | 0.0115 | 0.0208 | 0.0305 | 0.0454 | 0.0603 | 37% |
| K–Br | 3.381 | 1 | 0.0065 | 0.0117 | 0.0211 | 0.0311 | 0.0462 | 0.0613 | 36% |
| K–Br | 3.385 | 1 | 0.0065 | 0.0114 | 0.0206 | 0.0302 | 0.0449 | 0.0596 | 36% |
| K–Br | 3.391 | 1 | 0.0065 | 0.0118 | 0.0213 | 0.0313 | 0.0466 | 0.0619 | 40% |
| K–Br | 3.445 | 1 | 0.0082 | 0.0172 | 0.0321 | 0.0476 | 0.0709 | 0.0944 | 25% |
| K–Br | 3.457 | 1 | 0.0083 | 0.0178 | 0.0333 | 0.0493 | 0.0735 | 0.0978 | 24% |
| K–Br | 3.542 | 1 | 0.0091 | 0.0207 | 0.0392 | 0.0582 | 0.0868 | 0.1156 | 16% |
| K–Br | 3.552 | 1 | 0.0091 | 0.0210 | 0.0397 | 0.0590 | 0.0880 | 0.1171 | 15% |
| K–Br | 3.600 | 1 | 0.0131 | 0.0382 | 0.0741 | 0.1105 | 0.1653 | 0.2202 | 1% |
| K–Br | 3.612 | 1 | 0.0136 | 0.0407 | 0.0792 | 0.1182 | 0.1768 | 0.2356 | −3% |
| K–Br | 3.687 | 1 | 0.0086 | 0.0194 | 0.0367 | 0.0544 | 0.0811 | 0.1080 | 5% |
| K–Br | 3.703 | 1 | 0.0086 | 0.0195 | 0.0368 | 0.0545 | 0.0814 | 0.1083 | 4% |
| K–Br | 3.732 | 1 | 0.0087 | 0.0198 | 0.0373 | 0.0553 | 0.0825 | 0.1098 | 1% |
| K–Br | 3.748 | 1 | 0.0086 | 0.0195 | 0.0368 | 0.0545 | 0.0813 | 0.1082 | 1% |
| Mn–Se | 2.507 | 1 | 0.0023 | 0.0025 | 0.0035 | 0.0047 | 0.0067 | 0.0088 | 86% |
| Mn–Se | 2.511 | 1 | 0.0023 | 0.0025 | 0.0035 | 0.0048 | 0.0068 | 0.0089 | 86% |
| Mn–Se | 2.518 | 1 | 0.0023 | 0.0026 | 0.0037 | 0.0051 | 0.0072 | 0.0095 | 86% |
| Mn–Se | 2.522 | 1 | 0.0023 | 0.0026 | 0.0037 | 0.0051 | 0.0073 | 0.0096 | 86% |
| Mn–Se | 2.530 | 1 | 0.0024 | 0.0027 | 0.0038 | 0.0053 | 0.0076 | 0.0099 | 85% |
| Mn–Se | 2.534 | 1 | 0.0024 | 0.0027 | 0.0039 | 0.0053 | 0.0077 | 0.0100 | 84% |
| Mn–Se | 2.538 | 1 | 0.0025 | 0.0028 | 0.0040 | 0.0055 | 0.0079 | 0.0104 | 85% |
| Mn–Se | 2.541 | 1 | 0.0025 | 0.0028 | 0.0040 | 0.0056 | 0.0080 | 0.0105 | 84% |
| Mn–Se | 2.544 | 1 | 0.0026 | 0.0030 | 0.0043 | 0.0060 | 0.0087 | 0.0114 | 82% |
| Mn–Se | 2.548 | 1 | 0.0026 | 0.0030 | 0.0044 | 0.0062 | 0.0089 | 0.0117 | 82% |
| Mn–Se | 2.576 | 1 | 0.0028 | 0.0034 | 0.0051 | 0.0072 | 0.0104 | 0.0137 | 81% |
| Mn–Se | 2.576 | 1 | 0.0028 | 0.0033 | 0.0051 | 0.0071 | 0.0103 | 0.0136 | 81% |
| Mn–Se | 2.604 | 1 | 0.0030 | 0.0038 | 0.0060 | 0.0085 | 0.0125 | 0.0165 | 83% |
| Mn–Se | 2.606 | 1 | 0.0031 | 0.0039 | 0.0062 | 0.0089 | 0.0130 | 0.0171 | 83% |
| Mn–Se | 2.631 | 1 | 0.0030 | 0.0038 | 0.0061 | 0.0086 | 0.0126 | 0.0166 | 73% |
| Mn–Se | 2.655 | 1 | 0.0031 | 0.0040 | 0.0064 | 0.0091 | 0.0133 | 0.0176 | 74% |
| Mn–Se | 2.664 | 1 | 0.0033 | 0.0044 | 0.0071 | 0.0101 | 0.0148 | 0.0195 | 67% |
| Mn–Se | 2.670 | 1 | 0.0032 | 0.0042 | 0.0068 | 0.0097 | 0.0142 | 0.0188 | 72% |
| Mn–Se | 2.681 | 1 | 0.0033 | 0.0044 | 0.0071 | 0.0101 | 0.0149 | 0.0197 | 70% |
| Mn–Se | 2.697 | 1 | 0.0035 | 0.0049 | 0.0080 | 0.0116 | 0.0170 | 0.0225 | 63% |
| Mn–Se | 2.698 | 1 | 0.0034 | 0.0049 | 0.0081 | 0.0116 | 0.0171 | 0.0226 | 67% |
| Mn–Se | 2.728 | 1 | 0.0037 | 0.0053 | 0.0090 | 0.0130 | 0.0191 | 0.0253 | 63% |
| Mn–Br | 2.548 | 1 | 0.0026 | 0.0030 | 0.0045 | 0.0063 | 0.0091 | 0.0120 | 86% |
| Mn–Br | 2.550 | 1 | 0.0026 | 0.0031 | 0.0045 | 0.0063 | 0.0092 | 0.0121 | 86% |
| Mn–Br | 2.565 | 1 | 0.0028 | 0.0035 | 0.0054 | 0.0076 | 0.0111 | 0.0146 | 82% |
| Mn–Br | 2.576 | 1 | 0.0029 | 0.0037 | 0.0058 | 0.0082 | 0.0120 | 0.0159 | 81% |
| Mn–Br | 2.577 | 1 | 0.0028 | 0.0033 | 0.0050 | 0.0071 | 0.0103 | 0.0135 | 84% |
| Mn–Br | 2.580 | 1 | 0.0028 | 0.0034 | 0.0051 | 0.0072 | 0.0104 | 0.0137 | 83% |
| Mn–Br | 2.678 | 1 | 0.0035 | 0.0046 | 0.0075 | 0.0108 | 0.0159 | 0.0210 | 66% |
| Mn–Br | 2.686 | 1 | 0.0035 | 0.0048 | 0.0079 | 0.0113 | 0.0166 | 0.0220 | 65% |
| Mn–Br | 2.692 | 1 | 0.0036 | 0.0049 | 0.0080 | 0.0116 | 0.0170 | 0.0225 | 64% |
| Mn–Br | 2.697 | 1 | 0.0036 | 0.0050 | 0.0083 | 0.0119 | 0.0176 | 0.0233 | 64% |
| Mn–Br | 2.714 | 1 | 0.0039 | 0.0060 | 0.0103 | 0.0149 | 0.0220 | 0.0291 | 64% |
| Mn–Br | 2.714 | 1 | 0.0038 | 0.0053 | 0.0089 | 0.0129 | 0.0189 | 0.0251 | 62% |
| Mn–Br | 2.719 | 1 | 0.0039 | 0.0058 | 0.0100 | 0.0145 | 0.0214 | 0.0284 | 62% |
| Mn–Br | 2.726 | 1 | 0.0039 | 0.0056 | 0.0094 | 0.0137 | 0.0202 | 0.0267 | 59% |
| Mn–Br | 2.730 | 1 | 0.0039 | 0.0056 | 0.0095 | 0.0138 | 0.0204 | 0.0270 | 59% |
| Mn–Br | 2.733 | 1 | 0.0042 | 0.0066 | 0.0114 | 0.0166 | 0.0246 | 0.0326 | 61% |
| Mn–Br | 2.736 | 1 | 0.0041 | 0.0063 | 0.0109 | 0.0159 | 0.0235 | 0.0312 | 59% |
| Mn–Br | 2.737 | 1 | 0.0040 | 0.0058 | 0.0099 | 0.0144 | 0.0213 | 0.0282 | 57% |
| Mn–Br | 2.772 | 1 | 0.0043 | 0.0066 | 0.0116 | 0.0168 | 0.0249 | 0.0331 | 52% |
| Mn–Br | 2.773 | 1 | 0.0043 | 0.0068 | 0.0118 | 0.0172 | 0.0254 | 0.0337 | 51% |
| Mn–Br | 2.781 | 1 | 0.0044 | 0.0070 | 0.0122 | 0.0178 | 0.0263 | 0.0349 | 49% |
| Mn–Br | 2.785 | 1 | 0.0045 | 0.0073 | 0.0128 | 0.0187 | 0.0277 | 0.0368 | 48% |
| Mn–Br | 2.786 | 1 | 0.0044 | 0.0071 | 0.0124 | 0.0181 | 0.0268 | 0.0356 | 48% |
| Mn–Br | 2.792 | 1 | 0.0046 | 0.0076 | 0.0134 | 0.0196 | 0.0290 | 0.0386 | 47% |
| Mn–Br | 2.800 | 1 | 0.0047 | 0.0078 | 0.0138 | 0.0202 | 0.0299 | 0.0397 | 45% |
| Mn–Br | 2.801 | 1 | 0.0046 | 0.0077 | 0.0138 | 0.0201 | 0.0299 | 0.0397 | 44% |

Where a shell is narrow, a measurement sees its thermal σ² and the static variance of its lengths added together. By kind, and split at any gap of over 0.2 Å, these are:

| Pair | Contacts in the primitive cell | Mean length (Å) | Static variance (Å²) | Thermal σ² at 20 K (Å²) | At 300 K | Range of lengths (Å) | Range of σ² at 300 K |
| --- | --- | --- | --- | --- | --- | --- | --- |
| K–K from 3.71 Å | 4 | 3.776 | 0.0030 | 0.0080 | 0.0358 | 3.705 to 3.835 | 0.0315 to 0.0392 |
| K–K from 4.11 Å | 8 | 4.138 | 0.0004 | 0.0073 | 0.0303 | 4.112 to 4.164 | 0.0298 to 0.0314 |
| K–Mn | 41 | 4.370 | 0.0707 | 0.0069 | 0.0328 | 3.654 to 4.709 | 0.0246 to 0.0597 |
| K–Se from 3.30 Å | 4 | 3.309 | 0.0001 | 0.0051 | 0.0203 | 3.297 to 3.319 | 0.0195 to 0.0210 |
| K–Se from 3.64 Å | 6 | 3.770 | 0.0137 | 0.0086 | 0.0552 | 3.644 to 3.973 | 0.0499 to 0.0586 |
| K–Br | 66 | 3.315 | 0.0204 | 0.0062 | 0.0297 | 3.163 to 3.748 | 0.0158 to 0.1182 |
| Mn–Se | 22 | 2.595 | 0.0049 | 0.0028 | 0.0077 | 2.507 to 2.728 | 0.0047 to 0.0130 |
| Mn–Br | 26 | 2.702 | 0.0068 | 0.0038 | 0.0136 | 2.548 to 2.801 | 0.0063 to 0.0202 |

#### Pair distribution

Every pair within 13.5 Å adds a Gaussian of variance σ² at its distance. With ρᵢⱼ(r) the pairs of two elements per Å and per atom, each counted from both of its atoms, ρ the atoms per Å³ and w an element's weight, G(r) = Σ wᵢ·wⱼ·ρᵢⱼ(r)/(⟨w⟩²·r) − 4πr·ρ. Here ρ = 1/28.647. For X-rays w is taken as the atomic number, and for neutrons it is the natural element's scattering length in pymatgen's table. That length is negative for Mn, whose pairs with the other elements give negative peaks. At 300 K, in 1/Å²:

| r (Å) | X-rays | neutrons |
| --- | --- | --- |
| 1.20 | −0.53 | −0.53 |
| 1.30 | −0.57 | −0.57 |
| 1.40 | −0.61 | −0.61 |
| 1.50 | −0.66 | −0.66 |
| 1.60 | −0.70 | −0.70 |
| 1.70 | −0.75 | −0.75 |
| 1.80 | −0.79 | −0.79 |
| 1.90 | −0.83 | −0.83 |
| 2.00 | −0.88 | −0.88 |
| 2.10 | −0.92 | −0.92 |
| 2.20 | −0.96 | −0.97 |
| 2.30 | −0.99 | −1.04 |
| 2.40 | −0.66 | −1.79 |
| 2.50 | 0.76 | −4.56 |
| 2.60 | 1.31 | −5.59 |
| 2.70 | 0.74 | −4.55 |
| 2.80 | 0.00 | −3.25 |
| 2.90 | −0.60 | −1.89 |
| 3.00 | −0.65 | −0.60 |
| 3.10 | −0.15 | 0.89 |
| 3.20 | 0.37 | 2.04 |
| 3.30 | 0.42 | 2.04 |
| 3.40 | 0.06 | 1.18 |
| 3.50 | −0.18 | 0.65 |
| 3.60 | 0.04 | 1.25 |
| 3.70 | 0.70 | 2.94 |
| 3.80 | 1.46 | 4.93 |
| 3.90 | 1.83 | 5.94 |
| 4.00 | 1.64 | 5.43 |
| 4.10 | 1.20 | 4.18 |
| 4.20 | 0.70 | 2.80 |
| 4.30 | 0.20 | 1.43 |
| 4.40 | −0.21 | 0.18 |
| 4.50 | −0.52 | −0.95 |
| 4.60 | −0.71 | −1.86 |
| 4.70 | −0.75 | −2.54 |
| 4.80 | −0.71 | −3.05 |
| 4.90 | −0.72 | −3.24 |
| 5.00 | −0.87 | −2.96 |
| 5.10 | −1.02 | −2.37 |
| 5.20 | −0.96 | −1.78 |
| 5.30 | −0.68 | −1.32 |
| 5.40 | −0.38 | −1.01 |
| 5.50 | −0.22 | −0.85 |
| 5.60 | −0.23 | −0.77 |
| 5.70 | −0.28 | −0.63 |
| 5.80 | −0.24 | −0.38 |
| 5.90 | −0.08 | −0.07 |
| 6.00 | 0.17 | 0.12 |
| 6.10 | 0.46 | 0.03 |
| 6.20 | 0.67 | −0.33 |
| 6.30 | 0.73 | −0.66 |
| 6.40 | 0.64 | −0.58 |
| 6.50 | 0.52 | 0.02 |
| 6.60 | 0.50 | 0.96 |
| 6.70 | 0.58 | 1.91 |
| 6.80 | 0.65 | 2.58 |
| 6.90 | 0.60 | 2.78 |
| 7.00 | 0.40 | 2.47 |
| 7.10 | 0.12 | 1.78 |
| 7.20 | −0.15 | 1.01 |
| 7.30 | −0.30 | 0.45 |
| 7.40 | −0.31 | 0.30 |
| 7.50 | −0.23 | 0.45 |
| 7.60 | −0.14 | 0.57 |
| 7.70 | −0.14 | 0.29 |
| 7.80 | −0.27 | −0.44 |
| 7.90 | −0.48 | −1.25 |
| 8.00 | −0.65 | −1.71 |

#### Kinetic energies and isotopes

An atom's kinetic energy K is half of its share of every mode's energy, and its mean force constant is its mass times its mean square angular frequency. K exceeds the classical 3kT/2 by an amount that, when hot, goes as the force constant over the mass, so among one element's sites the stiffest draws the heavy isotopes most. Modes too soft to count elsewhere are given their classical energy here. For a nominal isotope one unit heavier than the element's mean mass m, whether or not it has one, ln β = (K/kT − 3/2)/(m + 1), to first order in the mass. For the first site below at 300 K that is (40.070/25.852 − 1.5)/(39.10 + 1) = 1.25×10⁻³. Between two phases at equilibrium the difference of their 1000 ln β is the vibrational part of the fractionation, per thousand. In the heaviest elements the nucleus's size matters more.

| Element | Atoms | Nearest neighbour (Å) | K at 20 K (meV) | K at 300 K | K at 600 K | Force constant (N/m) | 1000 ln β at 300 K | At 600 K |
| --- | --- | --- | --- | --- | --- | --- | --- | --- |
| K | 1 | 3.166 | 11.875 | 40.070 | 78.206 | 40 | 1.25 | 0.31 |
| K | 1 | 3.218 | 8.089 | 39.396 | 77.866 | 19 | 0.60 | 0.15 |
| K | 1 | 3.175 | 11.287 | 39.944 | 78.142 | 36 | 1.12 | 0.28 |
| K | 1 | 3.250 | 9.790 | 39.654 | 77.996 | 27 | 0.84 | 0.21 |
| K | 1 | 3.169 | 11.908 | 40.074 | 78.208 | 40 | 1.25 | 0.31 |
| K | 1 | 3.197 | 10.876 | 39.876 | 78.108 | 34 | 1.06 | 0.27 |
| K | 1 | 3.223 | 8.302 | 39.426 | 77.881 | 20 | 0.62 | 0.16 |
| K | 1 | 3.280 | 10.369 | 39.761 | 78.050 | 31 | 0.95 | 0.24 |
| K | 1 | 3.163 | 11.249 | 39.949 | 78.145 | 37 | 1.13 | 0.28 |
| K | 1 | 3.215 | 10.923 | 39.883 | 78.111 | 34 | 1.07 | 0.27 |
| Mn | 1 | 2.604 | 12.218 | 40.276 | 78.312 | 66 | 1.04 | 0.26 |
| Mn | 1 | 2.664 | 12.218 | 40.192 | 78.268 | 62 | 0.98 | 0.25 |
| Mn | 1 | 2.534 | 15.185 | 41.104 | 78.734 | 103 | 1.61 | 0.41 |
| Mn | 1 | 2.678 | 12.248 | 40.205 | 78.275 | 63 | 0.99 | 0.25 |
| Mn | 1 | 2.511 | 15.204 | 41.160 | 78.763 | 106 | 1.65 | 0.42 |
| Mn | 1 | 2.576 | 12.984 | 40.458 | 78.404 | 74 | 1.16 | 0.29 |
| Mn | 1 | 2.631 | 12.294 | 40.216 | 78.280 | 63 | 0.99 | 0.25 |
| Mn | 1 | 2.530 | 15.283 | 41.134 | 78.750 | 104 | 1.63 | 0.41 |
| Mn | 1 | 2.655 | 12.277 | 40.212 | 78.279 | 63 | 0.99 | 0.25 |
| Mn | 1 | 2.507 | 15.330 | 41.197 | 78.782 | 107 | 1.67 | 0.42 |
| Se | 1 | 2.548 | 12.082 | 40.304 | 78.327 | 97 | 0.74 | 0.19 |
| Se | 1 | 2.538 | 12.497 | 40.418 | 78.385 | 104 | 0.79 | 0.20 |
| Se | 1 | 2.518 | 13.025 | 40.543 | 78.448 | 112 | 0.85 | 0.22 |
| Se | 1 | 2.544 | 12.101 | 40.309 | 78.329 | 97 | 0.74 | 0.19 |
| Se | 1 | 2.530 | 12.458 | 40.402 | 78.377 | 103 | 0.79 | 0.20 |
| Se | 1 | 2.507 | 13.087 | 40.553 | 78.454 | 113 | 0.86 | 0.22 |
| Br | 1 | 2.772 | 9.041 | 39.554 | 77.946 | 49 | 0.37 | 0.09 |
| Br | 1 | 2.733 | 8.167 | 39.400 | 77.868 | 40 | 0.30 | 0.07 |
| Br | 1 | 2.697 | 9.679 | 39.672 | 78.005 | 57 | 0.43 | 0.11 |
| Br | 1 | 2.550 | 8.717 | 39.577 | 77.958 | 51 | 0.38 | 0.10 |
| Br | 1 | 2.786 | 8.955 | 39.538 | 77.938 | 48 | 0.36 | 0.09 |
| Br | 1 | 2.548 | 8.735 | 39.581 | 77.960 | 51 | 0.38 | 0.10 |
| Br | 1 | 2.580 | 8.640 | 39.542 | 77.940 | 49 | 0.37 | 0.09 |
| Br | 1 | 2.678 | 9.518 | 39.654 | 77.996 | 56 | 0.42 | 0.11 |
| Br | 1 | 2.736 | 8.357 | 39.432 | 77.884 | 42 | 0.31 | 0.08 |
| Br | 1 | 2.773 | 8.805 | 39.513 | 77.925 | 47 | 0.35 | 0.09 |
| Br | 1 | 2.714 | 8.223 | 39.411 | 77.874 | 40 | 0.30 | 0.08 |
| Br | 1 | 2.692 | 9.613 | 39.663 | 78.001 | 56 | 0.42 | 0.11 |
| Br | 1 | 2.565 | 7.732 | 39.477 | 77.908 | 45 | 0.33 | 0.08 |
| Br | 1 | 2.781 | 8.731 | 39.499 | 77.918 | 46 | 0.34 | 0.09 |
| Br | 1 | 2.576 | 7.671 | 39.461 | 77.900 | 44 | 0.33 | 0.08 |
| Br | 1 | 2.577 | 8.652 | 39.546 | 77.942 | 49 | 0.37 | 0.09 |
| Br | 1 | 2.686 | 9.636 | 39.668 | 78.003 | 57 | 0.43 | 0.11 |
| Br | 1 | 2.719 | 8.395 | 39.439 | 77.888 | 42 | 0.32 | 0.08 |

### Limits

As a test, six supercells were drawn from the harmonic phonons' own distribution of displacements, with zero-point motion. This is the rms force that the harmonic constants miss in them, as a share of the whole, at the first of 100, 300 and 600 K where it passes 40%. The test's supercell is smaller than the phonons', and has harmonic constants of its own. A large share need not shift an element's mean frequency much.

| T (K) | All atoms of ordering F3-3 | K | Mn | Se | Br |
| --- | --- | --- | --- | --- | --- |
| 300 | 38% | 35% | 42% | 27% | 42% |
| 600 | 54% | 56% | 56% | 38% | 59% |

| T (K) | All atoms of ordering F3-1 | K | Mn | Se | Br |
| --- | --- | --- | --- | --- | --- |
| 300 | 38% | 37% | 40% | 26% | 42% |
| 600 | 93% | 51% | 96% | 42% | 95% |

The motion is harmonic, so the peaks are symmetric. These values have no error bar of their own. The potential has no spins, so magnetic order, its heat capacity and its coupling to the lattice are left out. In ordering F3-3 54% of the rms force at 600 K isn't harmonic, so its values at that temperature and above are rough. For Mn in ordering F3-3 42% of the rms force isn't harmonic at 300 K, so that element's motion is rough from there. In ordering F3-1 93% of the rms force at 600 K isn't harmonic, so its values at that temperature and above are rough. For Br in ordering F3-1 42% of the rms force isn't harmonic at 300 K, so that element's motion is rough from there. No separate long-range electric term is added to the phonons, so the splitting of longitudinal from transverse optical modes is missing at Γ and rough near it. The Mn–Br shell has no clear end, as the next distance after 3.035 Å is 3.197 Å.

## Optical properties of K5Mn5Se3Br9 in polymorph F3

Values are for ordering F3-3 (P1) alone. It stands for 87% of this polymorph's weight at 300 K, which includes any orderings that have no DFT of their own.

#### Set-up

The cell has 44 atoms, and these vectors in Å, which fix the axes x, y and z and all fractional coordinates: a₁ = (8.2643, 0.0042, 0.0017); a₂ = (2.0613, 12.1729, 0.0038); a₃ = (4.1036, 3.3666, 12.4986). The ground state is that of r²SCAN+rVV10 in VASP, at 600 eV on a 2×2×2 mesh, with 402 valence electrons. A Hubbard U − J of 1.6 eV on the d shell of Mn is added, as calculated in VASP for this composition, chosen within the range tried to match HSE06's moment, and the structure is kept as it was relaxed, without a U and with the relaxation's own spins. The spins are parallel, as in the relaxation, which need not be the lowest order.

```
       N       E                     dE             d eps       ncg     rms          rms(c)
DAV:   1     0.761784355613E+04    0.76178E+04   -0.17653E+05  9825   0.171E+03
DAV:   2     0.984677105302E+03   -0.66332E+04   -0.63669E+04 15495   0.101E+03
DAV:   3    -0.473610750741E+03   -0.14583E+04   -0.13821E+04 17085   0.591E+02
DAV:   4    -0.711217560254E+03   -0.23761E+03   -0.22569E+03 17280   0.272E+02
DAV:   5    -0.753160199246E+03   -0.41943E+02   -0.39179E+02 17280   0.768E+01
DAV:   6    -0.764967867665E+03   -0.11808E+02   -0.10999E+02 17280   0.488E+01    0.833E+01
DAV:   7    -0.611301923366E+03    0.15367E+03   -0.36986E+02 15060   0.113E+02    0.229E+01
DAV:   8    -0.619519149809E+03   -0.82172E+01   -0.67313E+01 16965   0.393E+01    0.142E+01
DAV:   9    -0.620084982757E+03   -0.56583E+00   -0.18775E+01 16320   0.289E+01    0.679E+00
DAV:  10    -0.620137616013E+03   -0.52633E-01   -0.57825E+00 16185   0.155E+01    0.423E+00
DAV:  11    -0.620232250928E+03   -0.94635E-01   -0.16108E+00 15510   0.113E+01    0.174E+00
DAV:  12    -0.620279587227E+03   -0.47336E-01   -0.34714E-01 17205   0.333E+00    0.101E+00
DAV:  13    -0.620276503950E+03    0.30833E-02   -0.70009E-02 16935   0.206E+00    0.656E-01
DAV:  14    -0.620277003945E+03   -0.50000E-03   -0.31685E-02 15945   0.106E+00    0.313E-01
DAV:  15    -0.620277107640E+03   -0.10369E-03   -0.10875E-02 16605   0.601E-01    0.183E-01
DAV:  16    -0.620276388711E+03    0.71893E-03   -0.18197E-03 16920   0.410E-01    0.966E-02
DAV:  17    -0.620275910946E+03    0.47777E-03   -0.11810E-03 16005   0.324E-01    0.638E-02
DAV:  18    -0.620275953963E+03   -0.43017E-04   -0.72705E-04 15705   0.152E-01    0.487E-02
DAV:  19    -0.620275974161E+03   -0.20198E-04   -0.84802E-05 11985   0.812E-02    0.349E-02
DAV:  20    -0.620276011068E+03   -0.36907E-04   -0.37018E-05  8790   0.511E-02    0.129E-02
DAV:  21    -0.620276027908E+03   -0.16840E-04   -0.59408E-05  9450   0.484E-02    0.631E-03
DAV:  22    -0.620276032144E+03   -0.42361E-05   -0.10000E-05  7920   0.459E-02
   1 F= -.62027603E+03 E0= -.62027603E+03  d E =-.901761E-59  mag=    50.0002
```

Its density was then held while many empty bands were found on other meshes. ε₂ is the sum of the squared dipoles of all the vertical transitions at each energy, broadened by Gaussians of 0.1 eV, since tetrahedra need too much memory in so large a cell. This treats electrons and holes as independent, so it has no excitons, no local fields and no transitions that need a phonon. These are the optical run's main settings.

```
ENCUT = 600
NBANDS = 573
ISMEAR = 0
SIGMA = 0.1
ISPIN = 2
LDAU = True
LDAUL = -1 2 -1 -1
LDAUU = 0.0 1.6 0.0 0.0
METAGGA = R2SCAN
LUSE_VDW = True
BPARAM = 11.95
CPARAM = 0.0093
ICHARG = 11
LOPTICS = True
OMEGAMAX = 120
NEDOS = 12001
CSHIFT = 1e-06
```

#### Convergence

Both meshes are moved off Γ by half a step, along each axis that has more than one point. A point that lies right on a light band's edge gives that edge too much weight, and here the edge is at Γ.

On the 2×1×1 mesh VASP's real part begins with the static tensor:

```
  frequency dependent      REAL DIELECTRIC FUNCTION (independent particle, no local field effects) density-density
     E(ev)        X           Y           Z
    0.000000    3.772115    3.932430    3.863993
```

On the 3×2×2 mesh VASP's real part begins with the static tensor:

```
  frequency dependent      REAL DIELECTRIC FUNCTION (independent particle, no local field effects) density-density
     E(ev)        X           Y           Z
    0.000000    3.851249    3.884896    3.824681
```

| Mesh | Distinct points | Bands | Complete to (eV) | Least direct gap (eV) | ε₁(0) along x | Along y | Along z | Mean |
| --- | --- | --- | --- | --- | --- | --- | --- | --- |
| 2×1×1 | 1 | 600 | 23.71 | 2.888 | 3.772 | 3.932 | 3.864 | 3.856 |
| 3×2×2 | 6 | 600 | 23.12 | 2.737 | 3.851 | 3.885 | 3.824 | 3.853 |

A run is complete up to its top band's lowest level, measured from the valence top. VASP rounds the number of bands up to suit its processors, so two meshes can have unlike numbers. The finer mesh is the one used from here on. As a check, the static limit was also summed directly from the dipoles at the mesh's points, as ε = 1 + (8π e²/V) Σ w r²/ΔE, where r² is the squared dipole as a mean over x, y and z, with e² = 14.400 eV Å, V = 1257.08 Å³ and w each point's weight with its spins. That gives 3.853, against 3.854 from VASP. Up to 21 eV, where both runs are complete, this sum is 3.738 on the coarser mesh and 3.735 on the finer. The table shows how this sum and the oscillator strengths build up with the transitions' energy.

| Up to (eV) | ε₁(0) so far | Electrons' worth of strength |
| --- | --- | --- |
| 3 | 1.011 | 0.08 |
| 4 | 1.068 | 0.77 |
| 5 | 1.375 | 6.62 |
| 6 | 1.771 | 17.59 |
| 7 | 2.146 | 32.04 |
| 8 | 2.517 | 51.05 |
| 9 | 2.839 | 72.22 |
| 10 | 3.076 | 91.65 |
| 12 | 3.384 | 124.92 |
| 14 | 3.534 | 147.79 |
| 16 | 3.612 | 163.53 |
| 18 | 3.663 | 176.75 |
| 20 | 3.710 | 192.38 |
| 22 | 3.764 | 214.43 |
| 24 | 3.807 | 234.79 |
| 26 | 3.829 | 247.30 |
| 28 | 3.836 | 251.88 |
| 30 | 3.839 | 254.08 |
| all | 3.853 | 282.28 |

A complete set of bands would give about the cell's 402 electrons, so 120 are missing, all in transitions above 23.12 eV. One electron's strength at the energy ΔE adds (4π e² ħ²/mV)/ΔE² = 1.10 eV²/ΔE² to the static permittivity. So the permittivity here is too low, by at most 120 × 1.10/23.12² = 0.25, and by less as far as those transitions lie higher.

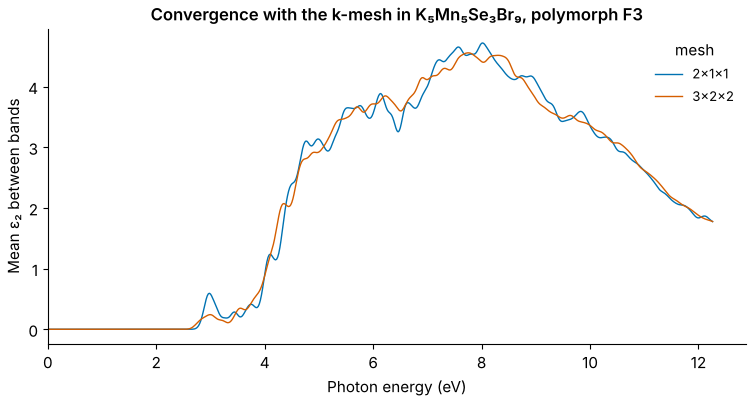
The mean ε₂ of transitions between bands on each k-mesh, as calculated, with no shift and no further smoothing.

#### The gap

The band edges were sought on the finer mesh and in a further run at the held density, at Γ and at the points where the band edges lay without a U. These are VASP's levels in eV round the gap, where the edges and the least direct gap lie.

```
 spin component 1
 k-point     2 :       0.0000    0.5000    0.5000
  band No.  band energies     occupation
    225       2.2152      1.00000
    226       2.2964      1.00000
    227       5.1149      0.00000
    228       5.6178      0.00000
 spin component 1
 k-point     4 :       0.0000    0.0000    0.0000
  band No.  band energies     occupation
    225       2.2144      1.00000
    226       2.2956      1.00000
    227       4.5651      0.00000
    228       5.5997      0.00000
```

So r²SCAN+rVV10+U has the valence top at (0, 0.5, 0.5), spin 1 and the conduction bottom at Γ, spin 1, and its gap is 4.5651 − 2.2964 = 2.269 eV. The least direct gap is 2.269 eV, at Γ, spin 1.

A semilocal functional tends to make gaps too narrow, so the levels were calculated again in the hybrid HSE06, with no U. A gap needs fewer k-points than a spectrum does. It was run at 500 eV on a 2×1×1 mesh, with the points where the band edges lay without a U added at no weight where the mesh lacks them. r²SCAN+U was run first with the same settings and no rVV10, to give the starting orbitals and a gap to compare with.

```
 spin component 1
 k-point     1 :       0.0000    0.0000    0.0000
  band No.  band energies     occupation
    225       2.2322      1.00000
    226       2.3137      1.00000
    227       4.6431      0.00000
    228       5.6497      0.00000
 k-point     2 :       0.5000    0.0000    0.0000
  band No.  band energies     occupation
    225       2.0230      1.00000
    226       2.1716      1.00000
    227       5.7270      0.00000
    228       5.8548      0.00000
 k-point     3 :       0.0000    0.5000    0.5000
  band No.  band energies     occupation
    225       2.2332      1.00000
    226       2.3145      1.00000
    227       5.1675      0.00000
    228       5.6630      0.00000
 k-point     4 :       0.0000    0.5000    0.0000
  band No.  band energies     occupation
    225       2.2509      1.00000
    226       2.3104      1.00000
    227       5.2732      0.00000
    228       5.4273      0.00000
 spin component 2
 k-point     1 :       0.0000    0.0000    0.0000
  band No.  band energies     occupation
    175       0.9211      1.00000
    176       0.9703      1.00000
    177       4.6468      0.00000
    178       4.8228      0.00000
 k-point     2 :       0.5000    0.0000    0.0000
  band No.  band energies     occupation
    175       0.8864      1.00000
    176       0.9736      1.00000
    177       4.8100      0.00000
    178       4.9441      0.00000
 k-point     3 :       0.0000    0.5000    0.5000
  band No.  band energies     occupation
    175       0.8708      1.00000
    176       0.9980      1.00000
    177       4.6659      0.00000
    178       4.8110      0.00000
 k-point     4 :       0.0000    0.5000    0.0000
  band No.  band energies     occupation
    175       0.8736      1.00000
    176       0.9747      1.00000
    177       4.6419      0.00000
    178       4.8149      0.00000
```

Its gap is 4.6419 − 2.3145 = 2.327 eV, and its least direct gap among these few points 2.329 eV. The hybrid then took these settings and cycles.

```
ENCUT = 500
NBANDS = 256
ISPIN = 2
GGA = PE
LHFCALC = True
HFSCREEN = 0.20787
PRECFOCK = Fast
```

```
       N       E                     dE             d eps       ncg     rms          rms(c)
DAV:   1    -0.305648373914E+03   -0.30565E+03   -0.46176E+00  6736   0.135E+01    0.254E+00
DAV:   2    -0.305700665010E+03   -0.52291E-01   -0.41451E-01  8080   0.377E+00    0.220E+00
DAV:   3    -0.305696165817E+03    0.44992E-02   -0.24206E-02  7120   0.124E+00    0.167E+00
DAV:   4    -0.305691612898E+03    0.45529E-02   -0.39187E-03  4208   0.433E-01    0.126E+00
DAV:   5    -0.305689997524E+03    0.16154E-02   -0.71346E-03  4736   0.399E-01    0.951E-01
DAV:   6    -0.305689709307E+03    0.28822E-03   -0.29980E-03  3616   0.398E-01    0.719E-01
DAV:   7    -0.305689642143E+03    0.67164E-04   -0.13994E-03  3424   0.366E-01
   1 F= -.30568964E+03 E0= -.30568964E+03  d E =-.171743E-36  mag=    50.0000
```

These are its levels at every point that was run.

```
 spin component 1
 k-point     1 :       0.0000    0.0000    0.0000
  band No.  band energies     occupation
    225       1.8140      1.00000
    226       1.9073      1.00000
    227       4.7760      0.00000
    228       5.9029      0.00000
 k-point     2 :       0.5000    0.0000    0.0000
  band No.  band energies     occupation
    225       1.6179      1.00000
    226       1.7698      1.00000
    227       5.9819      0.00000
    228       6.0914      0.00000
 k-point     3 :       0.0000    0.5000    0.5000
  band No.  band energies     occupation
    225       1.8178      1.00000
    226       1.9088      1.00000
    227       5.3639      0.00000
    228       5.9105      0.00000
 k-point     4 :       0.0000    0.5000    0.0000
  band No.  band energies     occupation
    225       1.8390      1.00000
    226       1.9054      1.00000
    227       5.4659      0.00000
    228       5.5971      0.00000
 spin component 2
 k-point     1 :       0.0000    0.0000    0.0000
  band No.  band energies     occupation
    175       0.5270      1.00000
    176       0.6030      1.00000
    177       4.8793      0.00000
    178       5.0628      0.00000
 k-point     2 :       0.5000    0.0000    0.0000
  band No.  band energies     occupation
    175       0.4942      1.00000
    176       0.5991      1.00000
    177       5.0611      0.00000
    178       5.2130      0.00000
 k-point     3 :       0.0000    0.5000    0.5000
  band No.  band energies     occupation
    175       0.5043      1.00000
    176       0.6292      1.00000
    177       4.9079      0.00000
    178       5.0511      0.00000
 k-point     4 :       0.0000    0.5000    0.0000
  band No.  band energies     occupation
    175       0.5065      1.00000
    176       0.5916      1.00000
    177       4.8791      0.00000
    178       5.0539      0.00000
```

The valence top lies at (0, 0.5, 0.5) in spin 1 and the conduction bottom at Γ in spin 1, so the gap is 4.7760 − 1.9088 = 2.867 eV. Among these points the least direct gap is 2.869 eV, at Γ. At the same settings the hybrid thus changes the gap by +0.540 eV. Those settings, with no rVV10, a lower cutoff and fewer points, take the gap from r²SCAN+rVV10+U's 2.269 to 2.327 eV, which no error bar here covers. Against the gap of the spectrum's own bands, HSE06's lies 2.8672 − 2.2687 = 0.5985 eV higher. Moving all their empty levels up by that puts their least direct gap at 2.269 + 0.599 = 2.87 eV.

These are the gaps within each spin, from the levels of those two runs.

| Spin | r²SCAN+U (eV) | HSE06 (eV) | Change |
| --- | --- | --- | --- |
| 1 | 2.329 | 2.867 | +0.538 |
| 2 | 3.643 | 4.250 | +0.607 |

For an error bar both were run again on a 1×1×1 mesh. First r²SCAN+U, then HSE06:

```
 spin component 1
 k-point     2 :       0.0000    0.5000    0.5000
  band No.  band energies     occupation
    225       2.2394      1.00000
    226       2.3186      1.00000
    227       5.1808      0.00000
    228       5.6724      0.00000
 spin component 1
 k-point     1 :       0.0000    0.0000    0.0000
  band No.  band energies     occupation
    225       2.2376      1.00000
    226       2.3178      1.00000
    227       4.6552      0.00000
    228       5.6577      0.00000
```

```
 spin component 1
 k-point     1 :       0.0000    0.0000    0.0000
  band No.  band energies     occupation
    225       1.7740      1.00000
    226       1.8620      1.00000
    227       4.8054      0.00000
    228       5.9151      0.00000
```

Here the gaps are 4.6552 − 2.3186 = 2.337 eV and 4.8054 − 1.8620 = 2.943 eV, so the hybrid's change is +0.607 eV. HSE06's gaps on the two meshes differ by |2.8672 − 2.9434| = 0.0762 eV.

Heavy atoms' orbitals make up part of the band edges, so r²SCAN+U was also run with spinors and spin–orbit coupling, self-consistently on a 2×1×1 mesh with the points where the band edges lay without a U added, and with the spins along z. These are the edges without the coupling, and then with it, where each level holds one electron.

```
 spin component 1
 k-point     3 :       0.0000    0.5000    0.5000
  band No.  band energies     occupation
    225       2.2332      1.00000
    226       2.3145      1.00000
    227       5.1676      0.00000
    228       5.6630      0.00000
 spin component 2
 k-point     4 :       0.0000    0.5000    0.0000
  band No.  band energies     occupation
    175       0.8736      1.00000
    176       0.9746      1.00000
    177       4.6419      0.00000
    178       4.8150      0.00000
```

```
 k-point     1 :       0.0000    0.0000    0.0000
  band No.  band energies     occupation
    399       1.9358      1.00000
    400       2.0867      1.00000
    401       2.2461      1.00000
    402       2.3316      1.00000
    403       4.6436      0.00000
    404       4.6482      0.00000
    405       4.8228      0.00000
    406       4.8465      0.00000
 k-point     4 :       0.0000    0.5000    0.0000
  band No.  band energies     occupation
    399       1.9733      1.00000
    400       2.1344      1.00000
    401       2.2684      1.00000
    402       2.3237      1.00000
    403       4.6432      0.00000
    404       4.8150      0.00000
    405       4.8473      0.00000
    406       4.9275      0.00000
```

The gap goes from 4.6419 − 2.3145 = 2.327 eV to 4.6432 − 2.3316 = 2.312 eV, a change of -0.016 eV. Added to HSE06's gap, that gives 2.85 eV. The spectrum below leaves the coupling out.

#### Which transitions are allowed

A transition's oscillator strength along an axis is f = ΔE |r|² / (ħ²/2m), with r the dipole between its two states, read from VASP's file WAVEDER. It is added up over degenerate levels, for one spin. ħ²/2m is 3.810 eV Å². Here and below, physical constants are CODATA's. V1 is the highest filled band and C1 the lowest empty one. Here a transition counts as allowed if f reaches 0.05 along some axis, as forbidden if it stays under 0.001, and as weak in between. These are the lowest at the points of the further run, among those from at most the 11 highest filled bands to at most the 7 lowest empty ones, with r²SCAN+rVV10+U's own energies.

At (0.167, 0.25, 0.25):

| ΔE (eV) | Spin | From | To | r² along x, y, z (Å²) | f along x | f along y | f along z | Kind |
| --- | --- | --- | --- | --- | --- | --- | --- | --- |
| 2.737 | 1 | V1 (Se p 54% and Mn d 34%) | C1 (K s 23%, Mn s 23%, Br s 18%, Br p 13% and Se s 11%) | 0.1885, 0.0225, 0.0016 | 0.1354 | 0.0162 | 0.0012 | allowed |
| 2.764 | 1 | V2 (Se p 52% and Mn d 35%) | C1 (K s 23%, Mn s 23%, Br s 18%, Br p 13% and Se s 11%) | 0.1069, 0.0306, 0.0261 | 0.0776 | 0.0222 | 0.0189 | allowed |
| 2.842 | 1 | V3 (Se p 54% and Mn d 33%) | C1 (K s 23%, Mn s 23%, Br s 18%, Br p 13% and Se s 11%) | 0.0015, 0.1279, 0.5161 | 0.0011 | 0.0954 | 0.3850 | allowed |
| 2.963 | 1 | V4 (Se p 49%, Mn d 33% and Br p 12%) | C1 (K s 23%, Mn s 23%, Br s 18%, Br p 13% and Se s 11%) | 0.0144, 0.2424, 0.0250 | 0.0112 | 0.1885 | 0.0195 | allowed |
| 3.091 | 1 | V5 (Se p 45%, Mn d 35% and Br p 15%) | C1 (K s 23%, Mn s 23%, Br s 18%, Br p 13% and Se s 11%) | 0.0393, 0.0252, 0.0554 | 0.0319 | 0.0204 | 0.0450 | weak |
| 3.242 | 1 | V6 (Se p 44%, Mn d 30% and Br p 20%) | C1 (K s 23%, Mn s 23%, Br s 18%, Br p 13% and Se s 11%) | 0.0179, 0.1724, 0.0184 | 0.0153 | 0.1467 | 0.0157 | allowed |
| 3.327 | 1 | V7 (Se p 42%, Mn d 33% and Br p 20%) | C1 (K s 23%, Mn s 23%, Br s 18%, Br p 13% and Se s 11%) | 0.0219, 0.0703, 0.0154 | 0.0191 | 0.0614 | 0.0135 | allowed |
| 3.404 | 1 | V8 (Se p 39%, Mn d 32% and Br p 22%) | C1 (K s 23%, Mn s 23%, Br s 18%, Br p 13% and Se s 11%) | 0.0151, 0.0957, 0.0049 | 0.0135 | 0.0855 | 0.0044 | allowed |
| 3.473 | 1 | V1 (Se p 54% and Mn d 34%) | C2 (Mn s 37% and Br p 18%) | 0.0149, 0.0029, 0.0083 | 0.0136 | 0.0026 | 0.0076 | weak |
| 3.487 | 1 | V9 (Se p 39%, Mn d 33% and Br p 23%) | C1 (K s 23%, Mn s 23%, Br s 18%, Br p 13% and Se s 11%) | 0.0001, 0.0332, 0.0073 | 0.0001 | 0.0304 | 0.0067 | weak |
| 3.501 | 1 | V2 (Se p 52% and Mn d 35%) | C2 (Mn s 37% and Br p 18%) | 0.0070, 0.0123, 0.0454 | 0.0065 | 0.0113 | 0.0417 | weak |
| 3.578 | 1 | V3 (Se p 54% and Mn d 33%) | C2 (Mn s 37% and Br p 18%) | 0.0045, 0.0023, 0.0036 | 0.0042 | 0.0022 | 0.0034 | weak |

At (0, 0.5, 0.5):

| ΔE (eV) | Spin | From | To | r² along x, y, z (Å²) | f along x | f along y | f along z | Kind |
| --- | --- | --- | --- | --- | --- | --- | --- | --- |
| 2.818 | 1 | V1 (Se p 56% and Mn d 33%) | C1 (Mn s 29%, Br p 19%, Br s 13% and Se s 10%) | 0.2588, 0.0004, 0.0001 | 0.1914 | 0.0003 | 0.0001 | allowed |
| 2.900 | 1 | V2 (Se p 54% and Mn d 36%) | C1 (Mn s 29%, Br p 19%, Br s 13% and Se s 10%) | 0.0029, 0.0051, 0.0047 | 0.0022 | 0.0039 | 0.0036 | weak |
| 3.058 | 1 | V3 (Se p 53% and Mn d 33%) | C1 (Mn s 29%, Br p 19%, Br s 13% and Se s 10%) | 0.0007, 0.2252, 0.3889 | 0.0005 | 0.1808 | 0.3122 | allowed |
| 3.147 | 1 | V4 (Se p 45%, Mn d 34% and Br p 15%) | C1 (Mn s 29%, Br p 19%, Br s 13% and Se s 10%) | 0.0031, 0.0560, 0.0195 | 0.0026 | 0.0463 | 0.0161 | weak |
| 3.251 | 1 | V5 (Se p 46%, Mn d 35% and Br p 14%) | C1 (Mn s 29%, Br p 19%, Br s 13% and Se s 10%) | 0.0362, 0.0373, 0.0952 | 0.0309 | 0.0318 | 0.0812 | allowed |
| 3.321 | 1 | V1 (Se p 56% and Mn d 33%) | C2 (Mn s 36% and Br p 17%) | 0.0101, 0.0141, 0.0004 | 0.0088 | 0.0123 | 0.0003 | weak |
| 3.382 | 1 | V1 (Se p 56% and Mn d 33%) | C3 (Mn s 30%, Br p 16%, Br s 14% and Se p 10%) | 0.0236, 0.0003, 0.0001 | 0.0209 | 0.0003 | 0.0001 | weak |
| 3.403 | 1 | V2 (Se p 54% and Mn d 36%) | C2 (Mn s 36% and Br p 17%) | 0.0010, 0.0034, 0.0304 | 0.0009 | 0.0031 | 0.0272 | weak |
| 3.435 | 1 | V6 (Se p 45%, Mn d 30% and Br p 19%) | C1 (Mn s 29%, Br p 19%, Br s 13% and Se s 10%) | 0.0004, 0.1014, 0.0284 | 0.0004 | 0.0914 | 0.0256 | allowed |
| 3.463 | 1 | V2 (Se p 54% and Mn d 36%) | C3 (Mn s 30%, Br p 16%, Br s 14% and Se p 10%) | 0.0003, 0.0121, 0.0032 | 0.0003 | 0.0110 | 0.0029 | weak |
| 3.522 | 1 | V7 (Se p 41%, Mn d 33% and Br p 21%) | C1 (Mn s 29%, Br p 19%, Br s 13% and Se s 10%) | 0.0483, 0.0045, 0.0170 | 0.0446 | 0.0042 | 0.0157 | weak |
| 3.561 | 1 | V3 (Se p 53% and Mn d 33%) | C2 (Mn s 36% and Br p 17%) | 0.0110, 0.0063, 0.0452 | 0.0103 | 0.0059 | 0.0422 | weak |

At (0, 0.5, 0):

| ΔE (eV) | Spin | From | To | r² along x, y, z (Å²) | f along x | f along y | f along z | Kind |
| --- | --- | --- | --- | --- | --- | --- | --- | --- |
| 2.923 | 1 | V1 (Se p 56% and Mn d 33%) | C1 (Mn s 24%, Br p 18%, K s 14% and Br s 12%) | 0.1876, 0.0014, 0.0002 | 0.1439 | 0.0011 | 0.0002 | allowed |
| 2.982 | 1 | V2 (Se p 53% and Mn d 35%) | C1 (Mn s 24%, Br p 18%, K s 14% and Br s 12%) | 0.0166, 0.0037, 0.0004 | 0.0130 | 0.0029 | 0.0003 | weak |
| 3.071 | 1 | V1 (Se p 56% and Mn d 33%) | C2 (Mn s 23%, K s 18%, Br s 18% and Br p 13%) | 0.1541, 0.0005, 0.0014 | 0.1242 | 0.0004 | 0.0011 | allowed |
| 3.106 | 1 | V3 (Se p 51% and Mn d 34%) | C1 (Mn s 24%, Br p 18%, K s 14% and Br s 12%) | 0.0020, 0.0176, 0.0864 | 0.0016 | 0.0144 | 0.0704 | allowed |
| 3.131 | 1 | V2 (Se p 53% and Mn d 35%) | C2 (Mn s 23%, K s 18%, Br s 18% and Br p 13%) | 0.1141, 0.0089, 0.0247 | 0.0937 | 0.0073 | 0.0203 | allowed |
| 3.255 | 1 | V3 (Se p 51% and Mn d 34%) | C2 (Mn s 23%, K s 18%, Br s 18% and Br p 13%) | 0.0053, 0.0112, 0.3217 | 0.0045 | 0.0096 | 0.2748 | allowed |
| 3.261 | 1 | V4 (Se p 47%, Mn d 32% and Br p 14%) | C1 (Mn s 24%, Br p 18%, K s 14% and Br s 12%) | 0.0040, 0.1017, 0.0100 | 0.0034 | 0.0871 | 0.0085 | allowed |
| 3.345 | 1 | V1 (Se p 56% and Mn d 33%) | C3 (Mn s 36% and Br p 18%) | 0.0548, 0.0113, 0.0002 | 0.0481 | 0.0099 | 0.0001 | weak |
| 3.372 | 1 | V5 (Se p 45%, Mn d 35% and Br p 14%) | C1 (Mn s 24%, Br p 18%, K s 14% and Br s 12%) | 0.0027, 0.0082, 0.0401 | 0.0024 | 0.0073 | 0.0355 | weak |
| 3.405 | 1 | V2 (Se p 53% and Mn d 35%) | C3 (Mn s 36% and Br p 18%) | 0.0026, 0.0037, 0.0280 | 0.0024 | 0.0034 | 0.0250 | weak |
| 3.409 | 1 | V4 (Se p 47%, Mn d 32% and Br p 14%) | C2 (Mn s 23%, K s 18%, Br s 18% and Br p 13%) | 0.0011, 0.0949, 0.0285 | 0.0010 | 0.0849 | 0.0255 | allowed |
| 3.474 | 1 | V1 (Se p 56% and Mn d 33%) | C4 (Mn s 28%, K s 15%, Se p 14% and Br p 11%) | 0.6163, 0.0000, 0.0000 | 0.5619 | 0.0000 | 0.0000 | allowed |

At Γ:

| ΔE (eV) | Spin | From | To | r² along x, y, z (Å²) | f along x | f along y | f along z | Kind |
| --- | --- | --- | --- | --- | --- | --- | --- | --- |
| 2.270 | 1 | V1 (Se p 56% and Mn d 33%) | C1 (K s 30%, Mn s 23%, Br s 22% and Se s 12%) | 0.9912, 0.0006, 0.0015 | 0.5904 | 0.0004 | 0.0009 | allowed |
| 2.351 | 1 | V2 (Se p 54% and Mn d 36%) | C1 (K s 30%, Mn s 23%, Br s 22% and Se s 12%) | 0.0001, 0.0104, 0.0035 | 0.0000 | 0.0064 | 0.0022 | weak |
| 2.507 | 1 | V3 (Se p 54% and Mn d 33%) | C1 (K s 30%, Mn s 23%, Br s 22% and Se s 12%) | 0.0002, 0.2280, 0.7301 | 0.0001 | 0.1500 | 0.4804 | allowed |
| 2.648 | 1 | V4 (Se p 49%, Mn d 34% and Br p 11%) | C1 (K s 30%, Mn s 23%, Br s 22% and Se s 12%) | 0.0023, 0.6199, 0.0094 | 0.0016 | 0.4307 | 0.0065 | allowed |
| 2.693 | 1 | V5 (Se p 46%, Mn d 34% and Br p 15%) | C1 (K s 30%, Mn s 23%, Br s 22% and Se s 12%) | 0.0687, 0.0000, 0.1030 | 0.0486 | 0.0000 | 0.0728 | allowed |
| 2.898 | 1 | V6 (Se p 44%, Mn d 30% and Br p 20%) | C1 (K s 30%, Mn s 23%, Br s 22% and Se s 12%) | 0.0008, 0.0566, 0.0328 | 0.0006 | 0.0431 | 0.0249 | weak |
| 2.991 | 1 | V7 (Se p 43%, Mn d 32% and Br p 19%) | C1 (K s 30%, Mn s 23%, Br s 22% and Se s 12%) | 0.0008, 0.3226, 0.1057 | 0.0006 | 0.2533 | 0.0830 | allowed |
| 3.005 | 1 | V8 (Se p 37%, Mn d 34% and Br p 24%) | C1 (K s 30%, Mn s 23%, Br s 22% and Se s 12%) | 0.0177, 0.1790, 0.0242 | 0.0140 | 0.1412 | 0.0191 | allowed |
| 3.158 | 1 | V9 (Se p 37%, Mn d 34% and Br p 23%) | C1 (K s 30%, Mn s 23%, Br s 22% and Se s 12%) | 0.0076, 0.0587, 0.0142 | 0.0063 | 0.0486 | 0.0118 | weak |
| 3.220 | 1 | V10 (Se p 38%, Mn d 34% and Br p 23%) | C1 (K s 30%, Mn s 23%, Br s 22% and Se s 12%) | 0.0019, 0.0012, 0.5407 | 0.0016 | 0.0010 | 0.4569 | allowed |
| 3.304 | 1 | V1 (Se p 56% and Mn d 33%) | C2 (Mn s 36% and Br p 17%) | 0.0621, 0.0127, 0.0007 | 0.0539 | 0.0110 | 0.0006 | allowed |
| 3.304 | 1 | V11 (Se p 34%, Mn d 33% and Br p 29%) | C1 (K s 30%, Mn s 23%, Br s 22% and Se s 12%) | 0.0000, 0.0012, 0.0430 | 0.0000 | 0.0011 | 0.0373 | weak |

The lowest transition, at Γ, goes from Se p 56% and Mn d 33% to K s 30%, Mn s 23%, Br s 22% and Se s 12%. It is allowed, with f = 0.590 along x.

#### The spectrum

These are rows of VASP's imaginary part, every 0.1 eV and then every 0.5, on the 3×2×2 mesh, from just under the gap, before any shift.

```
  frequency dependent IMAGINARY DIELECTRIC FUNCTION (independent particle, no local field effects) density-density
     E(ev)      X         Y         Z
    2.000000    0.000000    0.000000    0.000000
    2.100000    0.000000    0.000000    0.000000
    2.200000    0.000000    0.000000    0.000000
    2.300000    0.000000    0.000000    0.000000
    2.400000    0.000001    0.000000    0.000000
    2.500000    0.000343    0.000048    0.000015
    2.600000    0.015540    0.002529    0.001507
    2.700000    0.102509    0.024755    0.037872
    2.800000    0.142496    0.079663    0.202865
    2.900000    0.213446    0.173489    0.244382
    3.000000    0.202628    0.248332    0.293836
    3.100000    0.094410    0.225516    0.218098
    3.200000    0.043180    0.332876    0.063677
    3.300000    0.043190    0.243479    0.058635
    3.400000    0.082675    0.273422    0.130508
    3.500000    0.156246    0.432546    0.352073
    3.600000    0.167260    0.370141    0.477494
    3.700000    0.327847    0.349981    0.407867
    3.800000    0.553036    0.417210    0.498528
    3.900000    0.570188    0.651884    0.652158
    4.000000    0.707811    1.083176    0.888033
    4.100000    1.208230    1.337224    1.050681
    4.200000    1.644269    1.827068    1.223585
    4.300000    2.015386    2.421477    1.619254
    4.400000    2.037469    2.261162    1.827858
    4.500000    1.964880    2.196848    2.109688
    4.600000    2.301869    2.761282    2.445040
    4.700000    2.540533    3.184455    2.645312
    4.800000    2.658774    3.139378    2.681503
    4.900000    2.874189    3.134833    2.734255
    5.000000    2.913306    3.186901    2.693059
    5.100000    3.025375    3.464100    2.596552
    5.200000    3.398863    3.388815    2.735104
    5.300000    3.829425    3.258426    3.069161
    5.400000    3.813563    3.390256    3.180912
    5.500000    3.798857    3.385796    3.246161
    5.600000    3.838989    3.460724    3.336731
    5.700000    3.893742    3.644778    3.481307
    5.800000    3.908446    3.547169    3.341526
    5.900000    3.929752    3.572948    3.398669
    6.000000    3.815267    3.771750    3.555382
    6.100000    3.792195    3.700189    3.739704
    6.200000    4.035279    3.596693    3.848471
    6.300000    4.021195    3.582873    3.807148
    6.400000    3.582024    3.795872    3.735470
    6.500000    3.266776    3.895903    3.649797
    6.600000    3.431532    3.888928    3.804421
    6.700000    3.632530    4.032686    3.878970
    6.800000    3.758121    4.161436    3.968778
    6.900000    4.049206    4.310501    4.064491
    7.000000    4.142601    4.281447    3.941138
    7.100000    4.204042    4.277137    4.050468
    7.200000    4.273015    4.263950    4.092432
    7.300000    4.401262    4.300362    4.205051
    7.400000    4.292944    4.177635    4.347550
    7.500000    4.293916    4.124193    4.624865
    7.600000    4.458327    4.199305    4.836286
    7.700000    4.492681    4.300959    4.847722
    7.800000    4.422802    4.294730    4.918636
    7.900000    4.320526    4.261821    4.872989
    8.000000    4.276489    4.246053    4.720485
    8.100000    4.234019    4.246294    4.860808
    8.200000    4.222159    4.353446    4.958774
    8.300000    4.402725    4.333678    4.815474
    8.400000    4.529341    4.284341    4.661159
    8.500000    4.634336    4.141271    4.456102
    8.600000    4.470651    3.946783    4.242712
    8.700000    4.421896    3.798145    4.245263
    8.800000    4.360869    3.643147    4.218214
    8.900000    4.124930    3.582407    4.087717
    9.000000    3.896562    3.546180    3.943262
    9.100000    3.699083    3.542672    3.855144
    9.200000    3.566091    3.594769    3.718845
    9.300000    3.525648    3.515075    3.637670
    9.400000    3.470570    3.507927    3.587587
    9.500000    3.384643    3.549687    3.516174
    9.600000    3.428085    3.631938    3.496419
    9.700000    3.491442    3.533323    3.465393
    9.800000    3.495160    3.418928    3.350779
    9.900000    3.462615    3.415730    3.318497
   10.000000    3.410962    3.400710    3.286157
   10.100000    3.393353    3.354139    3.128896
   10.200000    3.319693    3.313417    3.100078
   10.300000    3.222425    3.231552    3.080818
   10.400000    3.186478    3.112548    2.976811
   10.500000    3.157932    3.090597    2.984635
   10.600000    3.040324    3.066992    2.974241
   10.700000    2.927983    2.959822    2.942361
   10.800000    2.814456    2.797490    2.899892
   10.900000    2.662281    2.696220    2.718704
   11.000000    2.602891    2.649821    2.602536
   11.100000    2.547718    2.580750    2.534043
   11.200000    2.502828    2.484749    2.439268
   11.300000    2.441039    2.378520    2.320167
   11.400000    2.290082    2.294974    2.211811
   11.500000    2.146063    2.244390    2.133318
   11.600000    2.086837    2.191678    2.074446
   11.700000    2.055697    2.129301    1.982757
   11.800000    2.015364    2.075521    1.936718
   11.900000    1.959955    1.985592    1.889729
   12.000000    1.878662    1.906505    1.842142
   12.100000    1.845024    1.838049    1.798806
   12.200000    1.835656    1.771667    1.773768
   12.500000    1.649279    1.700298    1.667710
   13.000000    1.504721    1.569940    1.516944
   13.500000    1.345443    1.399324    1.339484
   14.000000    1.164913    1.179246    1.170625
   14.500000    0.942785    1.004861    1.048983
   15.000000    0.828874    0.915600    0.952767
   15.500000    0.772644    0.825807    0.810839
   16.000000    0.701886    0.723704    0.777143
   16.500000    0.703846    0.714067    0.735860
   17.000000    0.685527    0.685796    0.694969
   17.500000    0.656641    0.598101    0.620356
   18.000000    0.631299    0.570640    0.591270
   18.500000    0.665549    0.602235    0.646234
   19.000000    0.847691    0.624107    0.688153
   19.500000    0.846987    0.722235    0.768972
   20.000000    0.754142    0.744431    0.765973
   20.500000    0.785797    0.857431    0.807376
   21.000000    0.822098    0.941371    0.882024
   21.500000    0.961111    1.082135    1.031513
   22.000000    0.998228    1.079372    1.048387
   22.500000    0.861077    0.878007    0.900324
   23.000000    0.679973    0.712315    0.728468
```

Every transition under 30 eV was moved up by the 0.599 eV that brings the gap to HSE06's, with its dipole kept, and ε₁ was found again. That takes the mean static permittivity from 3.85 to 3.64, with principal values from 3.57 to 3.71.

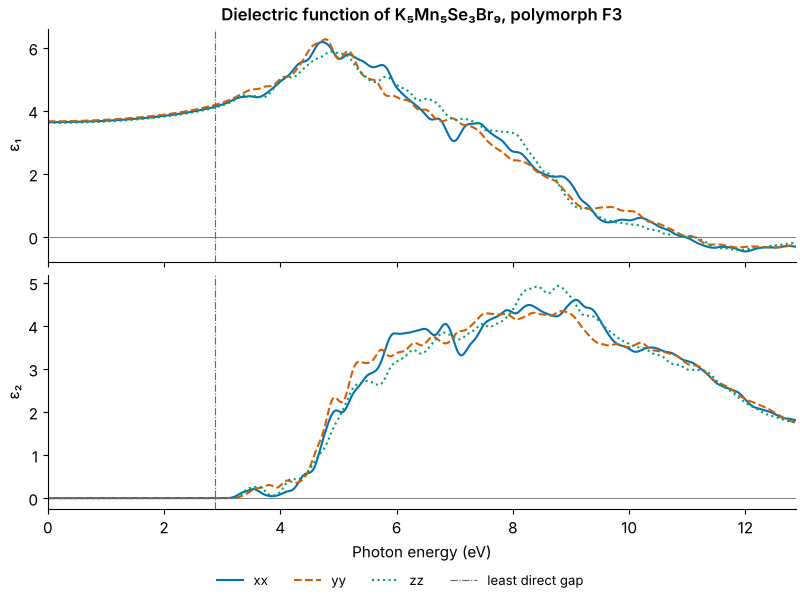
The real (top) and imaginary (bottom) diagonal parts of the dielectric tensor from independent transitions in r²SCAN+rVV10+U, moved up by 0.60 eV to HSE06's gap, smoothed by 0.05 eV.

The table gives the tensor that results, in the axes above, each value as a mean over 0.02 eV. The complex index is n + ik = √ε, the absorption coefficient is α = 4πk/λ, and the reflectance face on is |(√ε − 1)/(√ε + 1)|². In the table n, k and α are those of the mean of the tensor's diagonal, and R is the mean over its three principal polarisations.

| Energy (eV) | ε₁ xx | ε₁ yy | ε₁ zz | ε₁ xy | ε₁ xz | ε₁ yz | ε₂ xx | ε₂ yy | ε₂ zz | ε₂ xy | ε₂ xz | ε₂ yz | n | k | α (1/µm) | R (%) |
| --- | --- | --- | --- | --- | --- | --- | --- | --- | --- | --- | --- | --- | --- | --- | --- | --- |
| 0.0 | 3.64 | 3.67 | 3.62 | 0.00 | 0.00 | -0.06 | 0.00 | 0.00 | 0.00 | 0.00 | 0.00 | 0.00 | 1.908 | 0.000 | 0.00 | 9.8 |
| 0.5 | 3.65 | 3.68 | 3.63 | 0.00 | 0.00 | -0.07 | 0.00 | 0.00 | 0.00 | 0.00 | 0.00 | 0.00 | 1.911 | 0.000 | 0.00 | 9.8 |
| 1.0 | 3.69 | 3.72 | 3.66 | 0.00 | 0.00 | -0.07 | 0.00 | 0.00 | 0.00 | 0.00 | 0.00 | 0.00 | 1.921 | 0.000 | 0.00 | 9.9 |
| 1.5 | 3.75 | 3.78 | 3.72 | 0.00 | 0.00 | -0.07 | 0.00 | 0.00 | 0.00 | 0.00 | 0.00 | 0.00 | 1.937 | 0.000 | 0.00 | 10.2 |
| 1.9 | 3.82 | 3.86 | 3.79 | 0.00 | 0.00 | -0.08 | 0.00 | 0.00 | 0.00 | 0.00 | 0.00 | 0.00 | 1.955 | 0.000 | 0.00 | 10.4 |
| 2.0 | 3.84 | 3.88 | 3.82 | 0.00 | 0.00 | -0.09 | 0.00 | 0.00 | 0.00 | 0.00 | 0.00 | 0.00 | 1.961 | 0.000 | 0.00 | 10.5 |
| 2.1 | 3.87 | 3.91 | 3.84 | 0.00 | 0.00 | -0.09 | 0.00 | 0.00 | 0.00 | 0.00 | 0.00 | 0.00 | 1.967 | 0.000 | 0.00 | 10.6 |
| 2.2 | 3.89 | 3.93 | 3.86 | 0.00 | 0.00 | -0.09 | 0.00 | 0.00 | 0.00 | 0.00 | 0.00 | 0.00 | 1.974 | 0.000 | 0.00 | 10.7 |
| 2.3 | 3.92 | 3.96 | 3.89 | 0.00 | 0.00 | -0.10 | 0.00 | 0.00 | 0.00 | 0.00 | 0.00 | 0.00 | 1.981 | 0.000 | 0.00 | 10.8 |
| 2.4 | 3.95 | 3.99 | 3.92 | 0.00 | 0.00 | -0.10 | 0.00 | 0.00 | 0.00 | 0.00 | 0.00 | 0.00 | 1.989 | 0.000 | 0.00 | 10.9 |
| 2.5 | 3.98 | 4.03 | 3.95 | 0.00 | 0.00 | -0.10 | 0.00 | 0.00 | 0.00 | 0.00 | 0.00 | 0.00 | 1.997 | 0.000 | 0.00 | 11.1 |
| 2.6 | 4.02 | 4.07 | 3.99 | 0.00 | 0.00 | -0.11 | 0.00 | 0.00 | 0.00 | 0.00 | 0.00 | 0.00 | 2.006 | 0.000 | 0.00 | 11.2 |
| 2.7 | 4.05 | 4.11 | 4.03 | 0.00 | 0.00 | -0.12 | 0.00 | 0.00 | 0.00 | 0.00 | 0.00 | 0.00 | 2.016 | 0.000 | 0.00 | 11.3 |
| 2.8 | 4.10 | 4.15 | 4.07 | 0.00 | 0.00 | -0.12 | 0.00 | 0.00 | 0.00 | 0.00 | 0.00 | 0.00 | 2.026 | 0.000 | 0.00 | 11.5 |
| 2.9 | 4.14 | 4.20 | 4.12 | 0.00 | 0.00 | -0.13 | 0.00 | 0.00 | 0.00 | 0.00 | 0.00 | 0.00 | 2.038 | 0.000 | 0.00 | 11.7 |
| 3.0 | 4.20 | 4.26 | 4.17 | -0.01 | 0.00 | -0.14 | 0.00 | 0.00 | 0.00 | 0.00 | 0.00 | 0.00 | 2.052 | 0.000 | 0.00 | 11.9 |
| 3.1 | 4.27 | 4.32 | 4.24 | -0.01 | 0.00 | -0.16 | 0.00 | 0.00 | 0.00 | 0.00 | 0.00 | 0.00 | 2.068 | 0.000 | 0.00 | 12.1 |
| 3.2 | 4.36 | 4.41 | 4.32 | -0.02 | 0.00 | -0.18 | 0.02 | 0.00 | 0.00 | 0.00 | 0.00 | 0.00 | 2.089 | 0.002 | 0.05 | 12.4 |
| 3.3 | 4.44 | 4.51 | 4.45 | -0.01 | 0.00 | -0.23 | 0.10 | 0.03 | 0.04 | -0.03 | -0.02 | -0.02 | 2.113 | 0.014 | 0.45 | 12.8 |
| 3.4 | 4.45 | 4.61 | 4.51 | 0.03 | 0.02 | -0.25 | 0.15 | 0.08 | 0.21 | -0.02 | 0.00 | -0.10 | 2.127 | 0.034 | 1.18 | 13.0 |
| 3.5 | 4.48 | 4.69 | 4.45 | 0.00 | 0.01 | -0.20 | 0.21 | 0.17 | 0.23 | 0.03 | 0.01 | -0.13 | 2.131 | 0.049 | 1.72 | 13.1 |
| 3.6 | 4.42 | 4.68 | 4.48 | -0.03 | 0.01 | -0.17 | 0.20 | 0.24 | 0.28 | 0.00 | 0.01 | -0.17 | 2.128 | 0.057 | 2.06 | 13.0 |
| 3.7 | 4.48 | 4.75 | 4.39 | -0.02 | 0.01 | -0.07 | 0.09 | 0.23 | 0.23 | -0.01 | 0.01 | -0.12 | 2.131 | 0.043 | 1.63 | 13.1 |
| 3.8 | 4.61 | 4.79 | 4.52 | -0.01 | 0.00 | -0.11 | 0.05 | 0.34 | 0.07 | -0.04 | 0.01 | -0.02 | 2.154 | 0.035 | 1.34 | 13.4 |
| 3.9 | 4.77 | 4.81 | 4.74 | 0.03 | -0.01 | -0.20 | 0.04 | 0.23 | 0.06 | -0.04 | 0.01 | 0.00 | 2.184 | 0.026 | 1.01 | 13.8 |
| 4.0 | 4.94 | 5.05 | 4.96 | 0.04 | 0.00 | -0.28 | 0.08 | 0.27 | 0.13 | 0.00 | 0.00 | -0.06 | 2.232 | 0.037 | 1.48 | 14.5 |
| 4.1 | 5.06 | 5.09 | 5.10 | 0.01 | 0.00 | -0.26 | 0.16 | 0.44 | 0.36 | 0.02 | 0.00 | -0.13 | 2.256 | 0.070 | 2.92 | 14.9 |
| 4.2 | 5.23 | 5.12 | 5.04 | 0.00 | 0.00 | -0.26 | 0.16 | 0.36 | 0.47 | 0.01 | 0.01 | -0.09 | 2.266 | 0.073 | 3.11 | 15.1 |
| 4.3 | 5.49 | 5.37 | 5.15 | 0.01 | -0.01 | -0.35 | 0.33 | 0.35 | 0.41 | -0.01 | 0.02 | -0.09 | 2.312 | 0.079 | 3.43 | 15.7 |
| 4.4 | 5.56 | 5.63 | 5.35 | 0.03 | -0.04 | -0.47 | 0.56 | 0.44 | 0.52 | 0.02 | 0.01 | -0.16 | 2.350 | 0.107 | 4.79 | 16.3 |
| 4.5 | 5.63 | 5.97 | 5.50 | 0.00 | -0.03 | -0.56 | 0.57 | 0.66 | 0.65 | 0.02 | -0.04 | -0.34 | 2.391 | 0.131 | 5.99 | 16.9 |
| 4.6 | 6.02 | 6.13 | 5.65 | 0.02 | 0.01 | -0.50 | 0.71 | 1.08 | 0.87 | 0.00 | -0.04 | -0.61 | 2.442 | 0.181 | 8.46 | 17.8 |
| 4.7 | 6.22 | 6.19 | 5.69 | 0.03 | 0.01 | -0.29 | 1.22 | 1.36 | 1.06 | 0.03 | -0.03 | -0.74 | 2.468 | 0.245 | 11.69 | 18.4 |
| 4.8 | 6.15 | 6.34 | 5.86 | 0.04 | 0.03 | -0.14 | 1.65 | 1.85 | 1.24 | 0.07 | -0.04 | -0.79 | 2.493 | 0.317 | 15.41 | 19.0 |
| 4.9 | 5.91 | 5.94 | 5.89 | -0.08 | 0.09 | 0.11 | 2.02 | 2.40 | 1.62 | 0.12 | 0.02 | -0.83 | 2.466 | 0.408 | 20.27 | 19.2 |
| 5.0 | 5.61 | 5.56 | 5.82 | -0.13 | 0.01 | 0.26 | 2.03 | 2.26 | 1.84 | -0.05 | 0.07 | -0.63 | 2.417 | 0.423 | 21.42 | 18.6 |
| 5.1 | 5.73 | 5.82 | 5.81 | 0.02 | -0.03 | 0.23 | 1.97 | 2.20 | 2.11 | -0.08 | 0.02 | -0.52 | 2.444 | 0.429 | 22.15 | 18.9 |
| 5.2 | 5.83 | 5.94 | 5.69 | 0.03 | 0.00 | 0.18 | 2.30 | 2.76 | 2.45 | 0.01 | 0.02 | -0.56 | 2.465 | 0.508 | 26.78 | 19.7 |
| 5.3 | 5.66 | 5.51 | 5.38 | 0.01 | -0.03 | 0.38 | 2.53 | 3.18 | 2.65 | 0.01 | 0.04 | -0.63 | 2.419 | 0.576 | 30.94 | 19.7 |
| 5.4 | 5.61 | 5.14 | 5.21 | 0.04 | -0.04 | 0.47 | 2.67 | 3.15 | 2.68 | 0.04 | 0.01 | -0.43 | 2.382 | 0.595 | 32.54 | 19.3 |
| 5.5 | 5.46 | 5.03 | 5.02 | -0.01 | -0.08 | 0.45 | 2.88 | 3.13 | 2.74 | 0.13 | 0.01 | -0.35 | 2.356 | 0.619 | 34.50 | 19.2 |
| 5.6 | 5.37 | 5.00 | 4.91 | -0.16 | -0.08 | 0.41 | 2.91 | 3.18 | 2.68 | 0.08 | -0.11 | -0.28 | 2.341 | 0.624 | 35.43 | 19.0 |
| 5.7 | 5.44 | 4.85 | 4.94 | -0.15 | 0.07 | 0.44 | 3.03 | 3.47 | 2.60 | -0.06 | -0.13 | -0.34 | 2.343 | 0.647 | 37.36 | 19.3 |
| 5.8 | 5.47 | 4.46 | 5.12 | -0.06 | 0.08 | 0.55 | 3.42 | 3.39 | 2.76 | -0.09 | 0.03 | -0.21 | 2.341 | 0.682 | 40.08 | 19.6 |
| 5.9 | 5.11 | 4.49 | 5.02 | -0.02 | -0.02 | 0.44 | 3.82 | 3.26 | 3.08 | -0.05 | 0.00 | -0.12 | 2.325 | 0.728 | 43.55 | 19.8 |
| 6.0 | 4.72 | 4.45 | 4.81 | -0.07 | 0.02 | 0.47 | 3.82 | 3.38 | 3.17 | -0.03 | -0.03 | -0.15 | 2.287 | 0.756 | 45.97 | 19.7 |
| 6.1 | 4.55 | 4.34 | 4.72 | -0.08 | 0.01 | 0.44 | 3.82 | 3.39 | 3.24 | -0.11 | -0.02 | -0.04 | 2.265 | 0.769 | 47.54 | 19.5 |
| 6.2 | 4.37 | 4.35 | 4.65 | -0.01 | 0.01 | 0.39 | 3.83 | 3.48 | 3.35 | -0.18 | -0.05 | -0.11 | 2.254 | 0.789 | 49.57 | 19.6 |
| 6.3 | 4.23 | 4.16 | 4.42 | 0.14 | 0.05 | 0.48 | 3.87 | 3.64 | 3.48 | -0.12 | -0.08 | -0.08 | 2.224 | 0.824 | 52.62 | 19.7 |
| 6.4 | 4.07 | 4.00 | 4.30 | 0.07 | 0.13 | 0.48 | 3.90 | 3.53 | 3.32 | 0.04 | -0.03 | -0.03 | 2.190 | 0.819 | 53.11 | 19.3 |
| 6.5 | 3.88 | 4.07 | 4.40 | -0.03 | 0.10 | 0.50 | 3.95 | 3.58 | 3.40 | -0.05 | 0.07 | 0.03 | 2.193 | 0.831 | 54.78 | 19.5 |
| 6.6 | 3.68 | 3.91 | 4.35 | 0.04 | 0.03 | 0.48 | 3.80 | 3.78 | 3.56 | -0.12 | 0.08 | 0.08 | 2.171 | 0.856 | 57.24 | 19.6 |
| 6.7 | 3.80 | 3.67 | 4.24 | 0.14 | -0.01 | 0.48 | 3.79 | 3.70 | 3.73 | -0.10 | 0.03 | 0.13 | 2.158 | 0.866 | 58.83 | 19.5 |
| 6.8 | 3.63 | 3.67 | 4.01 | 0.18 | 0.05 | 0.47 | 4.06 | 3.59 | 3.87 | 0.02 | 0.01 | 0.18 | 2.139 | 0.898 | 61.88 | 19.7 |
| 6.9 | 3.18 | 3.74 | 3.80 | 0.12 | 0.04 | 0.48 | 4.02 | 3.59 | 3.80 | 0.10 | 0.10 | 0.24 | 2.096 | 0.906 | 63.40 | 19.5 |
| 7.0 | 2.98 | 3.77 | 3.70 | 0.04 | -0.06 | 0.45 | 3.57 | 3.80 | 3.73 | 0.13 | 0.07 | 0.38 | 2.070 | 0.894 | 63.44 | 19.0 |
| 7.1 | 3.29 | 3.57 | 3.74 | -0.03 | -0.05 | 0.31 | 3.25 | 3.89 | 3.66 | 0.09 | -0.02 | 0.47 | 2.071 | 0.869 | 62.53 | 18.6 |
| 7.2 | 3.59 | 3.55 | 3.75 | -0.05 | -0.01 | 0.10 | 3.43 | 3.89 | 3.80 | 0.03 | -0.05 | 0.48 | 2.100 | 0.883 | 64.45 | 19.1 |
| 7.3 | 3.58 | 3.50 | 3.67 | -0.01 | 0.08 | 0.00 | 3.63 | 4.03 | 3.86 | -0.01 | -0.04 | 0.30 | 2.101 | 0.914 | 67.60 | 19.6 |
| 7.4 | 3.64 | 3.40 | 3.63 | 0.01 | 0.10 | 0.08 | 3.77 | 4.16 | 3.98 | 0.03 | 0.07 | 0.19 | 2.108 | 0.942 | 70.65 | 20.0 |
| 7.5 | 3.52 | 3.17 | 3.40 | -0.04 | 0.02 | 0.15 | 4.06 | 4.31 | 4.07 | 0.01 | 0.14 | 0.24 | 2.086 | 0.994 | 75.55 | 20.6 |
| 7.6 | 3.32 | 2.97 | 3.37 | 0.01 | -0.08 | 0.13 | 4.14 | 4.28 | 3.94 | -0.04 | 0.09 | 0.32 | 2.055 | 1.001 | 77.14 | 20.5 |
| 7.7 | 3.18 | 2.82 | 3.37 | 0.04 | -0.06 | -0.02 | 4.20 | 4.27 | 4.05 | 0.02 | 0.01 | 0.33 | 2.042 | 1.022 | 79.77 | 20.7 |
| 7.8 | 3.09 | 2.73 | 3.34 | 0.01 | -0.04 | -0.07 | 4.27 | 4.26 | 4.08 | 0.05 | 0.02 | 0.20 | 2.030 | 1.035 | 81.85 | 20.8 |
| 7.9 | 2.87 | 2.56 | 3.33 | -0.05 | -0.05 | -0.03 | 4.40 | 4.29 | 4.21 | 0.03 | -0.01 | 0.11 | 2.015 | 1.067 | 85.41 | 21.3 |
| 8.0 | 2.68 | 2.42 | 3.31 | -0.02 | 0.00 | 0.06 | 4.29 | 4.17 | 4.36 | -0.03 | -0.01 | 0.09 | 1.989 | 1.074 | 87.10 | 21.2 |
| 8.1 | 2.71 | 2.44 | 3.21 | 0.01 | -0.04 | 0.10 | 4.30 | 4.15 | 4.63 | -0.02 | 0.03 | 0.13 | 1.995 | 1.094 | 89.77 | 21.5 |
| 8.2 | 2.56 | 2.37 | 2.92 | 0.05 | -0.03 | 0.12 | 4.46 | 4.20 | 4.83 | -0.02 | -0.01 | 0.20 | 1.977 | 1.137 | 94.52 | 22.1 |
| 8.3 | 2.32 | 2.28 | 2.64 | 0.05 | -0.02 | 0.07 | 4.49 | 4.30 | 4.85 | 0.08 | -0.01 | 0.25 | 1.945 | 1.169 | 98.37 | 22.5 |
| 8.4 | 2.12 | 2.07 | 2.42 | -0.07 | 0.00 | 0.00 | 4.42 | 4.30 | 4.92 | 0.09 | -0.02 | 0.23 | 1.905 | 1.194 | 101.61 | 22.7 |
| 8.5 | 2.02 | 1.98 | 2.10 | -0.09 | 0.01 | 0.01 | 4.32 | 4.26 | 4.87 | -0.02 | 0.02 | 0.17 | 1.866 | 1.202 | 103.59 | 22.7 |
| 8.6 | 1.94 | 1.86 | 2.01 | -0.01 | -0.01 | 0.07 | 4.27 | 4.24 | 4.71 | -0.07 | 0.01 | 0.19 | 1.838 | 1.200 | 104.60 | 22.5 |
| 8.7 | 1.90 | 1.82 | 1.97 | 0.03 | -0.02 | 0.05 | 4.22 | 4.24 | 4.86 | -0.03 | 0.03 | 0.27 | 1.834 | 1.211 | 106.78 | 22.7 |
| 8.8 | 1.93 | 1.66 | 1.61 | 0.06 | -0.06 | -0.04 | 4.22 | 4.35 | 4.96 | 0.01 | 0.00 | 0.31 | 1.811 | 1.244 | 110.98 | 23.3 |
| 8.9 | 1.90 | 1.45 | 1.31 | 0.01 | -0.04 | -0.10 | 4.40 | 4.33 | 4.82 | 0.08 | -0.04 | 0.25 | 1.779 | 1.269 | 114.50 | 23.8 |
| 9.0 | 1.71 | 1.24 | 1.09 | -0.06 | 0.00 | -0.11 | 4.54 | 4.28 | 4.67 | 0.03 | -0.04 | 0.25 | 1.738 | 1.294 | 118.03 | 24.2 |
| 9.1 | 1.40 | 1.02 | 0.91 | -0.03 | 0.02 | -0.21 | 4.64 | 4.14 | 4.46 | -0.01 | -0.03 | 0.21 | 1.682 | 1.312 | 120.98 | 24.6 |
| 9.2 | 1.11 | 0.93 | 0.91 | -0.02 | 0.01 | -0.20 | 4.46 | 3.94 | 4.23 | 0.00 | 0.02 | 0.07 | 1.629 | 1.293 | 120.53 | 24.1 |
| 9.3 | 1.02 | 0.88 | 0.93 | -0.03 | -0.05 | -0.08 | 4.42 | 3.79 | 4.24 | -0.02 | -0.01 | 0.07 | 1.613 | 1.287 | 121.35 | 23.9 |
| 9.4 | 0.73 | 0.89 | 0.75 | 0.00 | -0.01 | -0.10 | 4.36 | 3.64 | 4.22 | -0.05 | -0.07 | 0.15 | 1.572 | 1.296 | 123.47 | 24.1 |
| 9.5 | 0.54 | 0.94 | 0.62 | 0.04 | 0.05 | -0.17 | 4.12 | 3.59 | 4.09 | -0.01 | -0.04 | 0.14 | 1.532 | 1.284 | 123.62 | 23.9 |
| 9.6 | 0.46 | 0.93 | 0.53 | 0.02 | 0.04 | -0.21 | 3.89 | 3.55 | 3.94 | 0.04 | 0.01 | 0.05 | 1.498 | 1.267 | 123.24 | 23.7 |
| 9.7 | 0.46 | 0.96 | 0.50 | -0.03 | 0.01 | -0.15 | 3.69 | 3.54 | 3.84 | 0.03 | 0.01 | -0.03 | 1.481 | 1.246 | 122.50 | 23.2 |
| 9.8 | 0.52 | 0.89 | 0.44 | -0.03 | 0.02 | -0.06 | 3.56 | 3.59 | 3.73 | -0.02 | 0.00 | 0.00 | 1.466 | 1.237 | 122.88 | 23.0 |
| 9.9 | 0.56 | 0.82 | 0.44 | 0.02 | 0.02 | -0.08 | 3.53 | 3.52 | 3.64 | -0.02 | 0.01 | 0.03 | 1.453 | 1.227 | 123.09 | 22.8 |
| 10.0 | 0.51 | 0.83 | 0.41 | 0.01 | 0.02 | -0.06 | 3.47 | 3.50 | 3.58 | 0.04 | 0.00 | 0.01 | 1.440 | 1.222 | 123.84 | 22.7 |
| 10.1 | 0.57 | 0.81 | 0.38 | -0.05 | 0.04 | -0.04 | 3.38 | 3.55 | 3.51 | 0.03 | 0.02 | 0.05 | 1.435 | 1.213 | 124.17 | 22.5 |
| 10.2 | 0.62 | 0.67 | 0.37 | -0.04 | 0.01 | -0.08 | 3.43 | 3.63 | 3.50 | -0.03 | 0.05 | 0.09 | 1.434 | 1.227 | 126.82 | 22.8 |
| 10.3 | 0.55 | 0.49 | 0.26 | 0.00 | -0.01 | -0.13 | 3.49 | 3.53 | 3.46 | -0.04 | 0.03 | 0.04 | 1.406 | 1.242 | 129.69 | 23.3 |
| 10.4 | 0.45 | 0.47 | 0.22 | 0.02 | -0.01 | -0.10 | 3.50 | 3.43 | 3.35 | -0.01 | 0.01 | 0.00 | 1.384 | 1.238 | 130.51 | 23.3 |
| 10.5 | 0.34 | 0.42 | 0.21 | 0.02 | 0.01 | -0.07 | 3.47 | 3.42 | 3.33 | 0.03 | 0.00 | 0.01 | 1.368 | 1.244 | 132.42 | 23.5 |
| 10.6 | 0.27 | 0.35 | 0.09 | -0.03 | 0.00 | -0.08 | 3.40 | 3.40 | 3.28 | 0.05 | 0.05 | 0.02 | 1.342 | 1.251 | 134.43 | 23.9 |
| 10.7 | 0.20 | 0.26 | 0.07 | -0.08 | -0.05 | -0.09 | 3.39 | 3.35 | 3.12 | 0.00 | 0.03 | 0.01 | 1.317 | 1.248 | 135.31 | 24.0 |
| 10.8 | 0.07 | 0.18 | 0.10 | -0.04 | -0.05 | -0.08 | 3.33 | 3.32 | 3.11 | -0.06 | -0.02 | -0.01 | 1.299 | 1.252 | 137.08 | 24.2 |
| 10.9 | 0.02 | 0.05 | 0.02 | -0.01 | -0.01 | -0.04 | 3.22 | 3.23 | 3.08 | -0.04 | -0.04 | -0.01 | 1.267 | 1.254 | 138.59 | 24.5 |
| 11.0 | -0.02 | 0.02 | 0.01 | -0.01 | 0.03 | -0.02 | 3.18 | 3.10 | 2.97 | -0.04 | -0.03 | 0.04 | 1.243 | 1.241 | 138.39 | 24.3 |
| 11.1 | -0.12 | 0.02 | 0.02 | 0.01 | 0.04 | -0.08 | 3.15 | 3.09 | 2.98 | -0.05 | 0.02 | 0.06 | 1.234 | 1.244 | 140.00 | 24.5 |
| 11.2 | -0.22 | -0.09 | -0.06 | 0.04 | 0.00 | -0.10 | 3.04 | 3.07 | 2.98 | -0.04 | 0.04 | 0.02 | 1.206 | 1.256 | 142.58 | 25.2 |
| 11.3 | -0.28 | -0.22 | -0.14 | 0.06 | 0.00 | -0.09 | 2.93 | 2.96 | 2.94 | -0.01 | 0.02 | 0.00 | 1.170 | 1.258 | 144.07 | 25.6 |
| 11.4 | -0.35 | -0.25 | -0.27 | 0.03 | -0.01 | -0.09 | 2.81 | 2.79 | 2.90 | 0.04 | 0.03 | 0.01 | 1.131 | 1.253 | 144.73 | 26.0 |
| 11.5 | -0.34 | -0.23 | -0.37 | -0.03 | -0.02 | -0.12 | 2.66 | 2.70 | 2.72 | 0.02 | 0.02 | -0.01 | 1.096 | 1.230 | 143.37 | 25.8 |
| 11.6 | -0.31 | -0.25 | -0.35 | -0.02 | -0.01 | -0.09 | 2.60 | 2.65 | 2.60 | -0.03 | 0.01 | -0.07 | 1.079 | 1.212 | 142.51 | 25.5 |
| 11.7 | -0.33 | -0.29 | -0.37 | 0.03 | 0.01 | -0.05 | 2.55 | 2.58 | 2.53 | -0.02 | 0.02 | -0.05 | 1.059 | 1.205 | 142.84 | 25.6 |
| 11.8 | -0.34 | -0.33 | -0.41 | 0.01 | -0.02 | -0.04 | 2.50 | 2.49 | 2.43 | 0.00 | 0.04 | -0.03 | 1.034 | 1.196 | 143.07 | 25.7 |
| 11.9 | -0.43 | -0.34 | -0.42 | 0.01 | -0.04 | -0.06 | 2.44 | 2.38 | 2.32 | -0.01 | 0.01 | -0.01 | 1.005 | 1.184 | 142.79 | 25.9 |
| 12.0 | -0.48 | -0.32 | -0.40 | 0.01 | -0.03 | -0.08 | 2.29 | 2.29 | 2.21 | 0.00 | 0.00 | -0.03 | 0.975 | 1.161 | 141.26 | 25.7 |
| 12.1 | -0.43 | -0.30 | -0.37 | 0.01 | -0.02 | -0.06 | 2.14 | 2.24 | 2.13 | 0.00 | -0.01 | -0.05 | 0.959 | 1.133 | 138.95 | 25.1 |
| 12.2 | -0.36 | -0.31 | -0.36 | 0.01 | -0.02 | -0.05 | 2.09 | 2.19 | 2.07 | 0.00 | 0.00 | -0.04 | 0.949 | 1.116 | 137.96 | 24.8 |
| 12.3 | -0.34 | -0.32 | -0.34 | 0.01 | -0.02 | -0.05 | 2.05 | 2.13 | 1.98 | 0.00 | -0.01 | -0.05 | 0.935 | 1.098 | 136.83 | 24.4 |
| 12.4 | -0.33 | -0.33 | -0.29 | 0.01 | -0.01 | -0.03 | 2.01 | 2.07 | 1.93 | 0.00 | -0.02 | -0.05 | 0.926 | 1.084 | 136.19 | 24.2 |
| 12.5 | -0.34 | -0.34 | -0.27 | 0.01 | 0.00 | -0.03 | 1.96 | 1.99 | 1.89 | -0.01 | -0.01 | -0.03 | 0.909 | 1.070 | 135.60 | 24.1 |
| 12.6 | -0.33 | -0.32 | -0.25 | 0.02 | 0.00 | -0.05 | 1.88 | 1.91 | 1.84 | 0.00 | 0.01 | -0.05 | 0.894 | 1.050 | 134.03 | 23.7 |
| 12.7 | -0.28 | -0.31 | -0.23 | 0.03 | -0.02 | -0.04 | 1.84 | 1.84 | 1.80 | 0.00 | 0.01 | -0.05 | 0.887 | 1.029 | 132.45 | 23.2 |
| 12.8 | -0.30 | -0.26 | -0.19 | 0.02 | -0.03 | -0.04 | 1.84 | 1.77 | 1.78 | 0.03 | -0.01 | -0.06 | 0.884 | 1.015 | 131.73 | 22.8 |
| 13.0 | -0.29 | -0.20 | -0.22 | -0.02 | 0.01 | 0.01 | 1.69 | 1.70 | 1.73 | 0.01 | -0.02 | -0.08 | 0.863 | 0.989 | 130.36 | 22.4 |
| 13.5 | -0.21 | -0.14 | -0.16 | 0.00 | 0.00 | 0.00 | 1.54 | 1.59 | 1.55 | 0.00 | -0.02 | -0.02 | 0.836 | 0.933 | 127.68 | 21.2 |
| 14.0 | -0.18 | -0.17 | -0.18 | -0.01 | 0.03 | -0.01 | 1.36 | 1.44 | 1.39 | -0.01 | 0.01 | -0.02 | 0.785 | 0.889 | 126.21 | 21.1 |
| 14.5 | -0.18 | -0.20 | -0.10 | -0.01 | -0.02 | 0.03 | 1.23 | 1.24 | 1.18 | 0.01 | 0.01 | -0.03 | 0.730 | 0.832 | 122.31 | 20.8 |
| 15.0 | -0.10 | -0.08 | -0.03 | 0.00 | 0.00 | 0.04 | 0.98 | 1.03 | 1.08 | 0.01 | 0.01 | -0.02 | 0.694 | 0.744 | 113.18 | 18.9 |
| 15.5 | 0.02 | 0.03 | 0.05 | 0.01 | 0.00 | 0.01 | 0.87 | 0.93 | 0.97 | -0.02 | -0.01 | -0.01 | 0.692 | 0.667 | 104.79 | 16.4 |
| 16.0 | 0.15 | 0.12 | 0.10 | 0.01 | -0.01 | 0.02 | 0.78 | 0.82 | 0.84 | -0.01 | -0.01 | 0.00 | 0.687 | 0.591 | 95.81 | 14.0 |
| 16.5 | 0.24 | 0.19 | 0.22 | -0.01 | 0.00 | 0.03 | 0.71 | 0.74 | 0.77 | -0.01 | 0.00 | 0.02 | 0.703 | 0.530 | 88.57 | 11.6 |
| 17.0 | 0.36 | 0.27 | 0.30 | 0.01 | 0.00 | 0.02 | 0.69 | 0.73 | 0.73 | 0.00 | -0.01 | 0.02 | 0.738 | 0.486 | 83.82 | 9.4 |
| 17.5 | 0.41 | 0.34 | 0.35 | -0.01 | 0.00 | 0.00 | 0.67 | 0.68 | 0.68 | 0.01 | 0.00 | 0.02 | 0.756 | 0.449 | 79.63 | 8.0 |
| 18.0 | 0.46 | 0.37 | 0.39 | 0.00 | -0.01 | -0.02 | 0.66 | 0.63 | 0.64 | -0.01 | 0.00 | 0.02 | 0.764 | 0.418 | 76.35 | 7.1 |
| 18.5 | 0.54 | 0.47 | 0.49 | 0.00 | 0.01 | -0.02 | 0.62 | 0.58 | 0.61 | 0.00 | 0.00 | 0.02 | 0.800 | 0.376 | 70.58 | 5.4 |
| 19.0 | 0.67 | 0.57 | 0.57 | 0.01 | 0.00 | -0.02 | 0.65 | 0.60 | 0.65 | 0.00 | 0.00 | -0.01 | 0.859 | 0.368 | 70.80 | 4.4 |
| 19.5 | 0.67 | 0.67 | 0.68 | 0.01 | 0.01 | 0.00 | 0.82 | 0.60 | 0.65 | 0.00 | 0.00 | -0.03 | 0.905 | 0.381 | 75.38 | 4.1 |
| 20.0 | 0.60 | 0.71 | 0.66 | 0.00 | -0.01 | 0.02 | 0.82 | 0.69 | 0.75 | 0.00 | 0.00 | -0.01 | 0.910 | 0.415 | 84.02 | 4.7 |
| 20.5 | 0.52 | 0.65 | 0.62 | 0.01 | 0.01 | 0.00 | 0.76 | 0.77 | 0.75 | 0.00 | -0.01 | 0.02 | 0.885 | 0.430 | 89.24 | 5.3 |
| 21.0 | 0.54 | 0.69 | 0.60 | 0.02 | 0.00 | 0.00 | 0.81 | 0.85 | 0.82 | -0.01 | 0.02 | 0.00 | 0.904 | 0.455 | 96.91 | 5.7 |
| 21.5 | 0.61 | 0.68 | 0.64 | -0.01 | 0.00 | 0.03 | 0.80 | 0.92 | 0.85 | 0.00 | 0.01 | 0.02 | 0.924 | 0.463 | 100.87 | 5.6 |
| 22.0 | 0.63 | 0.64 | 0.59 | -0.01 | -0.01 | -0.04 | 0.91 | 1.04 | 1.00 | -0.01 | -0.03 | 0.01 | 0.943 | 0.522 | 116.38 | 6.8 |
| 22.5 | 0.40 | 0.38 | 0.41 | 0.00 | 0.01 | -0.02 | 1.01 | 1.07 | 1.03 | -0.01 | 0.00 | -0.02 | 0.867 | 0.598 | 136.30 | 9.8 |
| 23.0 | 0.19 | 0.13 | 0.17 | -0.01 | -0.02 | 0.00 | 0.92 | 0.95 | 0.95 | -0.02 | 0.01 | 0.01 | 0.747 | 0.629 | 146.64 | 13.3 |
| 23.5 | 0.19 | 0.10 | 0.11 | -0.01 | 0.01 | 0.00 | 0.70 | 0.74 | 0.75 | -0.01 | -0.01 | 0.00 | 0.661 | 0.552 | 131.38 | 13.7 |

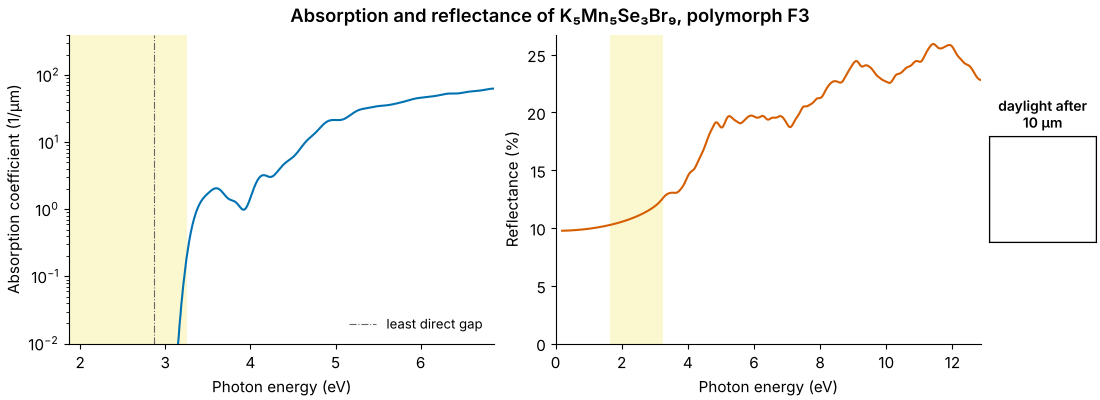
The absorption coefficient of the mean permittivity (left), and the reflectance face on as a mean over polarisations, smoothed by 0.05 eV (middle), moved up by 0.60 eV to HSE06's gap. Yellow marks the visible range. The square is the colour of daylight after 10 µm of the crystal, with no loss to reflection.

Daylight that has passed 10 µm of the crystal has the CIELAB coordinates L* 100, a* 0, b* 0, which is colourless. With no shift it has L* 99, a* -26, b* 79, which is yellow. Daylight and the eye are the CIE's standards, D65 and the observer of 1931. Excitons, which are left out, absorb below the gap, and so could colour it.

These are the most prominent peaks of the mean ε₂ between bands below 13 eV, after smoothing by 0.1 eV. The shares are those of the transitions within 0.25 eV of each, by the shells on which they start and end.

| Energy (eV) | ε₂ | Largest shares |
| --- | --- | --- |
| 8.36 | 4.53 | Br p → Mn d 15% and Br p → K d 10% |

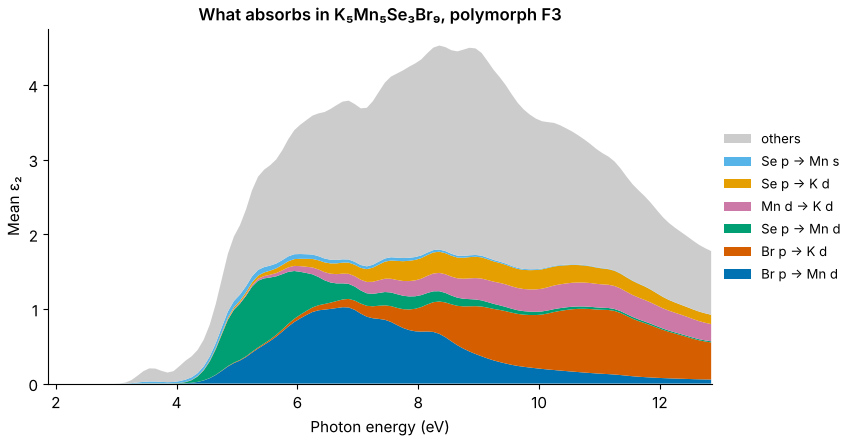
The mean ε₂, moved up by 0.60 eV to HSE06's gap, smoothed by 0.1 eV and split by the shells on which its transitions start and end. The shares are those at the coarser mesh's points, by the states' weights in the atoms' spheres.

#### Energy loss and films

A fast electron loses energy in proportion to −Im(1/ε), which peaks at a plasmon, where ε₁ passes through zero. A peak at which ε₁ stays far from zero comes from transitions between bands, and the main plasmon can lie above the range shown. Local fields, which are left out, move such peaks, and transitions above 30 eV count here only by their static part. The curve is highest near the end of its range, and isn't reliable there, since local fields can damp such a rise strongly and the calculated bands are running out.

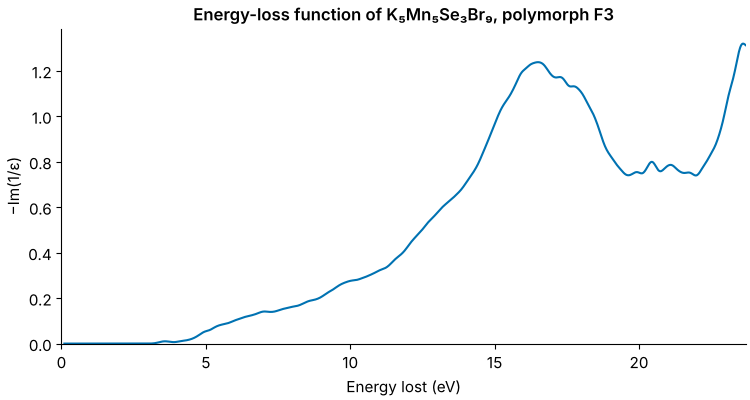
The loss function of the mean permittivity, as fast electrons would see it at small angles, moved up by 0.60 eV to HSE06's gap, smoothed by 0.1 eV.

| Peak (eV) | −Im(1/ε) | ε₁ there | ε₂ there |
| --- | --- | --- | --- |
| 16.50 | 1.24 | 0.21 | 0.74 |

A free-standing film of thickness d passes the share |(1 − r²) e^(iδ) / (1 − r² e^(2iδ))|² of the light, with r = (√ε − 1)/(√ε + 1) and δ = 2π √ε d/λ. The table gives it in %, for the mean permittivity.

| Wavelength (nm) | 50 nm | 200 nm | 1000 nm |
| --- | --- | --- | --- |
| 193 | 5.2 | 0.0 | 0.0 |
| 248 | 26.7 | 0.9 | 0.0 |
| 355 | 57.9 | 46.3 | 14.7 |
| 405 | 61.7 | 99.2 | 85.0 |
| 486 | 65.7 | 68.9 | 79.6 |
| 589 | 71.4 | 71.3 | 72.6 |
| 656 | 74.8 | 85.6 | 99.2 |
| 1064 | 87.5 | 77.7 | 70.0 |
| 1550 | 93.5 | 67.3 | 67.5 |
| 2500 | 97.3 | 75.5 | 67.7 |

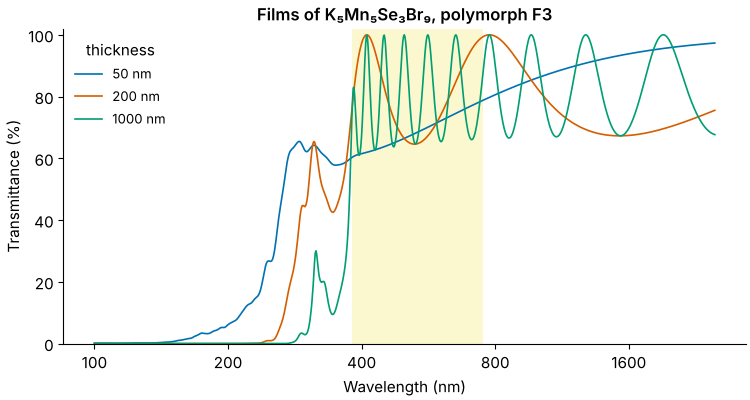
The transmittance of free-standing films of fine grains, with their interference fringes, moved up by 0.60 eV to HSE06's gap. Yellow marks the visible range.

#### Refractive index

Under the gap the principal indices are the roots of the tensor's eigenvalues, and the birefringence is the greatest less the least. The lattice's part, which lowers the index in the infrared, is left out.

| Wavelength (nm) | Least | Middle | Greatest | Mean | Birefringence |
| --- | --- | --- | --- | --- | --- |
| 486 | 1.974 | 2.000 | 2.030 | 2.001 | 0.056 |
| 589 | 1.944 | 1.966 | 1.992 | 1.967 | 0.048 |
| 656 | 1.933 | 1.954 | 1.978 | 1.955 | 0.045 |
| 1064 | 1.906 | 1.924 | 1.945 | 1.925 | 0.039 |
| 1550 | 1.897 | 1.916 | 1.935 | 1.916 | 0.038 |
| 2500 | 1.893 | 1.911 | 1.930 | 1.911 | 0.037 |
| 5000 | 1.891 | 1.909 | 1.927 | 1.909 | 0.036 |

The Abbe number is (n₅₈₉ − 1)/(n₄₈₆ − n₆₅₆) = 0.9674/0.04640 = 21. Infrared phonons and excitons, which are missing, would both lower it.

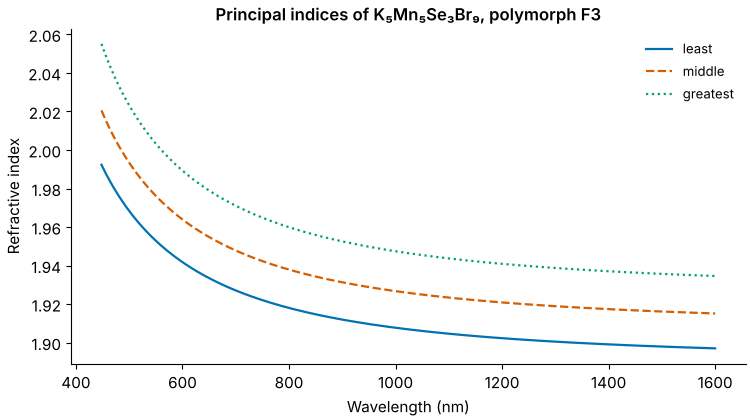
The three principal refractive indices where the crystal doesn't absorb by direct transitions, moved up by 0.60 eV to HSE06's gap. The lattice's part is left out.

Up to 2.15 eV the mean permittivity fits Sellmeier's form n² = 2.0578 + 1.5843 λ²/(λ² − 0.04380), with λ in µm, and misses by 4.3e-05 as a root mean square. From it come the group index, n − λ dn/dλ, and the dispersion of the group velocity, λ³/(2πc²) d²n/dλ². The lattice's part, which turns the dispersion negative in the infrared, is left out.

| Wavelength (nm) | Index | Group index | Dispersion (fs²/mm) |
| --- | --- | --- | --- |
| 589 | 1.968 | 2.101 | 488 |
| 656 | 1.955 | 2.057 | 404 |
| 1064 | 1.925 | 1.960 | 204 |
| 1550 | 1.916 | 1.932 | 132 |
| 2500 | 1.911 | 1.917 | 79 |

#### As a solar absorber

A film of thickness d with a mirror behind it absorbs the share 1 − exp(−2αd) of each energy in the standard spectrum AM1.5G (ASTM G173, 1000 W/m²), which gives its short-circuit current J. Its dark current is taken as the emission of a perfect absorber with its gap of 2.8672 eV, without spin–orbit coupling, at 300 K: J₀ = 2πq (kT)³ (x² + 2x + 2) exp(−x)/(h³c²) = 2.33e-42 mA/cm², with q the electron's charge and x the gap over kT. So a weak edge lowers the current, and isn't allowed to raise the open-circuit voltage, V = kT ln(J/J₀ + 1)/q. The efficiency is the greatest power on the diode's curve, J × V × the fill factor, over the sunlight's. All the sunlight above the gap would give 2.6 mA/cm² and 6.2%, which is Shockley and Queisser's limit. Defects, reflection and transport are left out.

| Thickness (nm) | J (mA/cm²) | Share of the light above the gap (%) | V (V) | Fill factor | Efficiency (%) |
| --- | --- | --- | --- | --- | --- |
| 50 | 0.11 | 4 | 2.422 | 0.941 | 0.3 |
| 100 | 0.21 | 8 | 2.438 | 0.942 | 0.5 |
| 200 | 0.37 | 14 | 2.452 | 0.942 | 0.8 |
| 500 | 0.65 | 25 | 2.467 | 0.942 | 1.5 |
| 1000 | 0.83 | 32 | 2.474 | 0.942 | 1.9 |
| 2000 | 0.95 | 36 | 2.477 | 0.942 | 2.2 |
| 5000 | 1.05 | 40 | 2.479 | 0.942 | 2.4 |

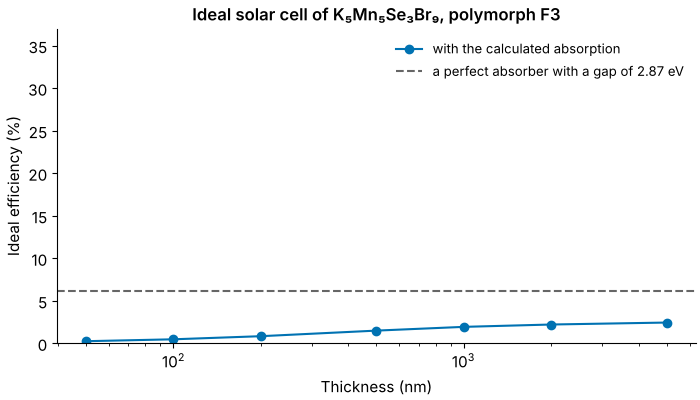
An ideal solar cell's efficiency against the film's thickness, with two passes of the light and a perfect absorber's dark current.

#### Error bars

Each value was found again from the coarser mesh's spectrum, and with the gap raised by its own error bar. Its error bar is the root of the sum of the two changes' squares. That covers the sampling of the Brillouin zone alone. The last column has each value with r²SCAN+rVV10+U's own gap, and so shows how much it hangs on the functional. Neither covers excitons, local fields or the lattice's motion.

|  | Finer mesh | Coarser mesh | Gap raised by its error bar | ± | With no shift |
| --- | --- | --- | --- | --- | --- |
| Mean electronic permittivity after the shift | 3.642 | 3.643 | 3.618 | 0.024 | 3.853 |
| Least principal permittivity | 3.574 | 3.565 | 3.551 | 0.025 | 3.773 |
| Greatest principal permittivity | 3.712 | 3.752 | 3.686 | 0.048 | 3.936 |
| Mean index at 589 nm | 1.9674 | 1.9686 | 1.9589 | 0.0086 | 2.0449 |
| Birefringence at 589 nm without local fields | 0.0480 | 0.0640 | 0.0468 | 0.0160 | 0.0621 |
| Abbe number | 20.9 | 20.4 | 21.6 | 0.9 | – |
| Energy at which absorption first reaches 1 per µm (eV) | 3.375 | 3.413 | 3.448 | 0.083 | 2.808 |
| Absorption 0.5 eV above the least direct gap (1/µm) | 0.95 | 0.37 | 0.97 | 0.58 | 0.77 |
| Absorption 1 eV above the least direct gap (1/µm) | 1.12 | 1.71 | 1.15 | 0.58 | 0.94 |
| Ideal solar efficiency of a 500 nm film (%) | 1.50 | 1.39 | 1.26 | 0.27 | 5.24 |
| Ideal solar efficiency of a 2 µm film (%) | 2.22 | 1.72 | 1.87 | 0.61 | 7.89 |
| Solar limit of a perfect absorber with the same gap (%) | 6.20 | 6.20 | 5.30 | 0.90 | 17.14 |
| Reflectance at 589 nm (%) | 10.63 | 10.65 | 10.50 | 0.13 | 11.78 |

The error bar of HSE06's gaps is the 0.0762 eV between its two meshes, and covers the mesh alone.

#### Limits

The shift rests on HSE06. Another hybrid can give another gap, which the error bars don't cover.

Local fields differ between the axes, so they can change the birefringence by far more than its error bar here. A self-consistent response to a field includes them, and this spectrum doesn't.

Gaussians at a few k-points give the absorption just above the edge as separate bumps, and what they spill under the least direct gap is cut from ε₂ but kept in ε₁. So the onset and any thin film's efficiency are rough.

Transitions within an open shell (d–d or f–f), which are weak but can set a crystal's colour, aren't described by independent electrons. Nor are the multiplets and the pull of a hole left in such a shell, so an edge that starts on one is rough.



## Carrier masses of K5Mn5Se3Br9 (F3)

The bands are VASP's, in r²SCAN, with a Hubbard U where the polymorph has one.

The values are those of one ordering, F3-3, which stands for 87% of the polymorph at 300 K. The other orderings are left out, and so is the scattering by disorder.

### The bands

The cell, in Å, is the one relaxed in r²SCAN+rVV10, with 44 atoms. Tensors below are in its Cartesian frame, directions in square brackets are the nearest short multiples of its vectors, within 8°, and k-points are fractions of its reciprocal vectors.

```
    8.2643     0.0042     0.0017
    2.0613    12.1729     0.0038
    4.1036     3.3666    12.4986
```

The density was found in r²SCAN+U without spin–orbit coupling, in VASP, with plane waves to 500 eV on a 4×3×2 mesh. rVV10, which serves the forces, is left out. U − J is 1.6 eV on Mn d, as fixed by matching HSE06's moment in this compound. The moments were started parallel, which needn't be the lowest order, and the cell ended with 50.0 μB. That state is kept at every temperature. That parts the two spins' edges by over 1.2 eV for holes and 4 meV for electrons. Once heat disorders the moments both spins would count alike, which can double a band's effective density of states and add up to (k/e) ln 2 to the size of its Seebeck coefficient.

VASP printed these iterations, with the energy, its change and the residuals:

```
       N       E                     dE             d eps       ncg     rms          rms(c)
DAV:   1     0.697708037661E+04    0.69771E+04   -0.16228E+05 17460   0.147E+03
DAV:   2     0.784917250562E+03   -0.61922E+04   -0.59315E+04 27405   0.976E+02
DAV:   3    -0.526569101539E+03   -0.13115E+04   -0.12418E+04 30030   0.540E+02
DAV:   4    -0.730894199781E+03   -0.20433E+03   -0.19428E+03 30240   0.213E+02
DAV:   5    -0.767458369363E+03   -0.36564E+02   -0.34154E+02 30240   0.674E+01
DAV:   6    -0.777614313648E+03   -0.10156E+02   -0.94096E+01 30240   0.444E+01    0.763E+01
DAV:   7    -0.626016503794E+03    0.15160E+03   -0.32036E+02 26205   0.103E+02    0.211E+01
DAV:   8    -0.632021597099E+03   -0.60051E+01   -0.55534E+01 29355   0.343E+01    0.134E+01
DAV:   9    -0.631970125779E+03    0.51471E-01   -0.17961E+01 28410   0.275E+01    0.665E+00
DAV:  10    -0.632057654676E+03   -0.87529E-01   -0.62551E+00 28125   0.153E+01    0.382E+00
DAV:  11    -0.632180710749E+03   -0.12306E+00   -0.11793E+00 27660   0.962E+00    0.174E+00
DAV:  12    -0.632212780670E+03   -0.32070E-01   -0.24806E-01 29625   0.315E+00    0.914E-01
DAV:  13    -0.632212780108E+03    0.56182E-06   -0.72307E-02 29145   0.168E+00    0.564E-01
DAV:  14    -0.632214220858E+03   -0.14407E-02   -0.25368E-02 28005   0.107E+00    0.297E-01
DAV:  15    -0.632214207033E+03    0.13825E-04   -0.75887E-03 28725   0.516E-01    0.167E-01
DAV:  16    -0.632213340703E+03    0.86633E-03   -0.16272E-03 22980   0.482E-01    0.871E-02
DAV:  17    -0.632213111837E+03    0.22887E-03   -0.17495E-03 21630   0.276E-01    0.605E-02
DAV:  18    -0.632213166388E+03   -0.54550E-04   -0.80375E-04 17790   0.164E-01    0.448E-02
DAV:  19    -0.632213220244E+03   -0.53856E-04   -0.10660E-04 13980   0.121E-01    0.240E-02
DAV:  20    -0.632213259973E+03   -0.39730E-04   -0.11804E-04 13950   0.910E-02    0.128E-02
DAV:  21    -0.632213290144E+03   -0.30171E-04   -0.11073E-04 13740   0.105E-01    0.981E-03
DAV:  22    -0.632213304602E+03   -0.14458E-04   -0.69496E-05 13230   0.101E-01    0.452E-03
DAV:  23    -0.632213322604E+03   -0.18001E-04   -0.10943E-04 13650   0.691E-02    0.508E-03
DAV:  24    -0.632213328307E+03   -0.57038E-05   -0.49430E-05 12960   0.769E-02
   1 F= -.63221333E+03 E0= -.63221333E+03  d E =-.269271E-45  mag=    50.0002
```

Transport needs the bands' slopes within a few kT of each edge, which a uniform mesh smooths over where a valley is narrow. So the levels were found on a 6×4×4 mesh, and its spacing was then halved, up to three times, wherever a band bends sharply near an edge. That gave 159 distinct k-points, 52 of them on the uniform mesh. 12 valence and 34 conduction levels come within 1.2 eV of the edges, and BoltzTraP2 fitted each by a Fourier series that reaches 92 Å in real space. The density, the levels and the fit took 11054 s on 60 CPUs (AMD EPYC).

These are the levels in eV that VASP returned at those k-points, beginning with the nearest to either edge. V1 is the highest valence level and C1 the lowest conduction level.

| k | V3 | V2 | V1 | C1 | C2 | C3 |
| --- | --- | --- | --- | --- | --- | --- |
| (0, 0, 0) | 2.0748 | 2.2284 | 2.3093 | 4.6415 | 4.6504 | 4.8193 |
| (0, 0.25, 0.375) | 2.0747 | 2.2281 | 2.3103 | 4.6680 | 4.8115 | 4.8471 |
| (0, 0.125, 0.375) | 2.0839 | 2.2290 | 2.3102 | 4.6693 | 4.8170 | 4.8423 |
| (0, 0.5, 0.5) | 2.0735 | 2.2294 | 2.3101 | 4.6693 | 4.8080 | 4.8505 |
| (0, 0.25, 0.5) | 2.0866 | 2.2306 | 2.3100 | 4.6711 | 4.8127 | 4.8446 |
| (0, 0.125, 0.25) | 2.0751 | 2.2278 | 2.3100 | 4.6612 | 4.7946 | 4.8165 |
| (0, 0.375, 0.375) | 2.0743 | 2.2291 | 2.3100 | 4.6665 | 4.8080 | 4.8504 |
| (0, 0.375, 0.5) | 2.0774 | 2.2298 | 2.3100 | 4.6698 | 4.8093 | 4.8485 |
| (0, 0, 0.5) | 2.0987 | 2.2316 | 2.3099 | 4.6731 | 4.8174 | 4.8414 |
| (0, 0.125, 0.5) | 2.0952 | 2.2313 | 2.3099 | 4.6725 | 4.8161 | 4.8420 |
| (0, 0.25, 0.25) | 2.0751 | 2.2286 | 2.3098 | 4.6598 | 4.8101 | 4.8492 |
| (0, 0, 0.375) | 2.0953 | 2.2310 | 2.3098 | 4.6697 | 4.8182 | 4.8412 |
| (0, 0, 0.25) | 2.0870 | 2.2298 | 2.3096 | 4.6616 | 4.8040 | 4.8193 |
| (0, 0.125, 0.125) | 2.0750 | 2.2284 | 2.3095 | 4.6532 | 4.7063 | 4.8155 |
| (0, 0.5, 0.375) | 2.0828 | 2.2316 | 2.3095 | 4.6656 | 4.8085 | 4.8496 |
| (0, 0, 0.125) | 2.0784 | 2.2288 | 2.3094 | 4.6537 | 4.6855 | 4.8195 |
| (0, 0.125, −0.375) | 2.1023 | 2.2335 | 2.3093 | 4.6688 | 4.8150 | 4.8427 |
| (0, 0.375, −0.375) | 2.0940 | 2.2342 | 2.3091 | 4.6659 | 4.8108 | 4.8459 |
| (0, 0.25, −0.375) | 2.1017 | 2.2350 | 2.3090 | 4.6672 | 4.8126 | 4.8437 |
| (0, 0.375, 0.25) | 2.0873 | 2.2323 | 2.3090 | 4.6580 | 4.8078 | 4.8504 |
| (0, 0.125, 0) | 2.0835 | 2.2303 | 2.3088 | 4.6498 | 4.6964 | 4.8149 |
| (0, 0.125, −0.25) | 2.1021 | 2.2340 | 2.3088 | 4.6607 | 4.8148 | 4.8435 |
| (0, 0.25, 0.125) | 2.0874 | 2.2317 | 2.3088 | 4.6516 | 4.8094 | 4.8258 |
| (0, 0.125, −0.125) | 2.0947 | 2.2326 | 2.3086 | 4.6529 | 4.7692 | 4.8148 |
| (0, 0.5, 0.25) | 2.1022 | 2.2375 | 2.3081 | 4.6569 | 4.8098 | 4.8472 |
| (0, 0.25, −0.25) | 2.1114 | 2.2386 | 2.3079 | 4.6588 | 4.8117 | 4.8443 |
| (0, 0.25, 0) | 2.1026 | 2.2359 | 2.3078 | 4.6480 | 4.8098 | 4.8480 |
| (0, 0.375, 0.125) | 2.1058 | 2.2381 | 2.3076 | 4.6496 | 4.8086 | 4.8485 |
| (0, 0.375, −0.25) | 2.1114 | 2.2404 | 2.3076 | 4.6572 | 4.8114 | 4.8443 |
| (0, 0.25, −0.125) | 2.1118 | 2.2389 | 2.3074 | 4.6510 | 4.8107 | 4.8459 |
| (0, 0.5, 0) | 2.1244 | 2.2470 | 2.3059 | 4.6452 | 4.8115 | 4.8440 |
| (0, 0.5, 0.125) | 2.1184 | 2.2441 | 2.3066 | 4.6485 | 4.8110 | 4.8449 |
| (0, 0.375, 0) | 2.1186 | 2.2433 | 2.3065 | 4.6460 | 4.8099 | 4.8461 |
| (0, 0.375, −0.125) | 2.1206 | 2.2444 | 2.3065 | 4.6491 | 4.8110 | 4.8444 |
| (0.083, 0.5, 0) | 2.1175 | 2.2223 | 2.2772 | 4.6721 | 4.8016 | 4.8588 |
| (0.083, −0.375, 0) | 2.1128 | 2.2147 | 2.2779 | 4.6727 | 4.8091 | 4.8536 |
| (0.083, 0.375, 0) | 2.1131 | 2.2238 | 2.2738 | 4.6732 | 4.7955 | 4.8642 |
| (0.083, 0.5, 0.125) | 2.1126 | 2.2265 | 2.2756 | 4.6734 | 4.8016 | 4.8614 |
| (0.083, −0.375, 0.125) | 2.1147 | 2.2209 | 2.2781 | 4.6738 | 4.8096 | 4.8544 |
| (0.083, −0.25, 0.25) | 2.1077 | 2.2150 | 2.2781 | 4.6821 | 4.8152 | 4.8513 |
| (0.083, 0.5, −0.125) | 2.1120 | 2.2145 | 2.2776 | 4.6771 | 4.8014 | 4.8576 |
| (0.083, −0.25, 0.125) | 2.1078 | 2.2110 | 2.2774 | 4.6756 | 4.8145 | 4.8505 |
| (0.083, −0.25, 0.375) | 2.0994 | 2.2163 | 2.2774 | 4.6907 | 4.8163 | 4.8529 |
| (0.083, −0.125, 0.375) | 2.1003 | 2.2086 | 2.2773 | 4.6925 | 4.8151 | 4.8520 |
| (0.083, 0.375, 0.125) | 2.1034 | 2.2233 | 2.2718 | 4.6747 | 4.7953 | 4.8666 |
| (0.083, −0.25, 0) | 2.0986 | 2.2069 | 2.2758 | 4.6747 | 4.8145 | 4.8512 |
| (0.083, 0.5, −0.25) | 2.0965 | 2.2077 | 2.2771 | 4.6856 | 4.8012 | 4.8584 |
| (0.083, −0.375, 0.25) | 2.1070 | 2.2232 | 2.2771 | 4.6806 | 4.8100 | 4.8566 |
| (0.083, −0.375, −0.125) | 2.1002 | 2.2087 | 2.2770 | 4.6779 | 4.8088 | 4.8546 |
| (0.083, 0.375, −0.25) | 2.1058 | 2.2101 | 2.2767 | 4.6863 | 4.7955 | 4.8599 |
| (0.083, 0.25, 0) | 2.1010 | 2.2184 | 2.2702 | 4.6753 | 4.7956 | 4.8661 |
| (0.083, 0.375, −0.375) | 2.0899 | 2.2044 | 2.2765 | 4.6935 | 4.7956 | 4.8603 |
| (0.083, −0.125, 0.25) | 2.0999 | 2.2058 | 2.2765 | 4.6842 | 4.8148 | 4.8508 |
| (0.083, 0.5, −0.375) | 2.0794 | 2.2058 | 2.2764 | 4.6930 | 4.8011 | 4.8609 |
| (0.083, −0.125, 0.5) | 2.0941 | 2.2103 | 2.2763 | 4.6979 | 4.8166 | 4.8534 |
| (0.083, 0, 0.5) | 2.0971 | 2.2051 | 2.2762 | 4.6987 | 4.8092 | 4.8559 |
| (0.083, −0.375, −0.25) | 2.0829 | 2.2061 | 2.2762 | 4.6866 | 4.8089 | 4.8570 |
| (0.083, 0.25, −0.375) | 2.0981 | 2.2046 | 2.2760 | 4.6951 | 4.7951 | 4.8598 |
| (0.083, 0, 0.375) | 2.0940 | 2.2021 | 2.2759 | 4.6935 | 4.8091 | 4.8545 |
| (0.083, 0.375, −0.125) | 2.1144 | 2.2181 | 2.2759 | 4.6779 | 4.7955 | 4.8615 |
| (0.083, −0.375, 0.375) | 2.0929 | 2.2201 | 2.2759 | 4.6893 | 4.8101 | 4.8590 |
| (0.083, −0.25, 0.5) | 2.0865 | 2.2140 | 2.2759 | 4.6963 | 4.8171 | 4.8547 |
| (0.083, 0.125, 0.5) | 2.0933 | 2.2016 | 2.2757 | 4.6981 | 4.8008 | 4.8580 |
| (0.083, −0.375, −0.375) | 2.0731 | 2.2081 | 2.2757 | 4.6937 | 4.8093 | 4.8594 |
| (0.083, −0.375, 0.5) | 2.0784 | 2.2136 | 2.2755 | 4.6949 | 4.8098 | 4.8602 |
| (0.083, 0.25, 0.5) | 2.0848 | 2.2011 | 2.2754 | 4.6966 | 4.7955 | 4.8600 |
| (0.083, 0.5, 0.5) | 2.0743 | 2.2093 | 2.2754 | 4.6944 | 4.8010 | 4.8638 |
| (0.083, 0.125, −0.375) | 2.0997 | 2.2061 | 2.2753 | 4.6968 | 4.8008 | 4.8596 |
| (0.083, 0.375, 0.5) | 2.0768 | 2.2041 | 2.2753 | 4.6951 | 4.7955 | 4.8628 |
| (0.083, 0.25, −0.25) | 2.1069 | 2.2113 | 2.2752 | 4.6881 | 4.7951 | 4.8615 |
| (0.083, 0.25, 0.125) | 2.0894 | 2.2142 | 2.2696 | 4.6768 | 4.7955 | 4.8448 |
| (0.083, −0.125, 0) | 2.0822 | 2.2038 | 2.2723 | 4.6768 | 4.7575 | 4.8168 |
| (0.083, −0.25, −0.375) | 2.0753 | 2.2098 | 2.2748 | 4.6954 | 4.8170 | 4.8556 |
| (0.083, 0.125, 0) | 2.0854 | 2.2110 | 2.2684 | 4.6772 | 4.7433 | 4.8027 |
| (0.083, 0, −0.375) | 2.0942 | 2.2083 | 2.2746 | 4.6976 | 4.8105 | 4.8574 |
| (0.083, −0.25, −0.125) | 2.0841 | 2.2052 | 2.2745 | 4.6800 | 4.8151 | 4.8532 |
| (0.083, 0.125, 0.375) | 2.0834 | 2.1999 | 2.2744 | 4.6931 | 4.8015 | 4.8579 |
| (0.083, −0.125, 0.125) | 2.0927 | 2.2038 | 2.2744 | 4.6778 | 4.8075 | 4.8156 |
| (0.083, 0.5, 0.375) | 2.0842 | 2.2167 | 2.2743 | 4.6891 | 4.8010 | 4.8651 |
| (0.083, −0.25, −0.25) | 2.0737 | 2.2064 | 2.2742 | 4.6885 | 4.8161 | 4.8550 |
| (0.083, −0.125, −0.375) | 2.0842 | 2.2099 | 2.2742 | 4.6970 | 4.8183 | 4.8543 |
| (0.083, 0.5, 0.25) | 2.0999 | 2.2241 | 2.2741 | 4.6804 | 4.8013 | 4.8640 |
| (0.083, 0, 0) | 2.0764 | 2.2056 | 2.2693 | 4.6778 | 4.6976 | 4.8122 |
| (0.083, 0, 0.25) | 2.0863 | 2.2011 | 2.2739 | 4.6853 | 4.8101 | 4.8164 |
| (0.083, 0.25, 0.375) | 2.0761 | 2.2024 | 2.2736 | 4.6918 | 4.7956 | 4.8623 |
| (0.083, 0.375, 0.375) | 2.0771 | 2.2089 | 2.2736 | 4.6901 | 4.7951 | 4.8659 |
| (0.083, 0.125, 0.125) | 2.0780 | 2.2063 | 2.2694 | 4.6784 | 4.7318 | 4.8026 |
| (0.083, 0.125, −0.25) | 2.0997 | 2.2109 | 2.2731 | 4.6900 | 4.8017 | 4.8615 |
| (0.083, 0, 0.125) | 2.0790 | 2.2025 | 2.2712 | 4.6788 | 4.7181 | 4.8113 |
| (0.083, 0.25, −0.125) | 2.1077 | 2.2171 | 2.2728 | 4.6800 | 4.7954 | 4.8640 |
| (0.083, −0.125, −0.25) | 2.0759 | 2.2079 | 2.2722 | 4.6903 | 4.8187 | 4.8546 |
| (0.083, 0.125, 0.25) | 2.0767 | 2.2019 | 2.2719 | 4.6850 | 4.8004 | 4.8021 |
| (0.083, 0.375, 0.25) | 2.0890 | 2.2168 | 2.2719 | 4.6816 | 4.7950 | 4.8675 |
| (0.083, 0, −0.25) | 2.0871 | 2.2096 | 2.2717 | 4.6909 | 4.8121 | 4.8583 |
| (0.083, −0.125, −0.125) | 2.0749 | 2.2055 | 2.2714 | 4.6819 | 4.7873 | 4.8180 |
| (0.083, 0.25, 0.25) | 2.0786 | 2.2076 | 2.2713 | 4.6835 | 4.7955 | 4.8652 |
| (0.083, 0.125, −0.125) | 2.0941 | 2.2129 | 2.2701 | 4.6820 | 4.8025 | 4.8327 |
| (0.083, 0, −0.125) | 2.0798 | 2.2085 | 2.2694 | 4.6827 | 4.7609 | 4.8126 |
| (0.167, 0.5, 0) | 2.0940 | 2.1516 | 2.2197 | 4.7437 | 4.7911 | 4.8861 |
| (0.167, 0.5, 0.25) | 2.0798 | 2.1609 | 2.2178 | 4.7478 | 4.7939 | 4.8920 |
| (0.167, −0.25, 0.25) | 2.0878 | 2.1480 | 2.2160 | 4.7505 | 4.8074 | 4.8806 |
| (0.167, −0.25, 0.5) | 2.0725 | 2.1540 | 2.2125 | 4.7633 | 4.8126 | 4.8858 |
| (0.167, 0.25, 0) | 2.0845 | 2.1528 | 2.2019 | 4.7463 | 4.7902 | 4.8910 |
| (0.167, −0.25, 0) | 2.0892 | 2.1419 | 2.1976 | 4.7463 | 4.8082 | 4.8785 |
| (0.167, 0.125, 0.125) | 2.0777 | 2.1506 | 2.1749 | 4.7474 | 4.7982 | 4.8585 |
| (0.167, −0.125, 0.125) | 2.0866 | 2.1387 | 2.1900 | 4.7479 | 4.8089 | 4.8782 |
| (0.167, 0.25, −0.25) | 2.0907 | 2.1416 | 2.2038 | 4.7561 | 4.7899 | 4.8860 |
| (0.167, 0.25, 0.25) | 2.0772 | 2.1542 | 2.1807 | 4.7484 | 4.7918 | 4.8892 |
| (0.167, 0.125, 0) | 2.0787 | 2.1510 | 2.1847 | 4.7485 | 4.7988 | 4.8883 |
| (0.167, 0, 0.125) | 2.0793 | 2.1419 | 2.1768 | 4.7487 | 4.8056 | 4.8523 |
| (0.167, −0.125, 0) | 2.0798 | 2.1431 | 2.1833 | 4.7487 | 4.8117 | 4.8795 |
| (0.167, 0, 0) | 2.0755 | 2.1482 | 2.1764 | 4.7497 | 4.8079 | 4.8540 |
| (0.167, 0, 0.5) | 2.0850 | 2.1369 | 2.2015 | 4.7648 | 4.8044 | 4.8835 |
| (0.167, 0.125, 0.25) | 2.0788 | 2.1421 | 2.1766 | 4.7508 | 4.7974 | 4.8845 |
| (0.167, 0.5, −0.25) | 2.0879 | 2.1435 | 2.2006 | 4.7536 | 4.7945 | 4.8845 |
| (0.167, −0.125, 0.25) | 2.0884 | 2.1387 | 2.2000 | 4.7524 | 4.8077 | 4.8788 |
| (0.167, 0, 0.25) | 2.0839 | 2.1354 | 2.1847 | 4.7527 | 4.8035 | 4.8807 |
| (0.167, −0.125, −0.125) | 2.0727 | 2.1479 | 2.1847 | 4.7542 | 4.8146 | 4.8821 |
| (0.167, 0, −0.25) | 2.0764 | 2.1455 | 2.1976 | 4.7619 | 4.8087 | 4.8871 |
| (0.167, 0.5, 0.5) | 2.0701 | 2.1571 | 2.1973 | 4.7575 | 4.7979 | 4.8906 |
| (0.167, 0, −0.125) | 2.0743 | 2.1484 | 2.1863 | 4.7551 | 4.8091 | 4.8866 |
| (0.167, 0.125, 0.375) | 2.0829 | 2.1343 | 2.1841 | 4.7564 | 4.7970 | 4.8828 |
| (0.167, 0.25, 0.5) | 2.0835 | 2.1364 | 2.1879 | 4.7568 | 4.7934 | 4.8839 |
| (0.167, 0, 0.375) | 2.0864 | 2.1339 | 2.1942 | 4.7593 | 4.8031 | 4.8814 |
| (0.167, −0.25, −0.25) | 2.0704 | 2.1501 | 2.1941 | 4.7587 | 4.8139 | 4.8834 |
| (0.333, 0.5, 0.25) | 1.9709 | 2.0473 | 2.1835 | 4.7807 | 4.9374 | 4.9481 |
| (0.333, −0.25, 0.5) | 1.9609 | 2.0452 | 2.1791 | 4.7979 | 4.9406 | 4.9568 |
| (0.333, 0.25, 0.5) | 1.9665 | 2.0541 | 2.1269 | 4.7731 | 4.9429 | 4.9662 |
| (0.333, 0.25, −0.25) | 1.9699 | 2.0354 | 2.1526 | 4.7742 | 4.9427 | 4.9651 |
| (0.333, 0.5, −0.25) | 1.9733 | 2.0681 | 2.1405 | 4.7744 | 4.9420 | 4.9577 |
| (0.333, 0.5, 0) | 1.9742 | 2.0521 | 2.1662 | 4.7758 | 4.9382 | 4.9524 |
| (0.25, 0.125, 0.375) | 2.0195 | 2.0865 | 2.1176 | 4.7765 | 4.8715 | 4.9146 |
| (0.333, 0.25, 0.25) | 1.9626 | 2.0445 | 2.1506 | 4.7779 | 4.9440 | 4.9573 |
| (0.25, 0.125, 0.25) | 2.0196 | 2.0855 | 2.1191 | 4.7782 | 4.8673 | 4.9157 |
| (0.333, 0.25, 0) | 1.9669 | 2.0315 | 2.1706 | 4.7791 | 4.9421 | 4.9585 |
| (0.333, 0.5, 0.5) | 1.9699 | 2.0569 | 2.1639 | 4.7793 | 4.9421 | 4.9526 |
| (0.25, 0.125, 0.125) | 2.0215 | 2.0718 | 2.1396 | 4.7807 | 4.8653 | 4.9181 |
| (0.5, 0.5, 0.5) | 1.9620 | 2.0459 | 2.1711 | 4.7888 | 4.9226 | 4.9777 |
| (0.25, 0.125, 0) | 2.0242 | 2.0615 | 2.1586 | 4.7827 | 4.8667 | 4.9203 |
| (0.5, 0.25, 0.25) | 1.9529 | 2.0321 | 2.1684 | 4.7967 | 4.9321 | 4.9826 |
| (0.333, 0, −0.25) | 1.9558 | 2.0301 | 2.1671 | 4.7967 | 4.9458 | 4.9683 |
| (0.5, 0, 0) | 1.9429 | 2.0183 | 2.1671 | 4.8058 | 4.9407 | 4.9877 |
| (0.5, 0.5, 0) | 1.9700 | 2.0439 | 2.1549 | 4.7849 | 4.9131 | 4.9849 |
| (0.25, 0, 0.25) | 2.0175 | 2.0880 | 2.1212 | 4.7861 | 4.8659 | 4.9141 |
| (0.25, 0, 0.375) | 2.0185 | 2.0766 | 2.1400 | 4.7863 | 4.8697 | 4.9151 |
| (0.5, 0.5, 0.25) | 1.9657 | 2.0456 | 2.1629 | 4.7870 | 4.9174 | 4.9810 |
| (0.25, 0, 0.125) | 2.0182 | 2.0855 | 2.1220 | 4.7878 | 4.8652 | 4.9150 |
| (0.333, −0.25, 0.25) | 1.9597 | 2.0522 | 2.1631 | 4.7933 | 4.9395 | 4.9538 |
| (0.333, −0.25, −0.25) | 1.9591 | 2.0515 | 2.1617 | 4.7964 | 4.9432 | 4.9583 |
| (0.5, 0.25, 0) | 1.9571 | 2.0305 | 2.1615 | 4.7952 | 4.9268 | 4.9859 |
| (0.25, 0, 0) | 2.0205 | 2.0712 | 2.1410 | 4.7905 | 4.8679 | 4.9175 |
| (0.333, 0, 0.25) | 1.9500 | 2.0511 | 2.1269 | 4.7906 | 4.9446 | 4.9637 |
| (0.333, −0.25, 0) | 1.9573 | 2.0648 | 2.1402 | 4.7917 | 4.9423 | 4.9540 |
| (0.333, 0, 0.5) | 1.9552 | 2.0367 | 2.1496 | 4.7919 | 4.9460 | 4.9679 |
| (0.5, 0.25, 0.5) | 1.9576 | 2.0354 | 2.1585 | 4.7953 | 4.9283 | 4.9847 |
| (0.5, 0.25, −0.25) | 1.9625 | 2.0316 | 2.1522 | 4.7937 | 4.9236 | 4.9884 |
| (0.5, 0, 0.25) | 1.9476 | 2.0209 | 2.1576 | 4.8047 | 4.9372 | 4.9906 |
| (0.333, 0, 0) | 1.9508 | 2.0389 | 2.1494 | 4.7952 | 4.9469 | 4.9633 |
| (0.5, 0, 0.5) | 1.9531 | 2.0204 | 2.1487 | 4.8036 | 4.9340 | 4.9949 |

BoltzTraP2 returned 2.3103 eV for the valence band's top and 4.6415 eV for the conduction band's bottom. Their difference is a gap of 2.331 eV, against 1.691 eV in the run that relaxed the cell, which had rVV10 and other settings, and no Hubbard term. The gap is left as it is, with no hybrid's correction.

A series can swing between its points, so 40 further k-points beside the edges were calculated and kept out of the fit:

| k | V1 calculated | V1 fitted | C1 calculated | C1 fitted |
| --- | --- | --- | --- | --- |
| (0.012, −0.007, 0.011) | 2.3085 | 2.3086 | 4.6432 | 4.6431 |
| (0.009, 0.039, −0.028) | 2.3086 | 2.3087 | 4.6509 | 4.6508 |
| (−0.032, 0.024, 0.071) | 2.3032 | 2.3038 | 4.6560 | 4.6556 |
| (−0.059, 0.102, −0.057) | 2.2907 | 2.2911 | 4.6636 | 4.6628 |
| (0.012, −0.007, 0.261) | 2.3091 | 2.3091 | 4.6625 | 4.6623 |
| (0.009, 0.039, 0.222) | 2.3094 | 2.3095 | 4.6596 | 4.6595 |
| (−0.032, 0.024, 0.321) | 2.3038 | 2.3037 | 4.6714 | 4.6712 |
| (−0.059, 0.102, 0.193) | 2.2900 | 2.2904 | 4.6727 | 4.6720 |
| (0.012, −0.007, −0.489) | 2.3091 | 2.3092 | 4.6736 | 4.6736 |
| (0.009, 0.039, 0.472) | 2.3096 | 2.3096 | 4.6731 | 4.6731 |
| (−0.032, 0.024, −0.429) | 2.3049 | 2.3051 | 4.6752 | 4.6747 |
| (−0.059, 0.102, 0.443) | 2.2920 | 2.2917 | 4.6856 | 4.6851 |
| (0.012, 0.243, 0.011) | 2.3067 | 2.3066 | 4.6488 | 4.6487 |
| (0.009, 0.289, −0.028) | 2.3065 | 2.3064 | 4.6478 | 4.6478 |
| (−0.032, 0.274, 0.071) | 2.3038 | 2.3042 | 4.6532 | 4.6528 |
| (−0.059, 0.352, −0.057) | 2.2923 | 2.2923 | 4.6597 | 4.6590 |
| (0.012, 0.243, 0.261) | 2.3090 | 2.3091 | 4.6608 | 4.6608 |
| (0.009, 0.289, 0.222) | 2.3088 | 2.3087 | 4.6572 | 4.6572 |
| (−0.032, 0.274, 0.321) | 2.3048 | 2.3049 | 4.6692 | 4.6688 |
| (−0.059, 0.352, 0.193) | 2.2925 | 2.2929 | 4.6691 | 4.6686 |
| (0.012, 0.243, −0.489) | 2.3093 | 2.3096 | 4.6717 | 4.6717 |
| (0.009, 0.289, 0.472) | 2.3098 | 2.3099 | 4.6708 | 4.6709 |
| (−0.032, 0.274, −0.429) | 2.3041 | 2.3036 | 4.6726 | 4.6721 |
| (−0.059, 0.352, 0.443) | 2.2923 | 2.2921 | 4.6828 | 4.6822 |
| (0.012, 0.243, −0.239) | 2.3071 | 2.3070 | 4.6592 | 4.6591 |
| (0.009, 0.289, −0.278) | 2.3076 | 2.3077 | 4.6609 | 4.6609 |
| (−0.032, 0.274, −0.179) | 2.3032 | 2.3032 | 4.6565 | 4.6560 |
| (−0.059, 0.352, −0.307) | 2.2917 | 2.2912 | 4.6727 | 4.6721 |
| (0.012, 0.493, 0.011) | 2.3053 | 2.3052 | 4.6457 | 4.6457 |
| (0.009, −0.461, −0.028) | 2.3059 | 2.3059 | 4.6458 | 4.6458 |
| (−0.032, −0.476, 0.071) | 2.3018 | 2.3018 | 4.6507 | 4.6503 |
| (−0.059, −0.398, −0.057) | 2.2889 | 2.2882 | 4.6596 | 4.6590 |
| (0.012, 0.493, 0.261) | 2.3073 | 2.3070 | 4.6579 | 4.6578 |
| (0.009, −0.461, 0.222) | 2.3069 | 2.3068 | 4.6547 | 4.6547 |
| (−0.032, −0.476, 0.321) | 2.3044 | 2.3049 | 4.6669 | 4.6666 |
| (−0.059, −0.398, 0.193) | 2.2917 | 2.2918 | 4.6682 | 4.6677 |
| (0.012, 0.493, −0.489) | 2.3094 | 2.3094 | 4.6698 | 4.6698 |
| (0.009, −0.461, 0.472) | 2.3096 | 2.3095 | 4.6693 | 4.6693 |
| (−0.032, −0.476, −0.429) | 2.3044 | 2.3045 | 4.6714 | 4.6711 |
| (−0.059, −0.398, 0.443) | 2.2928 | 2.2933 | 4.6823 | 4.6820 |

Over all the bands, weighted by how near each level is to its edge, the root mean square miss is 0.4 meV. The series doesn't overshoot the calculated edges.

### Valleys and band edges

A valley is a minimum of a band's distance from the gap. Minima with a barrier of under 15 meV between them count as one valley, which is placed at a point of symmetry if it holds one, and its depth is that of its lowest point. These lie within 0.3 eV of their edge. Copies are those that symmetry makes, less any that are joined in that way, and more copies or bands hold more carriers at the same energy. Each band here holds one electron to a cell, since the two spins are counted apart.

| Carriers | k | Depth (eV) | Copies | Bands |
| --- | --- | --- | --- | --- |
| holes | (0, 0.5, 0.5) | 0.000 | 1 | 1 |
| holes | (0, 0.5, 0) | 0.063 | 1 | 1 |
| holes | (0, 0.5, 0) | 0.186 | 1 | 1 |
| electrons | (0, 0, 0) | 0.000 | 1 | 1 |
| electrons | (0, 0.5, 0) | 0.004 | 1 | 1 |
| electrons | (0.146, 0.278, −0.25) | 0.143 | 2 | 1 |
| electrons | (0, 0, 0.5) | 0.200 | 1 | 1 |
| electrons | (0.5, 0.5, 0) | 0.272 | 1 | 1 |
| electrons | (0, 0, 0) | 0.273 | 1 | 1 |

The highest valence band is 0.19 eV wide among the calculated points, and the lowest conduction band 1.12 eV.

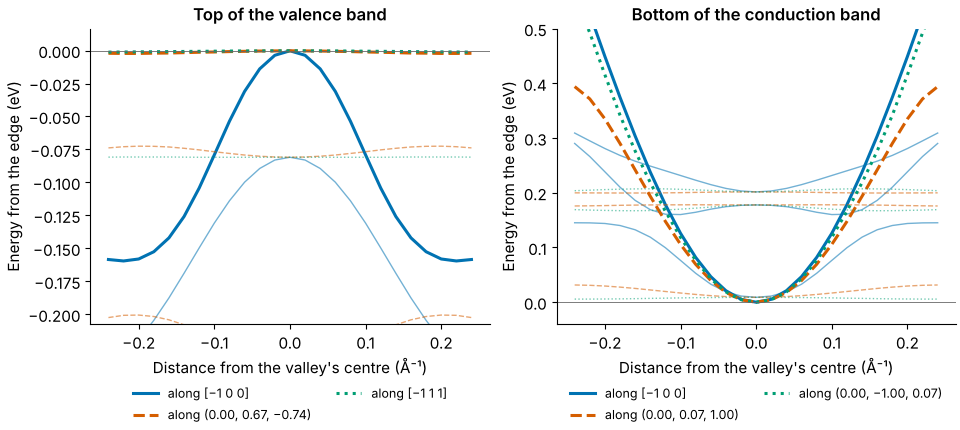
The interpolated bands of K5Mn5Se3Br9 (F3) near each edge, in r²SCAN+U, along the three principal axes of that side's conductivity. Thick lines are the band at the edge, and thin ones any of the next three that come into view. The two panels have their own scales.

The band at the holes' edge, in eV from that edge, through k = (0, 0.5, 0.5):

| Distance (Å⁻¹) | Along [−1 0 0] | Along (0.00, 0.67, −0.74) | Along [−1 1 1] |
| --- | --- | --- | --- |
| −0.24 | −0.1584 | −0.0021 | −0.0012 |
| −0.22 | −0.1595 | −0.0022 | −0.0011 |
| −0.20 | −0.1580 | −0.0022 | −0.0010 |
| −0.18 | −0.1525 | −0.0020 | −0.0009 |
| −0.16 | −0.1420 | −0.0019 | −0.0008 |
| −0.14 | −0.1258 | −0.0016 | −0.0007 |
| −0.12 | −0.1042 | −0.0013 | −0.0006 |
| −0.10 | −0.0791 | −0.0011 | −0.0005 |
| −0.08 | −0.0536 | −0.0008 | −0.0004 |
| −0.06 | −0.0310 | −0.0006 | −0.0003 |
| −0.04 | −0.0139 | −0.0004 | −0.0003 |
| −0.02 | −0.0036 | −0.0003 | −0.0002 |
| 0.00 | −0.0002 | −0.0002 | −0.0002 |
| 0.02 | −0.0036 | −0.0003 | −0.0002 |
| 0.04 | −0.0139 | −0.0004 | −0.0003 |
| 0.06 | −0.0310 | −0.0006 | −0.0003 |
| 0.08 | −0.0536 | −0.0008 | −0.0004 |
| 0.10 | −0.0791 | −0.0011 | −0.0005 |
| 0.12 | −0.1042 | −0.0013 | −0.0006 |
| 0.14 | −0.1258 | −0.0016 | −0.0007 |
| 0.16 | −0.1420 | −0.0019 | −0.0008 |
| 0.18 | −0.1525 | −0.0020 | −0.0009 |
| 0.20 | −0.1580 | −0.0022 | −0.0010 |
| 0.22 | −0.1595 | −0.0022 | −0.0011 |
| 0.24 | −0.1584 | −0.0021 | −0.0012 |

Its rise is its mean move away from the gap at ±0.04 Å⁻¹, and a parabola has m/mₑ = 3.81 eV Å² × k² over that rise. These masses are the fitted series' at this one point, and the next section's average over all the warm carriers.

| Along | Rise (meV) | Mass (mₑ) |
| --- | --- | --- |
| [−1 0 0] | 13.70 | 0.44 |
| (0.00, 0.67, −0.74) | 0.20 | flat |
| [−1 1 1] | 0.10 | flat |

The band at the electrons' edge, in eV from that edge, through k = (0, 0, 0):

| Distance (Å⁻¹) | Along [−1 0 0] | Along (0.00, 0.07, 1.00) | Along (0.00, −1.00, 0.07) |
| --- | --- | --- | --- |
| −0.24 | 0.6084 | 0.3941 | 0.5603 |
| −0.22 | 0.5271 | 0.3716 | 0.4924 |
| −0.20 | 0.4491 | 0.3350 | 0.4155 |
| −0.18 | 0.3744 | 0.2901 | 0.3417 |
| −0.16 | 0.3037 | 0.2418 | 0.2763 |
| −0.14 | 0.2378 | 0.1936 | 0.2186 |
| −0.12 | 0.1782 | 0.1476 | 0.1663 |
| −0.10 | 0.1259 | 0.1057 | 0.1185 |
| −0.08 | 0.0819 | 0.0693 | 0.0766 |
| −0.06 | 0.0467 | 0.0397 | 0.0428 |
| −0.04 | 0.0210 | 0.0179 | 0.0188 |
| −0.02 | 0.0053 | 0.0045 | 0.0046 |
| 0.00 | 0.0000 | 0.0000 | 0.0000 |
| 0.02 | 0.0053 | 0.0045 | 0.0046 |
| 0.04 | 0.0210 | 0.0179 | 0.0188 |
| 0.06 | 0.0467 | 0.0397 | 0.0428 |
| 0.08 | 0.0819 | 0.0693 | 0.0766 |
| 0.10 | 0.1259 | 0.1057 | 0.1185 |
| 0.12 | 0.1782 | 0.1476 | 0.1663 |
| 0.14 | 0.2378 | 0.1936 | 0.2186 |
| 0.16 | 0.3037 | 0.2418 | 0.2763 |
| 0.18 | 0.3744 | 0.2901 | 0.3417 |
| 0.20 | 0.4491 | 0.3350 | 0.4155 |
| 0.22 | 0.5271 | 0.3716 | 0.4924 |
| 0.24 | 0.6084 | 0.3941 | 0.5603 |

Its rises and masses are found in the same way.

| Along | Rise (meV) | Mass (mₑ) |
| --- | --- | --- |
| [−1 0 0] | 21.00 | 0.29 |
| (0.00, 0.07, 1.00) | 17.90 | 0.34 |
| (0.00, −1.00, 0.07) | 18.80 | 0.32 |

### Effective masses

The mass that counts for conduction averages over every valley and band that the carriers occupy. With one time τ between collisions, σ = ne²τ/m, so the calculated σ/τ and n give the tensor 1/m without any knowledge of τ.

For holes at 300 K, BoltzTraP2 returned these densities and conductivities, with σ/τ in 10¹⁶ S/(m s):

| Fermi level into the band (eV) | Holes per cm³ | xx | xy | xz | yy | yz | zz |
| --- | --- | --- | --- | --- | --- | --- | --- |
| −0.230 | 1.45×10¹⁶ | 0.0794 | 0.0002 | −0.0002 | 0.0002 | −0.0001 | 0.0002 |
| −0.210 | 3.14×10¹⁶ | 0.1720 | 0.0005 | −0.0004 | 0.0005 | −0.0003 | 0.0005 |
| −0.190 | 6.82×10¹⁶ | 0.3728 | 0.0012 | −0.0009 | 0.0010 | −0.0006 | 0.0011 |
| −0.170 | 1.48×10¹⁷ | 0.8078 | 0.0025 | −0.0021 | 0.0022 | −0.0014 | 0.0025 |
| −0.150 | 3.20×10¹⁷ | 1.7490 | 0.0054 | −0.0044 | 0.0047 | −0.0030 | 0.0054 |
| −0.130 | 6.92×10¹⁷ | 3.7819 | 0.0117 | −0.0096 | 0.0103 | −0.0065 | 0.0116 |
| −0.110 | 1.49×10¹⁸ | 8.1546 | 0.0253 | −0.0208 | 0.0222 | −0.0141 | 0.0251 |
| −0.090 | 3.20×10¹⁸ | 17.4773 | 0.0543 | −0.0447 | 0.0480 | −0.0304 | 0.0541 |
| −0.070 | 6.80×10¹⁸ | 36.9866 | 0.1155 | −0.0955 | 0.1034 | −0.0656 | 0.1161 |
| −0.050 | 1.41×10¹⁹ | 76.2923 | 0.2410 | −0.2009 | 0.2211 | −0.1406 | 0.2470 |
| −0.030 | 2.81×10¹⁹ | 149.9350 | 0.4860 | −0.4119 | 0.4666 | −0.2983 | 0.5167 |
| −0.010 | 5.23×10¹⁹ | 271.8440 | 0.9298 | −0.8130 | 0.9651 | −0.6226 | 1.0563 |
| +0.010 | 8.90×10¹⁹ | 441.1460 | 1.6704 | −1.5386 | 1.9413 | −1.2698 | 2.1029 |

Between those rows, the 1.0×10¹⁷ holes per cm³ of a net doping of 10¹⁷ have this σ/τ, in the same unit:

```
    0.5470     0.0017    -0.0014
    0.0017     0.0015    -0.0009
   -0.0014    -0.0009     0.0017
```

Dividing by ne²/mₑ = 0.2818, also in that unit, gives 1/m in 1/mₑ:

```
    1.941     0.006    -0.005
    0.006     0.005    -0.003
   -0.005    -0.003     0.006
```

Its principal masses are 0.52 along [1 0 0], over 30 along (0.00, −0.67, 0.74) and over 30 along [−1 1 1]. The conductivity mass of grains side by side is their harmonic mean, 1.54 mₑ. The Fermi level lies 0.180 eV from the edge, inside the gap, where one parabolic band of free electrons would hold 2.37×10¹⁶ per cm³. The density-of-states mass is therefore (1.00×10¹⁷/2.37×10¹⁶)^(2/3) = 2.61 mₑ.

With four different tenths of the k-points left out of the fit, though never the two at the edges, the conductivity mass is 1.533, 1.539, 1.538 and 1.542. Its largest change, 0.0057 mₑ, is taken as the error from the sampling.

For electrons at 300 K, BoltzTraP2 returned these densities and conductivities, with σ/τ in 10¹⁶ S/(m s):

| Fermi level into the band (eV) | Electrons per cm³ | xx | xy | xz | yy | yz | zz |
| --- | --- | --- | --- | --- | --- | --- | --- |
| −0.221 | 1.29×10¹⁶ | 0.0585 | 0.0001 | 0.0001 | 0.0040 | 0.0001 | 0.0052 |
| −0.201 | 2.79×10¹⁶ | 0.1269 | 0.0001 | 0.0001 | 0.0087 | 0.0002 | 0.0113 |
| −0.181 | 6.06×10¹⁶ | 0.2749 | 0.0003 | 0.0003 | 0.0189 | 0.0004 | 0.0244 |
| −0.161 | 1.31×10¹⁷ | 0.5957 | 0.0006 | 0.0007 | 0.0410 | 0.0009 | 0.0529 |
| −0.141 | 2.84×10¹⁷ | 1.2899 | 0.0012 | 0.0015 | 0.0888 | 0.0019 | 0.1146 |
| −0.121 | 6.15×10¹⁷ | 2.7900 | 0.0027 | 0.0032 | 0.1922 | 0.0040 | 0.2479 |
| −0.101 | 1.33×10¹⁸ | 6.0199 | 0.0058 | 0.0070 | 0.4151 | 0.0085 | 0.5344 |
| −0.081 | 2.85×10¹⁸ | 12.9199 | 0.0124 | 0.0150 | 0.8922 | 0.0173 | 1.1454 |
| −0.061 | 6.06×10¹⁸ | 27.4215 | 0.0264 | 0.0319 | 1.8998 | 0.0323 | 2.4240 |
| −0.041 | 1.26×10¹⁹ | 56.8971 | 0.0551 | 0.0664 | 3.9706 | 0.0484 | 5.0023 |
| −0.021 | 2.53×10¹⁹ | 113.0710 | 0.1110 | 0.1331 | 8.0168 | 0.0254 | 9.8568 |
| −0.001 | 4.76×10¹⁹ | 208.7550 | 0.2099 | 0.2485 | 15.3060 | −0.1808 | 18.0461 |
| +0.019 | 8.19×10¹⁹ | 346.3210 | 0.3601 | 0.4166 | 27.1077 | −0.8708 | 30.0822 |

Between those rows, the 1.0×10¹⁷ electrons per cm³ of a net doping of 10¹⁷ have this σ/τ, in the same unit:

```
    0.4539     0.0004     0.0005
    0.0004     0.0313     0.0007
    0.0005     0.0007     0.0403
```

Dividing by ne²/mₑ = 0.2818, also in that unit, gives 1/m in 1/mₑ:

```
    1.611     0.002     0.002
    0.002     0.111     0.002
    0.002     0.002     0.143
```

Its principal masses are 0.62 along [1 0 0], 7.0 along (0.00, 0.07, 1.00) and 9.0 along (0.00, 1.00, −0.07). The conductivity mass of grains side by side is their harmonic mean, 1.61 mₑ. The Fermi level lies 0.168 eV from the edge, inside the gap, where one parabolic band of free electrons would hold 3.74×10¹⁶ per cm³. The density-of-states mass is therefore (1.00×10¹⁷/3.74×10¹⁶)^(2/3) = 1.92 mₑ.

With four different tenths of the k-points left out of the fit, though never the two at the edges, the conductivity mass is 1.605, 1.613, 1.607 and 1.635. Its largest change, 0.026 mₑ, is taken as the error from the sampling. BoltzTraP2's four fits and sums, for both carriers, took 18 s on 4 CPUs (AMD EPYC).

Hotter carriers reach further from the edge, where a band is no longer a parabola and other valleys begin:

| Carriers | T (K) | Lightest | Middle | Heaviest | Conductivity mass | Density-of-states mass |
| --- | --- | --- | --- | --- | --- | --- |
| holes | 300 | 0.515 | over 30 | over 30 | 1.54 | 2.61 |
| holes | 600 | 0.803 | over 30 | over 30 | 2.36 | 2.14 |
| holes | 900 | 1.22 | over 30 | over 30 | 3.54 | 2.02 |
| electrons | 300 | 0.621 | 6.98 | 9.03 | 1.61 | 1.92 |
| electrons | 600 | 0.981 | 8.15 | 9.26 | 2.40 | 1.85 |
| electrons | 900 | 1.49 | 8.90 | 11.2 | 3.44 | 1.93 |

### The undoped crystal

A band holds carriers as N = 2(m kT/2πħ²)^(3/2) levels at its edge would, with m the density-of-states mass above. Heat then excites nᵢ = √(N_c N_v) exp(−E_g/2kT) of each kind. The gap is 2.331 eV, as these bands have it, and is kept at its value for atoms at rest.

| T (K) | N_c (per cm³) | N_v (per cm³) | E_g/2kT | nᵢ (per cm³) | Fermi level above the valence top (eV) |
| --- | --- | --- | --- | --- | --- |
| 300 | 6.70×10¹⁹ | 1.06×10²⁰ | 45.09 | 2.21 | 1.172 |
| 600 | 1.79×10²⁰ | 2.22×10²⁰ | 22.54 | 3.23×10¹⁰ | 1.171 |
| 900 | 3.48×10²⁰ | 3.75×10²⁰ | 15.03 | 1.07×10¹⁴ | 1.169 |

### Limits

A mass's error bar is its largest change when a tenth of the k-points is left out of the fit. That covers the sampling alone, and not the functional or the model. Along (0.00, −0.67, 0.74) and [−1 1 1] the holes' mass is over 3, so their motion that way would be by hopping, and band transport's values along it aren't to be believed. Along (0.00, 0.07, 1.00) and (0.00, 1.00, −0.07) the electrons' mass is over 3, so their motion that way would be by hopping, and band transport's values along it aren't to be believed. Spin–orbit coupling is left out of F3-3, though heavy elements make up much of a band edge in the run that relaxed the cell, so that side's mass is uncertain. Any open shell's filling is the one in which the run settled, and wasn't compared with others. No Boltzmann mobility is given. Moments that heat has disordered would scatter the carriers and change their bands, which this calculation leaves out. Whether the crystal can be doped is a question for its defects.

## Thermoelectric transport in K5Mn5Se3Br9 (F3)

The bands are VASP's, in r²SCAN, with a Hubbard U where the polymorph has one.

The values are those of one ordering, F3-3, which stands for 87% of the polymorph at 300 K. The other orderings are left out, and so is the scattering by disorder. The bands, and any rates of scattering, are those of the calculation of the carriers.

### From the bands alone

The Seebeck coefficient S is the mean entropy that a carrier takes with it, over its charge. It depends on how the time between collisions changes with energy, and not on its size, so with few carriers, all of one kind, the bands nearly settle it. Rigid bands are filled to each doping. Two simple models show how much it hangs on the scattering: one time for all carriers, and a rate in proportion to the density of states, as sound waves give. σ/τ is the conductivity for each second of that one time. A mean S is tr(σS)/tr σ, in which each direction counts by its conductivity, so off-diagonal terms can put it outside the three entries shown. The second model's rate can turn the sign of S, which is that model's doing and no prediction. Where heat excites about as many carriers as the doping gives, electrons and holes cancel in S, which then hangs on the gap and on the ratio of their times.

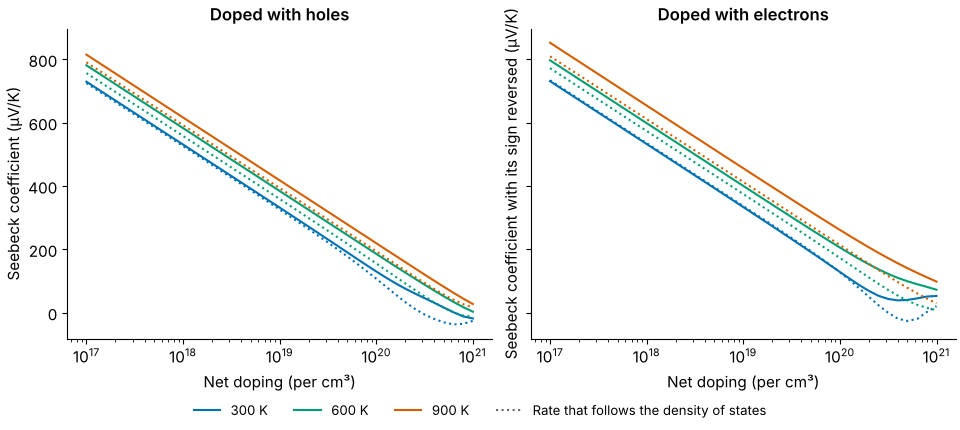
The Seebeck coefficient of K5Mn5Se3Br9 (F3) from its bands alone, for grains side by side. Solid lines give every carrier the same time between collisions, and dotted ones a rate of scattering in proportion to the density of states.

With holes, BoltzTraP2's sums give the following, with S in μV/K:

| T (K) | Net doping per cm³ | Fermi level into the band (eV) | S xx | S yy | S zz | Mean S | Mean S in the second model | σ/τ (S/(m s)) |
| --- | --- | --- | --- | --- | --- | --- | --- | --- |
| 300 | 10¹⁷ | −0.180 | +728 | +901 | +890 | +730 | +725 | 1.83×10¹⁵ |
| 300 | 3×10¹⁷ | −0.152 | +634 | +806 | +795 | +635 | +630 | 5.50×10¹⁵ |
| 300 | 10¹⁸ | −0.120 | +530 | +702 | +692 | +531 | +526 | 1.83×10¹⁶ |
| 300 | 3×10¹⁸ | −0.092 | +435 | +607 | +598 | +436 | +431 | 5.49×10¹⁶ |
| 300 | 10¹⁹ | −0.060 | +331 | +503 | +496 | +332 | +326 | 1.82×10¹⁷ |
| 300 | 3×10¹⁹ | −0.028 | +235 | +405 | +404 | +236 | +227 | 5.35×10¹⁷ |
| 300 | 10²⁰ | +0.015 | +128 | +285 | +301 | +130 | +107 | 1.64×10¹⁸ |
| 300 | 3×10²⁰ | +0.075 | +45 | +149 | +174 | +49 | −2 | 3.53×10¹⁸ |
| 300 | 10²¹ | +0.176 | −18 | +4 | −2 | −18 | −26 | 3.85×10¹⁸ |
| 600 | 10¹⁷ | −0.398 | +779 | +891 | +892 | +781 | +757 | 1.19×10¹⁵ |
| 600 | 3×10¹⁷ | −0.342 | +684 | +797 | +797 | +687 | +662 | 3.58×10¹⁵ |
| 600 | 10¹⁸ | −0.279 | +581 | +693 | +693 | +583 | +558 | 1.19×10¹⁶ |
| 600 | 3×10¹⁸ | −0.222 | +486 | +598 | +598 | +488 | +464 | 3.57×10¹⁶ |
| 600 | 10¹⁹ | −0.159 | +382 | +493 | +494 | +385 | +359 | 1.18×10¹⁷ |
| 600 | 3×10¹⁹ | −0.100 | +287 | +397 | +397 | +290 | +263 | 3.46×10¹⁷ |
| 600 | 10²⁰ | −0.030 | +183 | +286 | +287 | +186 | +156 | 1.06×10¹⁸ |
| 600 | 3×10²⁰ | +0.047 | +90 | +177 | +173 | +93 | +56 | 2.45×10¹⁸ |
| 600 | 10²¹ | +0.171 | +2 | +63 | +17 | +3 | −12 | 3.61×10¹⁸ |
| 900 | 10¹⁷ | −0.638 | +813 | +898 | +881 | +815 | +791 | 7.96×10¹⁴ |
| 900 | 3×10¹⁷ | −0.553 | +718 | +803 | +787 | +720 | +696 | 2.39×10¹⁵ |
| 900 | 10¹⁸ | −0.460 | +614 | +700 | +683 | +617 | +592 | 7.95×10¹⁵ |
| 900 | 3×10¹⁸ | −0.374 | +520 | +605 | +588 | +522 | +498 | 2.38×10¹⁶ |
| 900 | 10¹⁹ | −0.280 | +416 | +501 | +484 | +418 | +394 | 7.88×10¹⁶ |
| 900 | 3×10¹⁹ | −0.193 | +321 | +405 | +388 | +324 | +299 | 2.32×10¹⁷ |
| 900 | 10²⁰ | −0.094 | +217 | +299 | +280 | +220 | +194 | 7.21×10¹⁷ |
| 900 | 3×10²⁰ | +0.008 | +123 | +198 | +174 | +125 | +99 | 1.78×10¹⁸ |
| 900 | 10²¹ | +0.158 | +27 | +85 | +34 | +28 | +17 | 3.16×10¹⁸ |

With four different tenths of the k-points left out of the fit, the mean S at 300 K and 10¹⁹ holes per cm³ is +331.7, +331.7, +331.6 and +331.5.

With electrons, BoltzTraP2's sums give the following, with S in μV/K:

| T (K) | Net doping per cm³ | Fermi level into the band (eV) | S xx | S yy | S zz | Mean S | Mean S in the second model | σ/τ (S/(m s)) |
| --- | --- | --- | --- | --- | --- | --- | --- | --- |
| 300 | 10¹⁷ | −0.168 | −728 | −774 | −735 | −731 | −734 | 1.75×10¹⁵ |
| 300 | 3×10¹⁷ | −0.140 | −633 | −679 | −640 | −637 | −639 | 5.25×10¹⁵ |
| 300 | 10¹⁸ | −0.109 | −530 | −576 | −537 | −533 | −536 | 1.75×10¹⁶ |
| 300 | 3×10¹⁸ | −0.080 | −435 | −481 | −442 | −438 | −441 | 5.25×10¹⁶ |
| 300 | 10¹⁹ | −0.048 | −330 | −378 | −339 | −334 | −337 | 1.74×10¹⁷ |
| 300 | 3×10¹⁹ | −0.016 | −233 | −285 | −247 | −237 | −241 | 5.15×10¹⁷ |
| 300 | 10²⁰ | +0.027 | −122 | −185 | −155 | −129 | −128 | 1.61×10¹⁸ |
| 300 | 3×10²⁰ | +0.090 | −30 | −107 | −92 | −45 | −5 | 3.32×10¹⁸ |
| 300 | 10²¹ | +0.178 | −54 | −49 | −53 | −53 | −21 | 5.51×10¹⁸ |
| 600 | 10¹⁷ | −0.387 | −786 | −858 | −832 | −797 | −772 | 1.17×10¹⁵ |
| 600 | 3×10¹⁷ | −0.330 | −692 | −763 | −737 | −703 | −678 | 3.52×10¹⁵ |
| 600 | 10¹⁸ | −0.268 | −588 | −659 | −634 | −599 | −574 | 1.17×10¹⁶ |
| 600 | 3×10¹⁸ | −0.211 | −493 | −565 | −539 | −504 | −479 | 3.51×10¹⁶ |
| 600 | 10¹⁹ | −0.148 | −390 | −461 | −436 | −401 | −375 | 1.16×10¹⁷ |
| 600 | 3×10¹⁹ | −0.089 | −295 | −367 | −343 | −307 | −280 | 3.41×10¹⁷ |
| 600 | 10²⁰ | −0.020 | −193 | −266 | −244 | −206 | −173 | 1.05×10¹⁸ |
| 600 | 3×10²⁰ | +0.056 | −111 | −179 | −164 | −126 | −76 | 2.55×10¹⁸ |
| 600 | 10²¹ | +0.169 | −62 | −101 | −92 | −73 | −8 | 5.45×10¹⁸ |
| 900 | 10¹⁷ | −0.633 | −839 | −909 | −887 | −853 | −810 | 8.18×10¹⁴ |
| 900 | 3×10¹⁷ | −0.547 | −744 | −814 | −792 | −758 | −715 | 2.45×10¹⁵ |
| 900 | 10¹⁸ | −0.454 | −640 | −711 | −688 | −654 | −612 | 8.18×10¹⁵ |
| 900 | 3×10¹⁸ | −0.369 | −546 | −616 | −594 | −560 | −517 | 2.45×10¹⁶ |
| 900 | 10¹⁹ | −0.275 | −442 | −512 | −490 | −456 | −413 | 8.12×10¹⁶ |
| 900 | 3×10¹⁹ | −0.188 | −348 | −418 | −396 | −362 | −318 | 2.40×10¹⁷ |
| 900 | 10²⁰ | −0.090 | −247 | −316 | −295 | −262 | −214 | 7.61×10¹⁷ |
| 900 | 3×10²⁰ | +0.009 | −161 | −226 | −207 | −176 | −120 | 2.00×10¹⁸ |
| 900 | 10²¹ | +0.144 | −84 | −137 | −117 | −98 | −30 | 4.85×10¹⁸ |

With four different tenths of the k-points left out of the fit, the mean S at 300 K and 10¹⁹ electrons per cm³ is −333.1, −333.1, −332.8 and −333.0.

### Limits

The error bar on a Seebeck coefficient from the bands alone is its largest change when a tenth of the k-points is left out of the fit. That covers the sampling alone, and not the functional or the model. Along (0.00, −0.67, 0.74) and [−1 1 1] the holes' mass is over 3, so their motion that way would be by hopping, and band transport's values along it aren't to be believed. Along (0.00, 0.07, 1.00) and (0.00, 1.00, −0.07) the electrons' mass is over 3, so their motion that way would be by hopping, and band transport's values along it aren't to be believed. Spin–orbit coupling is left out of F3-3, though heavy elements make up much of a band edge in the run that relaxed the cell, so that side's mass is uncertain. U − J is 1.6 eV on Mn d, as fixed by matching HSE06's moment in this compound. The moments were started parallel, which needn't be the lowest order, and the cell ended with 50.0 μB. That state is kept at every temperature. That parts the two spins' edges by over 1.2 eV for holes and 4 meV for electrons. Once heat disorders the moments both spins would count alike, which can double a band's effective density of states and add up to (k/e) ln 2 to the size of its Seebeck coefficient. Any open shell's filling is the one in which the run settled, and wasn't compared with others. No power factor is given. Moments that heat has disordered would scatter the carriers and change their bands, which this calculation leaves out. The bands are taken as rigid, and as they are at 0 K. Whether the crystal can be doped so far, or survives these temperatures, isn't decided here.
